# Simulated properties of AlCrGaAgBr8O, polymorph F1 (part 4 of 5)

The nominal charges in AlCrGaAgBr8O are Al +3, Cr +3, Ga +3, Ag +1, Br -1 and O -2. A structure search gave the polymorphs and their orderings their names. “The learned potential” is the interatomic potential of that search. PET-MAD and PET-OMat are open learned potentials, and are named wherever they're used. Our DFT code, like VASP, is a plane-wave DFT code. These logs supplement a report on the compound, whose other calculations supply the inputs that aren't derived here.

## Field gradients and hyperfine fields at the nuclei of AlCrGaAgBr8O, polymorph F1

A nucleus with a spin above 1/2 isn't spherical, so its energy depends on its direction in the gradient of the electric field at its site. That gradient is a traceless tensor, zero at a cubic site, and comes mostly from the atom's own p and d electrons close to the nucleus. It is therefore a sensitive mark of how a site is bonded. Its principal values are ordered so that |Vxx| ≤ |Vyy| ≤ |Vzz|, and it is described by Vzz and the asymmetry η = |Vxx − Vyy|/|Vzz|. The sign of Vzz means little where η is near 1.

VASP finds the tensor from the all-electron density that the PAW method rebuilds inside each atom. The structures are held as they were relaxed in r²SCAN+rVV10, and the dispersion term, which hardly touches the density, is left out here. Each run is made in r²SCAN+U and again in LAK, a meta-GGA of another design, and the difference is the error bar. Each functional has its own zero of total energy, so the two energies can't be compared. The bar shows how far a value hangs on the functional, and leaves out the error of the structure, vibrations and spin–orbit coupling. Like atoms' values are averaged. A gradient under 0.005×10²¹ V/m² is within the numerical noise, and gets no η or coupling.

The coupling C_Q = eQVzz/h sets the levels of H = h C_Q [3Iz² − I(I + 1) + η(Ix² − Iy²)]/(4I(2I − 1)), whose transitions in no magnetic field are the lines of quadrupole resonance. Nuclear constants, which are inputs: ¹⁷O, spin 5/2, Q = -25.6 mb; ²⁷Al, spin 5/2, Q = 146.6 mb; ⁵³Cr, spin 3/2, Q = -150 mb; ⁶⁹Ga, spin 3/2, Q = 171 mb; ⁷⁹Br, spin 3/2, Q = 308.7 mb. The usual NMR nuclei of Ag have no quadrupole moment, so their gradients split no NMR line.

In a magnet, the spin density at and around a nucleus gives it a field. The contact part has a share from the valence electrons and one from the core, which their exchange polarises. VASP estimates the core's share afterwards, and in PBE whatever the valence's functional. The field at an ion with a large moment also hangs strongly on how exchange is treated, so it is far less sure than the change between two meta-GGAs says. The core here is only what the PAW file freezes, so a semicore s shell that the file treats as valence counts in the valence share. The two shares have opposite signs at an ion with a large moment. The dipolar part, from the spin density round the nucleus, is a traceless tensor, of which the principal value of largest size is given. The orbital part is left out.

Orderings of polymorph F1: F1-7, P-1, 52 atoms, standing for orderings with 50% of the polymorph's weight at 300 K; F1-3, P1, 52 atoms, standing for orderings with 33% of the polymorph's weight at 300 K.

Spins in F1-7 are parallel (ferromagnetic), as relaxed, which need not be the lowest order; in F1-3 are parallel (ferromagnetic), as relaxed, which need not be the lowest order; in CrBr3 are parallel (ferromagnetic), as relaxed, which need not be the lowest order. U − J is 2.3 eV on Cr (set by HSE06's moment), in r²SCAN and LAK alike. The orbitals' filling isn't controlled, so a shell that can be filled in several ways need not be in the lowest, or in the same one in every run.

For reference, GaAgBr4, CrBr3, AlAgBr4, Al2O3 and GaBr3 are relaxed in the same way and put through the same calculation. They made up the lowest mixture of competing phases at 0 K in the learned potential of the structure search. DFT may favour another mixture, so a sample that split could hold other phases, with other spectra.

### AlCrGaAgBr8O, polymorph F1, ordering F1-7

Within 0.02 Å its space group is P-1, and its cell of 52 atoms has these vectors in Å, which fix x, y and z: a₁ = (9.2838, 0.0039, 0.0112); a₂ = (1.3176, 13.1788, -0.0073); a₃ = (0.4197, 4.4645, 12.4967). Each atom's number in VASP's tables for this cell (a supercell has its own), its site and its fractional coordinates are:

```
  1 O1    0.06853 0.84721 0.25856
  2 O1    0.93151 0.15345 0.74141
  3 O2    0.56758 0.34716 0.25465
  4 O2    0.43264 0.65308 0.74537
  5 Al1   0.34586 0.53953 0.82098
  6 Al1   0.65453 0.46058 0.17892
  7 Al2   0.45416 0.25074 0.25095
  8 Al2   0.54587 0.74956 0.74924
  9 Cr1   0.89582 0.17704 0.59121
 10 Cr1   0.10430 0.82324 0.40884
 11 Cr2   0.39549 0.67783 0.59152
 12 Cr2   0.60486 0.32254 0.40845
 13 Ga1   0.94870 0.74755 0.24977
 14 Ga1   0.05177 0.25299 0.74993
 15 Ga2   0.84154 0.03433 0.82568
 16 Ga2   0.15821 0.96662 0.17442
 17 Br1   0.72836 0.49586 0.33377
 18 Br2   0.01392 0.89643 0.91543
 19 Br3   0.15755 0.57714 0.91741
 20 Br4   0.15608 0.78289 0.60256
 21 Br2   0.98557 0.10433 0.08475
 22 Br1   0.27230 0.50437 0.66599
 23 Br4   0.84398 0.21713 0.39752
 24 Br3   0.84282 0.42283 0.08255
 25 Br5   0.96080 0.35832 0.85037
 26 Br6   0.02237 0.34809 0.56085
 27 Br7   0.37498 0.42375 0.42914
 28 Br5   0.03978 0.64237 0.14918
 29 Br8   0.77619 0.67906 0.80344
 30 Br7   0.62557 0.57699 0.57061
 31 Br6   0.97839 0.65199 0.43877
 32 Br8   0.22390 0.32135 0.19669
 33 Br9   0.22656 0.99786 0.33560
 34 Br10  0.51061 0.39910 0.91187
 35 Br11  0.65181 0.07940 0.91919
 36 Br12  0.65521 0.28221 0.60092
 37 Br10  0.48992 0.60106 0.08794
 38 Br9   0.77292 0.00279 0.66468
 39 Br12  0.34523 0.71854 0.39895
 40 Br11  0.34793 0.92146 0.08091
 41 Br13  0.46044 0.85646 0.84738
 42 Br14  0.52323 0.84717 0.56360
 43 Br15  0.87316 0.92248 0.43044
 44 Br13  0.53942 0.14359 0.15305
 45 Br16  0.28324 0.17759 0.80323
 46 Br15  0.12664 0.07728 0.56999
 47 Br14  0.47658 0.15338 0.43666
 48 Br16  0.71700 0.82263 0.19678
 49 Ag1   0.27592 0.51570 0.23413
 50 Ag1   0.72438 0.48481 0.76566
 51 Ag2   0.77772 0.01607 0.23526
 52 Ag2   0.22221 0.98404 0.76516
```

| Site | Atoms in the cell | Neighbours (within 1.2 times either atom's nearest, as they are or scaled by covalent radii, with no atom but hydrogen between; a cation among anions lists only those) |
| --- | --- | --- |
| O1 | 2 | 2 Ga at 1.84–1.86 Å; 1 Cr at 1.95 Å |
| O2 | 2 | 2 Al at 1.75–1.76 Å; 1 Cr at 1.99 Å |
| Al1 | 2 | 1 O at 1.76 Å; 3 Br at 2.25–2.39 Å |
| Al2 | 2 | 1 O at 1.75 Å; 3 Br at 2.28–2.37 Å |
| Cr1 | 2 | 1 O at 1.95 Å; 5 Br at 2.46–2.56 Å |
| Cr2 | 2 | 1 O at 1.99 Å; 5 Br at 2.46–2.55 Å |
| Ga1 | 2 | 1 O at 1.84 Å; 3 Br at 2.30–2.41 Å |
| Ga2 | 2 | 1 O at 1.86 Å; 3 Br at 2.27–2.43 Å |
| Br1 | 2 | 1 Al at 2.39 Å; 1 Cr at 2.55 Å |
| Br2 | 2 | 1 Ga at 2.32 Å; 1 Ag at 2.77 Å |
| Br3 | 2 | 1 Al at 2.25 Å |
| Br4 | 2 | 2 Cr at 2.50–2.53 Å |
| Br5 | 2 | 1 Ga at 2.32 Å; 1 Ag at 2.65 Å |
| Br6 | 2 | 1 Ga at 2.41 Å; 1 Cr at 2.56 Å |
| Br7 | 2 | 1 Cr at 2.46 Å; 1 Ag at 2.62 Å |
| Br8 | 2 | 1 Al at 2.28 Å; 1 Ag at 2.87 Å |
| Br9 | 2 | 1 Ga at 2.43 Å; 1 Cr at 2.55 Å |
| Br10 | 2 | 1 Al at 2.30 Å; 1 Ag at 2.78 Å |
| Br11 | 2 | 1 Ga at 2.27 Å |
| Br12 | 2 | 2 Cr at 2.48–2.54 Å |
| Br13 | 2 | 1 Al at 2.30 Å; 1 Ag at 2.67 Å |
| Br14 | 2 | 1 Al at 2.37 Å; 1 Cr at 2.55 Å |
| Br15 | 2 | 1 Cr at 2.46 Å; 1 Ag at 2.61 Å |
| Br16 | 2 | 1 Ga at 2.30 Å; 1 Ag at 2.89 Å |
| Ag1 | 2 | 4 Br at 2.62–2.87 Å |
| Ag2 | 2 | 4 Br at 2.61–2.89 Å |

The main run is in r²SCAN+U, on a 3×2×2 mesh of k-points. Its settings, its last cycles and its gradients are:

```
ENCUT = 600
LASPH = True
EDIFF = 1.0399999999999999e-05
ISMEAR = 0
SIGMA = 0.03
ISPIN = 2
LDAU = True
LDAUL = -1 -1 2 -1 -1 -1
LDAUU = 0.0 0.0 2.3 0.0 0.0 0.0
METAGGA = R2SCAN
LEFG = True
LHYPERFINE = True
NGYROMAG = 1 1 1 1 1 1

       N       E                     dE             d eps       ncg     rms          rms(c)
DAV:  31    -0.722325470873E+03    0.11286E-03   -0.73483E-05 11640   0.499E-02    0.207E-01
DAV:  32    -0.722325354440E+03    0.11643E-03   -0.50688E-05 11550   0.414E-02    0.111E-01
DAV:  33    -0.722325362713E+03   -0.82739E-05   -0.17951E-05  8805   0.245E-02
   1 F= -.72232536E+03 E0= -.72232536E+03  d E =-.405287E-11  mag=    11.9997

Electric field gradients (V/A^2)
---------------------------------------------------------------------
 ion       V_xx      V_yy      V_zz      V_xy      V_xz      V_yz
---------------------------------------------------------------------
   1     -23.148    -2.058    25.206    83.629    -3.622   -11.834
   2     -22.696    -2.560    25.256    83.699    -3.979   -11.735
   3     -21.640   -10.109    31.749    45.454     3.590    -1.076
   4     -21.781    -9.952    31.733    45.424     3.624    -1.057
   5      -4.476     1.919     2.557     6.011    19.894    14.090
   6      -4.505     1.985     2.520     6.036    19.910    14.083
   7     -11.769    -8.362    20.131   -10.172    -8.372    -8.499
   8     -11.725    -8.365    20.090   -10.165    -8.405    -8.536
   9       8.632    28.363   -36.995    24.168   -14.599   -17.680
  10       8.529    28.636   -37.165    24.216   -14.549   -17.585
  11       3.758    22.667   -26.425    23.651   -10.689   -14.293
  12       3.873    22.586   -26.459    23.636   -10.801   -14.361
  13     -29.929   -16.023    45.952    -6.713   -23.556   -27.195
  14     -29.977   -15.767    45.744    -6.581   -23.535   -27.005
  15     -13.946    10.556     3.390    34.852    43.021    26.611
  16     -13.772    10.403     3.369    34.972    42.613    26.433
  17    -142.075     7.550   134.525   198.337     7.505     5.886
  18      88.966   -41.317   -47.648  -216.152    95.399  -189.864
  19      90.403   -60.402   -30.001  -138.795  -166.914   109.525
  20      26.433  -120.813    94.380  -166.645    61.925    53.815
  21      89.776   -42.014   -47.762  -216.091    95.844  -189.905
  22    -142.659     7.945   134.714   198.083     7.472     5.948
  23      25.794  -119.934    94.139  -166.828    62.213    54.133
  24      90.517   -60.248   -30.270  -138.775  -166.863   109.393
  25    -101.194   139.004   -37.811  -203.532   -18.937   225.255
  26    -181.304   -37.089   218.392   171.035    91.968   -51.297
  27      76.911   -88.426    11.515  -227.844    42.591    -0.869
  28    -101.403   138.949   -37.546  -203.645   -18.983   225.192
  29     169.405   -14.665  -154.740   -96.500   122.713   -35.165
  30      77.416   -89.158    11.742  -227.583    41.884    -0.959
  31    -181.915   -35.642   217.557   170.468    92.666   -52.021
  32     169.198   -14.503  -154.695   -96.490   122.698   -35.397
  33    -180.259   -14.528   194.787   200.298    24.292    41.534
  34      62.428   -35.169   -27.260  -142.936    37.934  -143.041
  35     134.235   -72.930   -61.305  -227.936  -240.893   166.472
  36      15.898  -128.821   112.923  -159.717    65.535    53.372
  37      62.105   -35.010   -27.095  -143.034    38.032  -142.909
  38    -178.949   -14.992   193.941   201.125    23.821    41.927
  39      16.651  -129.907   113.256  -159.572    65.150    52.646
  40     133.664   -72.169   -61.494  -228.463  -240.411   166.817
  41     -57.327   102.075   -44.749  -156.557     9.652   146.731
  42    -146.425     2.429   143.996   173.696    63.408   -50.032
  43      78.062   -94.168    16.107  -222.915    40.781    -4.934
  44     -57.447   102.664   -45.216  -156.415     9.990   146.510
  45     260.014   -54.713  -205.301  -165.356   173.887   -60.087
  46      77.310   -93.226    15.916  -223.173    41.598    -4.705
  47    -145.623     1.382   144.241   174.233    62.753   -49.937
  48     261.229   -55.223  -206.007  -165.114   172.964   -59.256
  49       1.292    31.995   -33.288     9.404   -25.106    30.782
  50       1.372    31.975   -33.347     9.375   -24.961    30.821
  51       3.824    34.849   -38.673     9.904   -25.108    31.644
  52       3.504    35.014   -38.518     9.885   -25.012    31.479
```

For an error bar it is repeated in LAK+U, on a 3×2×2 mesh of k-points. Its settings, its last cycles and its gradients are:

```
ENCUT = 600
LASPH = True
EDIFF = 1.0399999999999999e-05
ISMEAR = 0
SIGMA = 0.03
ISPIN = 2
LDAU = True
LDAUL = -1 -1 2 -1 -1 -1
LDAUU = 0.0 0.0 2.3 0.0 0.0 0.0
METAGGA = LAK
LEFG = True
LHYPERFINE = True
NGYROMAG = 1 1 1 1 1 1

       N       E                     dE             d eps       ncg     rms          rms(c)
DAV:  29     0.632362733558E+03   -0.31079E-04   -0.91931E-06  8025   0.225E-02    0.107E-02
DAV:  30     0.632362553020E+03   -0.18054E-03   -0.26593E-05  9105   0.338E-02    0.252E-02
DAV:  31     0.632362548131E+03   -0.48892E-05   -0.10603E-05  8265   0.231E-02
   1 F= 0.63236255E+03 E0= 0.63236255E+03  d E =-.604396E-13  mag=    12.0000

Electric field gradients (V/A^2)
---------------------------------------------------------------------
 ion       V_xx      V_yy      V_zz      V_xy      V_xz      V_yz
---------------------------------------------------------------------
   1     -22.043    -1.925    23.969    79.495    -3.439   -11.188
   2     -21.605    -2.414    24.019    79.568    -3.787   -11.098
   3     -20.455    -9.135    29.591    44.664     2.983    -1.493
   4     -20.597    -8.977    29.574    44.634     3.020    -1.474
   5      -4.732     2.198     2.533     6.821    19.697    13.651
   6      -4.759     2.261     2.499     6.847    19.712    13.644
   7     -11.740    -8.170    19.910    -9.249    -8.425    -8.691
   8     -11.698    -8.169    19.868    -9.242    -8.456    -8.727
   9       8.970    28.453   -37.423    24.239   -14.348   -17.962
  10       8.861    28.738   -37.599    24.293   -14.307   -17.851
  11       4.016    22.780   -26.796    23.800   -10.539   -14.494
  12       4.138    22.683   -26.821    23.797   -10.663   -14.573
  13     -30.515   -16.116    46.631    -5.161   -24.077   -28.249
  14     -30.565   -15.848    46.413    -5.024   -24.059   -28.060
  15     -14.706    11.235     3.471    36.845    43.678    26.488
  16     -14.530    11.082     3.448    36.968    43.268    26.309
  17    -139.414     3.065   136.349   189.446    12.447    11.809
  18      83.360   -34.066   -49.294  -208.738    97.396  -177.393
  19      89.459   -58.225   -31.234  -136.342  -164.774   105.422
  20      26.068  -116.293    90.225  -156.482    58.694    50.827
  21      84.166   -34.765   -49.401  -208.722    97.806  -177.436
  22    -139.984     3.428   136.556   189.191    12.416    11.867
  23      25.456  -115.448    89.991  -156.671    58.964    51.131
  24      89.568   -58.061   -31.507  -136.288  -164.714   105.312
  25     -99.387   136.866   -37.480  -188.846   -22.895   216.944
  26    -173.706   -37.303   211.009   161.201    89.004   -48.350
  27      77.815   -79.730     1.916  -214.728    38.614    -3.197
  28     -99.535   136.837   -37.301  -188.912   -22.960   216.931
  29     172.405   -26.214  -146.191   -99.048   120.044   -36.807
  30      78.312   -80.440     2.128  -214.473    37.953    -3.231
  31    -174.263   -35.945   210.207   160.669    89.666   -49.069
  32     172.192   -26.067  -146.125   -99.061   120.022   -37.003
  33    -171.880   -16.421   188.301   188.582    24.651    39.801
  34      57.657   -27.376   -30.281  -144.833    47.138  -138.462
  35     127.522   -66.692   -60.829  -216.393  -229.473   156.374
  36      15.967  -123.416   107.449  -149.473    62.026    50.221
  37      57.333   -27.195   -30.138  -144.904    47.247  -138.339
  38    -170.641   -16.820   187.462   189.373    24.191    40.199
  39      16.659  -124.415   107.756  -149.344    61.679    49.521
  40     126.994   -65.979   -61.014  -216.939  -228.988   156.713
  41     -61.876   104.957   -43.082  -146.529     3.218   148.132
  42    -146.115    -3.848   149.964   163.675    63.479   -49.613
  43      78.934   -85.207     6.273  -209.601    37.459    -7.065
  44     -62.040   105.557   -43.517  -146.415     3.568   147.867
  45     250.794   -60.087  -190.707  -160.845   163.637   -59.427
  46      78.273   -84.362     6.089  -209.833    38.206    -6.912
  47    -145.329    -4.874   150.203   164.193    62.833   -49.489
  48     251.956   -60.563  -191.393  -160.604   162.777   -58.670
  49       1.389    37.128   -38.517    11.768   -29.204    34.283
  50       1.467    37.129   -38.596    11.735   -29.042    34.317
  51       4.078    40.182   -44.260    12.301   -29.060    35.482
  52       3.797    40.408   -44.205    12.296   -28.924    35.226
```

In r²SCAN, every nucleus was given a gyromagnetic ratio of 1 MHz/T, so a coupling in MHz, times half of the cell's moment of 12.000 μB, is a field in tesla.

```
Fermi contact (isotropic) hyperfine coupling parameter (MHz)
 -------------------------------------------------------------
  ion      A_pw      A_1PS     A_1AE     A_1c      A_tot
 -------------------------------------------------------------
   1       0.015     0.015    -0.005    -0.016    -0.005
   2       0.015     0.015    -0.006    -0.016    -0.006
   3       0.009     0.010    -0.009    -0.010    -0.009
   4       0.009     0.010    -0.009    -0.010    -0.009
   5      -0.000    -0.000     0.121     0.002     0.121
   6      -0.000    -0.000     0.121     0.002     0.121
   7      -0.000    -0.000     0.118     0.002     0.118
   8      -0.000    -0.000     0.118     0.002     0.118
   9       5.985     5.983     6.998    -9.353     7.001
  10       5.986     5.983     6.998    -9.353     7.001
  11       5.998     5.995     7.002    -9.371     7.004
  12       5.997     5.995     7.001    -9.371     7.003
  13      -0.000    -0.000     0.486     0.004     0.486
  14      -0.000    -0.000     0.485     0.004     0.484
  15      -0.000    -0.000     0.478     0.004     0.477
  16      -0.000    -0.000     0.477     0.004     0.477
  17       0.010     0.011     0.098     0.009     0.097
  18      -0.001    -0.001     0.033    -0.001     0.033
  19      -0.000    -0.000     0.018     0.000     0.018
  20       0.014     0.015     0.310     0.013     0.309
  21      -0.001    -0.001     0.033    -0.001     0.033
  22       0.010     0.011     0.099     0.009     0.098
  23       0.014     0.015     0.311     0.013     0.310
  24      -0.000    -0.000     0.016     0.000     0.016
  25      -0.000    -0.000     0.004    -0.000     0.004
  26       0.011     0.012     0.120     0.010     0.119
  27       0.010     0.011     0.318     0.010     0.317
  28      -0.000    -0.000     0.004    -0.000     0.004
  29      -0.000    -0.000     0.045    -0.000     0.045
  30       0.010     0.011     0.319     0.010     0.318
  31       0.011     0.012     0.120     0.010     0.119
  32      -0.000    -0.000     0.044    -0.000     0.044
  33       0.011     0.012     0.091     0.010     0.090
  34      -0.000    -0.000     0.028    -0.000     0.028
  35      -0.000    -0.000     0.017    -0.000     0.017
  36       0.014     0.015     0.291     0.013     0.290
  37      -0.000    -0.000     0.028    -0.000     0.028
  38       0.011     0.012     0.090     0.010     0.089
  39       0.014     0.015     0.291     0.013     0.290
  40      -0.000    -0.000     0.018    -0.000     0.018
  41       0.000     0.000    -0.001     0.000    -0.001
  42       0.010     0.011     0.123     0.009     0.122
  43       0.010     0.011     0.327     0.010     0.326
  44       0.000     0.000    -0.001     0.000    -0.001
  45      -0.001    -0.001     0.051    -0.000     0.051
  46       0.010     0.011     0.327     0.010     0.326
  47       0.010     0.011     0.124     0.009     0.123
  48      -0.001    -0.001     0.051    -0.000     0.051
  49      -0.004    -0.004     0.406     0.007     0.406
  50      -0.004    -0.004     0.407     0.007     0.407
  51      -0.004    -0.004     0.465     0.007     0.465
  52      -0.004    -0.004     0.468     0.007     0.468

Dipolar hyperfine coupling parameters (MHz)
 ---------------------------------------------------------------------
  ion      A_xx      A_yy      A_zz      A_xy      A_xz      A_yz
 ---------------------------------------------------------------------
   1       0.090     0.040    -0.130    -0.090    -0.014    -0.028
   2       0.090     0.040    -0.130    -0.090    -0.014    -0.029
   3       0.067     0.035    -0.102    -0.054    -0.017    -0.027
   4       0.068     0.035    -0.102    -0.054    -0.017    -0.027
   5      -0.018    -0.015     0.033     0.002    -0.009    -0.013
   6      -0.018    -0.015     0.033     0.002    -0.009    -0.013
   7      -0.001    -0.003     0.003     0.016     0.019     0.017
   8      -0.001    -0.003     0.003     0.016     0.019     0.017
   9       0.061     0.016    -0.077    -0.049     0.021    -0.014
  10       0.062     0.015    -0.077    -0.049     0.021    -0.014
  11       0.062     0.015    -0.076    -0.048     0.017    -0.008
  12       0.061     0.015    -0.076    -0.048     0.017    -0.008
  13       0.000    -0.004     0.003     0.016     0.022     0.016
  14       0.000    -0.004     0.003     0.016     0.022     0.016
  15      -0.020    -0.019     0.038     0.001    -0.011    -0.013
  16      -0.020    -0.018     0.038     0.001    -0.011    -0.013
  17       0.133    -0.111    -0.022    -0.438     0.306     0.419
  18      -0.011    -0.023     0.034    -0.022     0.024    -0.029
  19      -0.008    -0.009     0.017    -0.010    -0.012     0.013
  20      -0.136     0.528    -0.392     0.757    -0.282    -0.169
  21      -0.011    -0.023     0.034    -0.022     0.024    -0.029
  22       0.134    -0.113    -0.021    -0.438     0.305     0.419
  23      -0.134     0.525    -0.391     0.757    -0.283    -0.170
  24      -0.008    -0.009     0.017    -0.010    -0.013     0.013
  25      -0.032     0.006     0.026    -0.010     0.005     0.044
  26       0.117    -0.390     0.273    -0.544    -0.035    -0.013
  27      -0.451     0.109     0.342     0.842     0.180    -0.184
  28      -0.032     0.006     0.027    -0.010     0.005     0.045
  29       0.008    -0.007    -0.001     0.009     0.018     0.011
  30      -0.454     0.113     0.341     0.841     0.182    -0.184
  31       0.119    -0.393     0.274    -0.543    -0.036    -0.015
  32       0.008    -0.007    -0.001     0.009     0.018     0.011
  33       0.137    -0.132    -0.004    -0.463     0.271     0.374
  34      -0.008    -0.021     0.029    -0.011     0.009    -0.018
  35      -0.006    -0.014     0.021    -0.017    -0.024     0.023
  36      -0.066     0.587    -0.521     0.720    -0.331    -0.170
  37      -0.008    -0.021     0.029    -0.011     0.009    -0.018
  38       0.134    -0.129    -0.005    -0.464     0.274     0.374
  39      -0.069     0.592    -0.522     0.720    -0.328    -0.167
  40      -0.006    -0.014     0.021    -0.017    -0.024     0.023
  41      -0.020    -0.001     0.020    -0.007     0.011     0.028
  42       0.086    -0.397     0.311    -0.561    -0.057    -0.057
  43      -0.438     0.132     0.306     0.813     0.197    -0.198
  44      -0.020    -0.001     0.020    -0.007     0.011     0.028
  45       0.022    -0.019    -0.004     0.008     0.031     0.009
  46      -0.435     0.127     0.308     0.815     0.194    -0.197
  47       0.083    -0.395     0.312    -0.563    -0.057    -0.056
  48       0.022    -0.019    -0.004     0.008     0.031     0.009
  49      -0.008    -0.007     0.015     0.008     0.022    -0.006
  50      -0.008    -0.007     0.015     0.008     0.022    -0.006
  51      -0.009    -0.006     0.014     0.007     0.022    -0.006
  52      -0.009    -0.006     0.014     0.007     0.023    -0.006
```

In LAK, every nucleus was given a gyromagnetic ratio of 1 MHz/T, so a coupling in MHz, times half of the cell's moment of 12.000 μB, is a field in tesla.

```
Fermi contact (isotropic) hyperfine coupling parameter (MHz)
 -------------------------------------------------------------
  ion      A_pw      A_1PS     A_1AE     A_1c      A_tot
 -------------------------------------------------------------
   1       0.026     0.026     0.067    -0.025     0.067
   2       0.026     0.026     0.067    -0.025     0.066
   3       0.018     0.018     0.046    -0.017     0.046
   4       0.018     0.018     0.046    -0.017     0.046
   5      -0.000    -0.000     0.118     0.002     0.118
   6      -0.000    -0.000     0.118     0.002     0.118
   7      -0.000    -0.000     0.116     0.002     0.116
   8      -0.000    -0.000     0.115     0.002     0.115
   9       6.015     6.014     7.786    -9.372     7.787
  10       6.015     6.014     7.786    -9.372     7.787
  11       6.026     6.025     7.781    -9.388     7.782
  12       6.026     6.025     7.781    -9.388     7.782
  13      -0.001    -0.001     0.425     0.002     0.425
  14      -0.001    -0.001     0.424     0.002     0.424
  15      -0.000    -0.000     0.418     0.002     0.418
  16      -0.000    -0.000     0.417     0.002     0.417
  17       0.009     0.009     0.004     0.006     0.005
  18      -0.001    -0.001     0.042    -0.001     0.042
  19      -0.000    -0.000     0.021    -0.000     0.021
  20       0.011     0.011     0.212     0.008     0.212
  21      -0.001    -0.001     0.042    -0.001     0.042
  22       0.009     0.009     0.004     0.006     0.005
  23       0.011     0.011     0.212     0.008     0.213
  24      -0.000    -0.000     0.021    -0.000     0.021
  25      -0.000    -0.000     0.002    -0.000     0.002
  26       0.010     0.010     0.006     0.007     0.006
  27       0.009     0.008     0.237     0.007     0.237
  28      -0.000    -0.000     0.001    -0.000     0.001
  29      -0.000    -0.000     0.050    -0.000     0.050
  30       0.009     0.008     0.238     0.007     0.238
  31       0.010     0.010     0.005     0.007     0.005
  32      -0.000    -0.000     0.050    -0.000     0.050
  33       0.010     0.009    -0.012     0.007    -0.012
  34      -0.001    -0.001     0.033    -0.000     0.033
  35      -0.000    -0.000     0.023    -0.000     0.023
  36       0.012     0.011     0.187     0.009     0.188
  37      -0.001    -0.001     0.033    -0.000     0.033
  38       0.010     0.009    -0.012     0.007    -0.012
  39       0.012     0.011     0.186     0.009     0.187
  40      -0.000    -0.000     0.023    -0.000     0.023
  41       0.000     0.000     0.000     0.000     0.000
  42       0.010     0.009     0.017     0.007     0.017
  43       0.009     0.009     0.239     0.007     0.239
  44       0.000     0.000     0.000     0.000     0.000
  45      -0.001    -0.001     0.064    -0.000     0.064
  46       0.009     0.009     0.240     0.007     0.240
  47       0.010     0.009     0.018     0.007     0.018
  48      -0.001    -0.001     0.064    -0.000     0.064
  49      -0.003    -0.003     0.360     0.005     0.360
  50      -0.003    -0.003     0.361     0.005     0.361
  51      -0.003    -0.003     0.417     0.006     0.417
  52      -0.003    -0.003     0.416     0.006     0.416

Dipolar hyperfine coupling parameters (MHz)
 ---------------------------------------------------------------------
  ion      A_xx      A_yy      A_zz      A_xy      A_xz      A_yz
 ---------------------------------------------------------------------
   1       0.079     0.030    -0.109    -0.088    -0.008    -0.022
   2       0.079     0.030    -0.109    -0.088    -0.008    -0.023
   3       0.057     0.024    -0.081    -0.055    -0.011    -0.021
   4       0.057     0.024    -0.081    -0.055    -0.010    -0.021
   5      -0.018    -0.016     0.034     0.002    -0.009    -0.013
   6      -0.018    -0.016     0.034     0.002    -0.009    -0.013
   7      -0.001    -0.003     0.004     0.016     0.019     0.017
   8      -0.001    -0.003     0.004     0.016     0.019     0.017
   9       0.051     0.015    -0.066    -0.035     0.021    -0.016
  10       0.051     0.015    -0.066    -0.035     0.021    -0.015
  11       0.050     0.013    -0.063    -0.035     0.018    -0.009
  12       0.050     0.013    -0.063    -0.035     0.018    -0.009
  13      -0.001    -0.004     0.005     0.017     0.023     0.016
  14      -0.001    -0.004     0.005     0.017     0.023     0.016
  15      -0.021    -0.019     0.040     0.003    -0.011    -0.012
  16      -0.021    -0.019     0.040     0.003    -0.011    -0.012
  17       0.113    -0.079    -0.034    -0.369     0.257     0.348
  18      -0.011    -0.022     0.033    -0.020     0.022    -0.027
  19      -0.008    -0.009     0.018    -0.008    -0.012     0.011
  20      -0.127     0.467    -0.340     0.662    -0.254    -0.141
  21      -0.011    -0.022     0.033    -0.020     0.022    -0.027
  22       0.113    -0.080    -0.033    -0.369     0.256     0.348
  23      -0.124     0.464    -0.339     0.663    -0.255    -0.141
  24      -0.008    -0.009     0.018    -0.008    -0.012     0.011
  25      -0.030     0.005     0.025    -0.008     0.006     0.040
  26       0.112    -0.325     0.213    -0.455    -0.034    -0.011
  27      -0.392     0.103     0.289     0.743     0.150    -0.162
  28      -0.030     0.005     0.025    -0.008     0.006     0.040
  29       0.007    -0.008     0.001     0.008     0.016     0.011
  30      -0.394     0.106     0.288     0.743     0.152    -0.162
  31       0.114    -0.328     0.213    -0.454    -0.035    -0.013
  32       0.007    -0.008     0.001     0.008     0.016     0.011
  33       0.115    -0.097    -0.018    -0.393     0.225     0.306
  34      -0.009    -0.019     0.028    -0.010     0.008    -0.016
  35      -0.007    -0.014     0.021    -0.014    -0.023     0.021
  36      -0.064     0.521    -0.457     0.631    -0.299    -0.142
  37      -0.009    -0.019     0.028    -0.010     0.008    -0.016
  38       0.113    -0.094    -0.019    -0.394     0.227     0.306
  39      -0.066     0.524    -0.458     0.631    -0.297    -0.139
  40      -0.007    -0.014     0.021    -0.014    -0.023     0.021
  41      -0.018    -0.001     0.020    -0.006     0.011     0.025
  42       0.085    -0.333     0.249    -0.472    -0.055    -0.052
  43      -0.379     0.124     0.255     0.717     0.166    -0.176
  44      -0.018    -0.001     0.020    -0.006     0.011     0.025
  45       0.020    -0.019    -0.001     0.008     0.027     0.009
  46      -0.376     0.120     0.256     0.718     0.164    -0.175
  47       0.082    -0.331     0.249    -0.473    -0.054    -0.051
  48       0.020    -0.019    -0.001     0.008     0.027     0.009
  49      -0.009    -0.009     0.018     0.006     0.023    -0.006
  50      -0.010    -0.009     0.018     0.006     0.023    -0.006
  51      -0.010    -0.008     0.018     0.005     0.023    -0.006
  52      -0.010    -0.008     0.018     0.005     0.024    -0.006
```

At Br11, atom 35 of the table, the tensor's principal values are -214.94, -233.99 and 448.93 V/Å². As 1 V/Å² is 10²⁰ V/m², Vzz = 44.893×10²¹ V/m², and η = |-21.494 − (-23.399)|/44.893 = 0.04. Its coupling is C_Q = eQVzz/h = 0.02418 × (308.7) × (44.893) = 335.099 MHz.

| Site | Atoms | Vzz (10²¹ V/m²) | η |
| --- | --- | --- | --- |
| O1 | 2 | -9.711 ± 0.479 | 0.53 ± <0.01 |
| O2 | 2 | -6.181 ± 0.188 | 0.06 ± 0.03 |
| Al1 | 2 | +2.771 ± 0.003 | 0.60 ± 0.03 |
| Al2 | 2 | -2.361 ± 0.024 | 0.98 ± 0.03 |
| Cr1 | 2 | +5.062 ± 0.024 | 0.70 ± 0.01 |
| Cr2 | 2 | +4.326 ± 0.030 | 0.44 ± 0.01 |
| Ga1 | 2 | +6.046 ± 0.158 | 0.49 ± 0.05 |
| Ga2 | 2 | +6.963 ± 0.168 | 0.48 ± 0.02 |
| Br1 | 2 | -27.927 ± 0.866 | 0.07 ± 0.05 |
| Br2 | 2 | +34.549 ± 1.159 | 0.53 ± 0.06 |
| Br3 | 2 | +29.525 ± 0.553 | 0.06 ± 0.01 |
| Br4 | 2 | -24.763 ± 1.344 | 0.20 ± <0.01 |
| Br5 | 2 | +36.405 ± 1.460 | 0.51 ± 0.04 |
| Br6 | 2 | -31.541 ± 1.501 | 0.52 ± 0.02 |
| Br7 | 2 | -25.030 ± 1.779 | 0.93 ± 0.06 |
| Br8 | 2 | +25.034 ± 0.218 | 0.57 ± 0.09 |
| Br9 | 2 | -31.418 ± 1.605 | 0.39 ± 0.02 |
| Br10 | 2 | +22.249 ± 0.466 | 0.81 ± 0.12 |
| Br11 | 2 | +44.893 ± 2.298 | 0.04 ± <0.01 |
| Br12 | 2 | -24.971 ± 1.427 | 0.21 ± 0.01 |
| Br13 | 2 | +25.007 ± 0.203 | 0.67 ± 0.07 |
| Br14 | 2 | -27.639 ± 0.755 | 0.16 ± 0.07 |
| Br15 | 2 | -24.838 ± 1.917 | 0.91 ± 0.08 |
| Br16 | 2 | +38.773 ± 1.502 | 0.36 ± 0.04 |
| Ag1 | 2 | -5.767 ± 0.867 | 0.53 ± 0.02 |
| Ag2 | 2 | -6.143 ± 0.895 | 0.52 ± 0.01 |

| Site | Nucleus | C_Q (MHz) | Lines with no applied or hyperfine field (MHz) |
| --- | --- | --- | --- |
| O1 | ¹⁷O | +6.01 ± 0.30 | 1.14, 1.72 |
| O2 | ¹⁷O | +3.83 ± 0.12 | 0.58, 1.15 |
| Al1 | ²⁷Al | +9.82 ± 0.01 | 1.97, 2.78 |
| Al2 | ²⁷Al | -8.37 ± 0.09 | 2.19, 2.22 |
| Cr1 | ⁵³Cr | -18.36 ± 0.09 | 9.91 |
| Cr2 | ⁵³Cr | -15.69 ± 0.11 | 8.09 |
| Ga1 | ⁶⁹Ga | +25.00 ± 0.65 | 12.99 |
| Ga2 | ⁶⁹Ga | +28.79 ± 0.69 | 14.93 |
| Br1 | ⁷⁹Br | -208.5 ± 6.5 | 104.3 |
| Br2 | ⁷⁹Br | +257.9 ± 8.7 | 134.8 |
| Br3 | ⁷⁹Br | +220.4 ± 4.1 | 110.3 |
| Br4 | ⁷⁹Br | -184.8 ± 10.0 | 93.0 |
| Br5 | ⁷⁹Br | +271.7 ± 10.9 | 141.6 |
| Br6 | ⁷⁹Br | -235.4 ± 11.2 | 122.8 |
| Br7 | ⁷⁹Br | -186.8 ± 13.3 | 106.1 |
| Br8 | ⁷⁹Br | +186.9 ± 1.6 | 98.3 |
| Br9 | ⁷⁹Br | -234.5 ± 12.0 | 120.2 |
| Br10 | ⁷⁹Br | +166.1 ± 3.5 | 91.7 |
| Br11 | ⁷⁹Br | +335.1 ± 17.2 | 167.6 |
| Br12 | ⁷⁹Br | -186.4 ± 10.6 | 93.9 |
| Br13 | ⁷⁹Br | +186.7 ± 1.5 | 100.1 |
| Br14 | ⁷⁹Br | -206.3 ± 5.6 | 103.6 |
| Br15 | ⁷⁹Br | -185.4 ± 14.3 | 104.7 |
| Br16 | ⁷⁹Br | +289.4 ± 11.2 | 147.8 |

A contact field is the valence coupling A_tot and the core's A_1c together. The table's values are r²SCAN's, but for its last column. At Cr2 the field is (7.003 + (-9.371)) × 6.000 = -14.20 T. A negative field opposes the cell's net magnetic moment. Moments are those inside a sphere round each atom.

| Site | Moment (μB) | Valence part (T) | Core part (T) | Contact field (T) | Largest dipolar part (T) | Contact field in LAK (T) |
| --- | --- | --- | --- | --- | --- | --- |
| O1 | +0.005 | -0.03 | -0.10 | -0.13 ± 0.38 | +0.95 | +0.25 |
| O2 | +0.003 | -0.05 | -0.06 | -0.11 ± 0.29 | -0.67 | +0.17 |
| Al1 | +0.001 | +0.73 | +0.01 | +0.74 ± 0.02 | +0.23 | +0.72 |
| Al2 | +0.001 | +0.71 | +0.01 | +0.72 ± 0.01 | +0.21 | +0.70 |
| Cr1 | +2.500 | +42.01 | -56.12 | -14.11 ± 4.60 | +0.58 | -9.51 |
| Cr2 | +2.507 | +42.02 | -56.22 | -14.20 ± 4.57 | +0.56 | -9.64 |
| Ga1 | +0.001 | +2.91 | +0.02 | +2.93 ± 0.37 | +0.22 | +2.56 |
| Ga2 | +0.001 | +2.86 | +0.02 | +2.89 ± 0.37 | +0.26 | +2.52 |
| Br1 | -0.019 | +0.58 | +0.05 | +0.64 ± 0.57 | -4.76 | +0.07 |
| Br2 | +0.002 | +0.20 | -0.01 | +0.19 ± 0.05 | +0.36 | +0.25 |
| Br3 | +0.000 | +0.10 | +0.00 | +0.10 ± 0.02 | +0.17 | +0.13 |
| Br4 | -0.025 | +1.86 | +0.08 | +1.93 ± 0.61 | +6.49 | +1.32 |
| Br5 | +0.001 | +0.02 | +0.00 | +0.02 ± 0.01 | +0.37 | +0.01 |
| Br6 | -0.021 | +0.71 | +0.06 | +0.77 ± 0.70 | -4.43 | +0.07 |
| Br7 | -0.018 | +1.90 | +0.06 | +1.96 ± 0.50 | -6.62 | +1.47 |
| Br8 | +0.001 | +0.27 | +0.00 | +0.27 ± 0.03 | +0.17 | +0.30 |
| Br9 | -0.021 | +0.54 | +0.06 | +0.60 ± 0.63 | -4.57 | -0.03 |
| Br10 | +0.001 | +0.17 | +0.00 | +0.17 ± 0.03 | +0.23 | +0.20 |
| Br11 | +0.001 | +0.10 | +0.00 | +0.10 ± 0.03 | +0.29 | +0.14 |
| Br12 | -0.026 | +1.74 | +0.08 | +1.82 ± 0.64 | +6.69 | +1.18 |
| Br13 | +0.000 | -0.01 | +0.00 | -0.01 ± 0.01 | +0.24 | +0.00 |
| Br14 | -0.020 | +0.73 | +0.05 | +0.79 ± 0.64 | -4.64 | +0.15 |
| Br15 | -0.019 | +1.96 | +0.06 | +2.02 ± 0.54 | -6.42 | +1.48 |
| Br16 | +0.002 | +0.31 | +0.00 | +0.31 ± 0.08 | +0.27 | +0.38 |
| Ag1 | -0.001 | +2.44 | +0.04 | +2.48 ± 0.29 | +0.17 | +2.19 |
| Ag2 | -0.001 | +2.80 | +0.04 | +2.84 ± 0.31 | +0.17 | +2.53 |

### AlCrGaAgBr8O, polymorph F1, ordering F1-3

Within 0.02 Å its space group is P1, and its cell of 52 atoms has these vectors in Å, which fix x, y and z: a₁ = (9.2933, 0.0000, 0.0000); a₂ = (1.3159, 13.1684, 0.0000); a₃ = (0.4141, 4.4579, 12.4893). Each atom's number in VASP's tables for this cell (a supercell has its own), its site and its fractional coordinates are:

```
  1 O1    0.06748 0.84718 0.25868
  2 O2    0.93177 0.15366 0.74559
  3 O3    0.56636 0.34420 0.25769
  4 O4    0.43390 0.65342 0.74375
  5 Al1   0.04631 0.24967 0.74870
  6 Al2   0.84487 0.04033 0.82178
  7 Al3   0.45360 0.24837 0.25231
  8 Al4   0.54587 0.74934 0.74986
  9 Cr1   0.89484 0.17728 0.59189
 10 Cr2   0.10419 0.82240 0.40930
 11 Cr3   0.39612 0.67696 0.59191
 12 Cr4   0.60380 0.32258 0.40888
 13 Ga1   0.34316 0.53313 0.82567
 14 Ga2   0.65730 0.46385 0.17444
 15 Ga3   0.94770 0.74750 0.24981
 16 Ga4   0.15734 0.96668 0.17488
 17 Br1   0.72680 0.49649 0.33470
 18 Br2   0.00943 0.90033 0.91442
 19 Br3   0.15319 0.57784 0.91886
 20 Br4   0.15619 0.78104 0.60329
 21 Br5   0.98519 0.10541 0.08604
 22 Br6   0.27456 0.50240 0.66436
 23 Br7   0.84364 0.21694 0.39927
 24 Br8   0.84671 0.41811 0.08160
 25 Br9   0.96300 0.35788 0.84607
 26 Br10  0.02311 0.34678 0.56276
 27 Br11  0.37411 0.42371 0.42932
 28 Br12  0.03858 0.64195 0.14924
 29 Br13  0.77620 0.67913 0.80496
 30 Br14  0.62677 0.57721 0.57040
 31 Br15  0.97841 0.65107 0.43869
 32 Br16  0.22339 0.31923 0.19726
 33 Br17  0.22609 0.99720 0.33663
 34 Br18  0.51538 0.39480 0.91460
 35 Br19  0.65637 0.07860 0.91730
 36 Br20  0.65564 0.28304 0.60202
 37 Br21  0.48478 0.60181 0.08518
 38 Br22  0.77223 0.00389 0.66720
 39 Br23  0.34475 0.71833 0.39856
 40 Br24  0.34625 0.92220 0.08065
 41 Br25  0.46081 0.85616 0.84833
 42 Br26  0.52304 0.84742 0.56400
 43 Br27  0.87320 0.92148 0.43145
 44 Br28  0.53849 0.14146 0.15413
 45 Br29  0.27604 0.17820 0.80305
 46 Br30  0.12453 0.07622 0.57168
 47 Br31  0.47600 0.15224 0.43876
 48 Br32  0.71624 0.82237 0.19668
 49 Ag1   0.27398 0.51345 0.23432
 50 Ag2   0.72451 0.48568 0.76594
 51 Ag3   0.77807 0.01577 0.23602
 52 Ag4   0.22243 0.98217 0.76711
```

| Site | Atoms in the cell | Neighbours (within 1.2 times either atom's nearest, as they are or scaled by covalent radii, with no atom but hydrogen between; a cation among anions lists only those) |
| --- | --- | --- |
| O1 | 1 | 2 Ga at 1.84–1.86 Å; 1 Cr at 1.95 Å |
| O2 | 1 | 2 Al at 1.75–1.76 Å; 1 Cr at 1.99 Å |
| O3 | 1 | 1 Al at 1.74 Å; 1 Ga at 1.86 Å; 1 Cr at 1.97 Å |
| O4 | 1 | 1 Al at 1.74 Å; 1 Ga at 1.86 Å; 1 Cr at 1.97 Å |
| Al1 | 1 | 1 O at 1.75 Å; 3 Br at 2.28–2.37 Å |
| Al2 | 1 | 1 O at 1.76 Å; 3 Br at 2.25–2.39 Å |
| Al3 | 1 | 1 O at 1.74 Å; 3 Br at 2.29–2.37 Å |
| Al4 | 1 | 1 O at 1.74 Å; 3 Br at 2.29–2.37 Å |
| Cr1 | 1 | 1 O at 1.99 Å; 5 Br at 2.46–2.55 Å |
| Cr2 | 1 | 1 O at 1.95 Å; 5 Br at 2.46–2.56 Å |
| Cr3 | 1 | 1 O at 1.97 Å; 5 Br at 2.46–2.56 Å |
| Cr4 | 1 | 1 O at 1.97 Å; 5 Br at 2.46–2.56 Å |
| Ga1 | 1 | 1 O at 1.86 Å; 3 Br at 2.27–2.42 Å |
| Ga2 | 1 | 1 O at 1.86 Å; 3 Br at 2.27–2.43 Å |
| Ga3 | 1 | 1 O at 1.84 Å; 3 Br at 2.30–2.41 Å |
| Ga4 | 1 | 1 O at 1.86 Å; 3 Br at 2.27–2.43 Å |
| Br1 | 1 | 1 Ga at 2.43 Å; 1 Cr at 2.55 Å |
| Br2 | 1 | 1 Al at 2.30 Å; 1 Ag at 2.77 Å |
| Br3 | 1 | 1 Ga at 2.27 Å |
| Br4 | 1 | 2 Cr at 2.50–2.53 Å |
| Br5 | 1 | 1 Ga at 2.32 Å; 1 Ag at 2.77 Å |
| Br6 | 1 | 1 Ga at 2.42 Å; 1 Cr at 2.55 Å |
| Br7 | 1 | 2 Cr at 2.48–2.53 Å |
| Br8 | 1 | 1 Ga at 2.27 Å |
| Br9 | 1 | 1 Al at 2.30 Å; 1 Ag at 2.66 Å |
| Br10 | 1 | 1 Al at 2.37 Å; 1 Cr at 2.55 Å |
| Br11 | 1 | 1 Cr at 2.46 Å; 1 Ag at 2.61 Å |
| Br12 | 1 | 1 Ga at 2.32 Å; 1 Ag at 2.66 Å |
| Br13 | 1 | 1 Al at 2.29 Å; 1 Ag at 2.86 Å |
| Br14 | 1 | 1 Cr at 2.46 Å; 1 Ag at 2.61 Å |
| Br15 | 1 | 1 Ga at 2.41 Å; 1 Cr at 2.56 Å |
| Br16 | 1 | 1 Al at 2.29 Å; 1 Ag at 2.86 Å |
| Br17 | 1 | 1 Ga at 2.43 Å; 1 Cr at 2.55 Å |
| Br18 | 1 | 1 Ga at 2.32 Å; 1 Ag at 2.78 Å |
| Br19 | 1 | 1 Al at 2.25 Å |
| Br20 | 1 | 2 Cr at 2.49–2.53 Å |
| Br21 | 1 | 1 Ga at 2.32 Å; 1 Ag at 2.79 Å |
| Br22 | 1 | 1 Al at 2.39 Å; 1 Cr at 2.54 Å |
| Br23 | 1 | 2 Cr at 2.49–2.53 Å |
| Br24 | 1 | 1 Ga at 2.27 Å |
| Br25 | 1 | 1 Al at 2.30 Å; 1 Ag at 2.66 Å |
| Br26 | 1 | 1 Al at 2.37 Å; 1 Cr at 2.56 Å |
| Br27 | 1 | 1 Cr at 2.46 Å; 1 Ag at 2.61 Å |
| Br28 | 1 | 1 Al at 2.30 Å; 1 Ag at 2.66 Å |
| Br29 | 1 | 1 Al at 2.28 Å; 1 Ag at 2.88 Å |
| Br30 | 1 | 1 Cr at 2.46 Å; 1 Ag at 2.62 Å |
| Br31 | 1 | 1 Al at 2.37 Å; 1 Cr at 2.56 Å |
| Br32 | 1 | 1 Ga at 2.30 Å; 1 Ag at 2.89 Å |
| Ag1 | 1 | 4 Br at 2.61–2.86 Å |
| Ag2 | 1 | 4 Br at 2.61–2.86 Å |
| Ag3 | 1 | 4 Br at 2.61–2.89 Å |
| Ag4 | 1 | 4 Br at 2.62–2.88 Å |

The main run is in r²SCAN+U, on a 3×2×2 mesh of k-points. Its settings, its last cycles and its gradients are:

```
ENCUT = 600
LASPH = True
EDIFF = 1.0399999999999999e-05
ISMEAR = 0
SIGMA = 0.03
ISPIN = 2
LDAU = True
LDAUL = -1 -1 2 -1 -1 -1
LDAUU = 0.0 0.0 2.3 0.0 0.0 0.0
METAGGA = R2SCAN
LEFG = True
LHYPERFINE = True
NGYROMAG = 1 1 1 1 1 1

       N       E                     dE             d eps       ncg     rms          rms(c)
DAV:  30    -0.722333435971E+03    0.24789E-04   -0.55801E-06  7845   0.226E-02    0.416E-02
DAV:  31    -0.722333419005E+03    0.16966E-04   -0.44623E-06  7800   0.213E-02    0.260E-02
DAV:  32    -0.722333413074E+03    0.59313E-05   -0.37194E-06  7800   0.169E-02
   1 F= -.72233341E+03 E0= -.72233341E+03  d E =-.390559E-21  mag=    12.0000

Electric field gradients (V/A^2)
---------------------------------------------------------------------
 ion       V_xx      V_yy      V_zz      V_xy      V_xz      V_yz
---------------------------------------------------------------------
   1     -22.874    -1.963    24.837    84.053    -3.273   -12.211
   2     -21.344   -10.614    31.959    45.458     3.208    -0.709
   3     -26.584    -9.040    35.624    58.687    -8.033   -14.702
   4     -26.999    -8.046    35.044    58.922    -7.498   -15.419
   5     -12.140    -8.160    20.300   -10.179    -8.444    -8.190
   6      -4.697     2.469     2.229     6.035    19.860    13.853
   7     -11.498    -9.033    20.531   -10.857    -8.612    -9.487
   8     -11.456    -9.061    20.517   -11.231    -8.978    -9.158
   9       3.774    21.817   -25.590    22.790   -10.646   -14.193
  10       8.058    28.843   -36.901    24.748   -14.443   -17.314
  11       6.017    26.387   -32.405    24.235   -12.897   -15.815
  12       6.669    25.561   -32.230    23.367   -13.295   -16.358
  13     -14.456     9.095     5.361    35.067    40.795    24.453
  14     -14.786     9.751     5.035    36.203    41.346    24.161
  15     -30.840   -15.182    46.022    -7.272   -24.314   -25.934
  16     -13.383     9.634     3.749    34.847    43.747    26.299
  17    -177.584   -11.859   189.443   205.870    24.535    43.166
  18      61.611   -40.351   -21.260  -143.381    38.552  -141.413
  19     135.050   -74.710   -60.340  -228.334  -244.322   166.785
  20      25.886  -122.427    96.541  -163.084    60.099    52.296
  21      87.533   -35.842   -51.691  -217.148    91.614  -190.766
  22    -180.507   -11.853   192.360   203.649    26.848    42.159
  23      17.792  -127.715   109.922  -161.963    66.738    54.782
  24     134.074   -70.448   -63.627  -230.162  -243.754   166.787
  25     -58.279   105.833   -47.554  -154.579    10.172   146.589
  26    -144.124    -0.005   144.129   174.299    63.351   -50.484
  27      77.797   -90.570    12.773  -226.236    44.357     1.016
  28    -101.257   140.279   -39.021  -202.314   -18.021   223.978
  29     166.246   -14.354  -151.892   -94.703   122.756   -35.569
  30      78.135   -92.700    14.565  -224.118    41.451    -0.646
  31    -181.268   -35.756   217.024   169.105    95.145   -54.648
  32     164.712   -11.932  -152.779   -96.010   122.400   -36.243
  33    -180.178   -14.220   194.398   200.726    24.676    40.848
  34      88.612   -35.665   -52.947  -218.229    96.017  -192.180
  35      92.416   -58.033   -34.383  -138.377  -166.416   106.963
  36      22.733  -123.518   100.785  -165.857    64.900    54.436
  37      89.073   -37.100   -51.973  -219.289    97.957  -190.167
  38    -144.232     9.071   135.161   197.910     5.911     5.906
  39      21.899  -127.667   105.769  -160.700    62.416    51.689
  40     132.175   -74.565   -57.611  -227.785  -242.981   168.433
  41     -54.932    99.413   -44.480  -157.179     9.917   145.229
  42    -146.661     1.463   145.198   170.460    65.983   -48.314
  43      77.306   -93.873    16.567  -222.223    39.990    -5.983
  44     -54.755    99.403   -44.647  -155.673     8.310   146.490
  45     169.441   -16.891  -152.550   -98.970   121.314   -38.320
  46      77.401   -88.391    10.989  -229.333    39.930    -2.349
  47    -145.103    -0.455   145.558   172.777    63.184   -45.426
  48     263.828   -56.667  -207.161  -165.478   173.689   -58.265
  49       4.843    28.726   -33.569     9.042   -27.573    28.929
  50       5.130    29.807   -34.937     9.323   -25.801    29.015
  51       2.314    36.786   -39.100     9.751   -25.058    32.434
  52      -0.008    33.990   -33.982    12.245   -23.435    30.830
```

For an error bar it is repeated in LAK+U, on a 3×2×2 mesh of k-points. Its settings, its last cycles and its gradients are:

```
ENCUT = 600
LASPH = True
EDIFF = 1.0399999999999999e-05
ISMEAR = 0
SIGMA = 0.03
ISPIN = 2
LDAU = True
LDAUL = -1 -1 2 -1 -1 -1
LDAUU = 0.0 0.0 2.3 0.0 0.0 0.0
METAGGA = LAK
LEFG = True
LHYPERFINE = True
NGYROMAG = 1 1 1 1 1 1

       N       E                     dE             d eps       ncg     rms          rms(c)
DAV:  25     0.632350913478E+03    0.19049E-04   -0.13322E-05  9240   0.206E-02    0.293E-01
DAV:  26     0.632350889861E+03   -0.23617E-04   -0.40411E-06  8055   0.169E-02    0.289E-01
DAV:  27     0.632350880662E+03   -0.91989E-05   -0.24167E-06  7110   0.147E-02
   1 F= 0.63235088E+03 E0= 0.63235088E+03  d E =-.575058E-23  mag=    12.0006

Electric field gradients (V/A^2)
---------------------------------------------------------------------
 ion       V_xx      V_yy      V_zz      V_xy      V_xz      V_yz
---------------------------------------------------------------------
   1     -21.810    -1.903    23.713    79.913    -3.123   -11.506
   2     -20.108    -9.606    29.714    44.527     2.611    -1.156
   3     -25.050    -8.325    33.374    56.650    -7.652   -13.875
   4     -25.494    -7.367    32.862    56.867    -7.137   -14.539
   5     -12.096    -8.006    20.102    -9.266    -8.497    -8.393
   6      -4.946     2.741     2.205     6.829    19.670    13.411
   7     -11.501    -8.872    20.373   -10.035    -8.676    -9.687
   8     -11.455    -8.901    20.356   -10.410    -9.031    -9.357
   9       4.069    21.902   -25.971    22.914   -10.510   -14.434
  10       8.452    28.841   -37.292    24.656   -14.180   -17.533
  11       6.349    26.392   -32.741    24.263   -12.747   -16.156
  12       6.998    25.612   -32.610    23.423   -13.153   -16.775
  13     -15.327     9.814     5.513    37.214    41.307    24.195
  14     -15.647    10.426     5.221    38.368    41.869    23.962
  15     -31.416   -15.232    46.649    -5.667   -24.796   -26.921
  16     -14.142    10.299     3.843    36.845    44.345    26.167
  17    -169.464   -13.476   182.940   194.369    25.117    41.853
  18      56.643   -32.708   -23.935  -144.873    47.824  -136.662
  19     128.669   -68.615   -60.054  -217.035  -232.766   156.286
  20      25.257  -117.680    92.424  -152.955    56.847    49.303
  21      82.416   -28.758   -53.658  -209.984    93.617  -178.737
  22    -172.444   -13.550   185.995   192.299    27.381    40.869
  23      17.824  -122.450   104.627  -151.673    63.126    51.405
  24     127.537   -64.869   -62.668  -218.742  -232.103   156.638
  25     -62.781   108.580   -45.799  -144.676     4.116   148.210
  26    -143.517    -6.477   149.993   164.316    63.489   -49.834
  27      78.886   -82.052     3.166  -213.012    40.280    -2.079
  28     -99.385   138.036   -38.651  -187.188   -21.837   215.228
  29     169.032   -25.640  -143.392   -97.063   119.872   -37.309
  30      78.983   -83.960     4.977  -211.149    37.630    -3.193
  31    -173.951   -35.842   209.794   159.188    92.017   -51.739
  32     167.647   -23.682  -143.965   -98.578   119.490   -37.746
  33    -171.905   -16.130   188.035   188.932    25.012    39.411
  34      83.219   -28.853   -54.367  -211.084    97.866  -179.637
  35      91.160   -55.946   -35.214  -136.178  -164.328   103.497
  36      22.679  -118.698    96.019  -155.501    61.513    51.484
  37      83.686   -30.154   -53.532  -212.078    99.856  -177.793
  38    -141.516     4.270   137.246   188.713    11.024    11.823
  39      21.637  -122.461   100.824  -150.456    59.141    48.865
  40     125.699   -68.351   -57.348  -216.045  -231.602   158.133
  41     -59.484   102.394   -42.910  -147.243     3.473   146.830
  42    -145.841    -4.775   150.616   160.511    66.212   -47.442
  43      77.966   -84.836     6.870  -209.005    36.563    -7.685
  44     -59.598   102.269   -42.671  -145.889     1.972   148.239
  45     172.045   -27.939  -144.106  -101.374   118.660   -39.623
  46      78.535   -79.857     1.323  -216.023    36.306    -4.767
  47    -144.303    -6.745   151.048   162.568    63.426   -44.390
  48     254.380   -61.692  -192.688  -160.733   163.548   -57.639
  49       5.249    33.505   -38.754    11.466   -31.990    32.263
  50       5.447    34.646   -40.093    11.794   -29.847    32.574
  51       2.308    42.454   -44.761    12.262   -29.019    36.377
  52      -0.156    39.463   -39.307    15.101   -27.254    34.473
```

In r²SCAN, every nucleus was given a gyromagnetic ratio of 1 MHz/T, so a coupling in MHz, times half of the cell's moment of 12.000 μB, is a field in tesla.

```
Fermi contact (isotropic) hyperfine coupling parameter (MHz)
 -------------------------------------------------------------
  ion      A_pw      A_1PS     A_1AE     A_1c      A_tot
 -------------------------------------------------------------
   1       0.014     0.014    -0.007    -0.016    -0.007
   2       0.010     0.010    -0.011    -0.011    -0.011
   3       0.013     0.013    -0.009    -0.014    -0.009
   4       0.012     0.012    -0.010    -0.013    -0.010
   5      -0.000    -0.000     0.118     0.002     0.118
   6      -0.000    -0.000     0.122     0.002     0.122
   7      -0.000    -0.000     0.123     0.002     0.123
   8      -0.000    -0.000     0.122     0.002     0.122
   9       5.997     5.994     7.001    -9.370     7.004
  10       5.986     5.984     6.993    -9.354     6.996
  11       5.992     5.989     6.990    -9.363     6.992
  12       5.992     5.989     6.996    -9.363     6.999
  13      -0.000    -0.000     0.448     0.004     0.448
  14      -0.000    -0.000     0.445     0.004     0.445
  15      -0.001    -0.000     0.481     0.004     0.481
  16      -0.000    -0.000     0.473     0.004     0.472
  17       0.011     0.012     0.097     0.010     0.096
  18      -0.000    -0.001     0.029    -0.000     0.029
  19      -0.001    -0.001     0.018    -0.000     0.018
  20       0.014     0.015     0.303     0.012     0.302
  21      -0.001    -0.001     0.035    -0.001     0.035
  22       0.011     0.012     0.093     0.010     0.092
  23       0.015     0.016     0.304     0.013     0.303
  24      -0.000    -0.000     0.014    -0.000     0.014
  25       0.000     0.000     0.000     0.000     0.000
  26       0.010     0.011     0.126     0.009     0.125
  27       0.010     0.011     0.327     0.010     0.326
  28      -0.000    -0.000     0.003    -0.000     0.003
  29      -0.000    -0.000     0.051    -0.000     0.051
  30       0.010     0.011     0.316     0.010     0.315
  31       0.011     0.012     0.116     0.010     0.115
  32      -0.000    -0.000     0.051    -0.000     0.051
  33       0.011     0.012     0.096     0.010     0.095
  34      -0.001    -0.001     0.030    -0.001     0.030
  35      -0.000    -0.000     0.016     0.000     0.016
  36       0.014     0.015     0.315     0.013     0.314
  37      -0.001    -0.001     0.032    -0.001     0.032
  38       0.010     0.011     0.101     0.009     0.100
  39       0.014     0.015     0.297     0.013     0.297
  40      -0.000    -0.000     0.018    -0.000     0.018
  41       0.000     0.000     0.002     0.000     0.002
  42       0.010     0.011     0.119     0.009     0.118
  43       0.010     0.011     0.324     0.010     0.323
  44       0.000     0.000    -0.001     0.000    -0.001
  45      -0.000    -0.000     0.046    -0.000     0.046
  46       0.010     0.011     0.324     0.010     0.323
  47       0.010     0.011     0.124     0.009     0.123
  48      -0.001    -0.001     0.055    -0.000     0.055
  49      -0.003    -0.003     0.444     0.007     0.444
  50      -0.003    -0.003     0.438     0.007     0.438
  51      -0.004    -0.004     0.472     0.007     0.472
  52      -0.004    -0.004     0.420     0.007     0.420

Dipolar hyperfine coupling parameters (MHz)
 ---------------------------------------------------------------------
  ion      A_xx      A_yy      A_zz      A_xy      A_xz      A_yz
 ---------------------------------------------------------------------
   1       0.089     0.040    -0.129    -0.090    -0.016    -0.026
   2       0.068     0.035    -0.103    -0.055    -0.016    -0.029
   3       0.079     0.034    -0.113    -0.073    -0.019    -0.036
   4       0.077     0.034    -0.111    -0.071    -0.021    -0.032
   5      -0.000    -0.003     0.003     0.016     0.019     0.017
   6      -0.018    -0.016     0.033     0.002    -0.009    -0.013
   7      -0.001    -0.002     0.003     0.015     0.019     0.017
   8      -0.001    -0.003     0.003     0.015     0.019     0.017
   9       0.061     0.017    -0.078    -0.046     0.018    -0.010
  10       0.061     0.016    -0.077    -0.050     0.020    -0.011
  11       0.060     0.010    -0.069    -0.051     0.016    -0.022
  12       0.059     0.011    -0.069    -0.049     0.016    -0.025
  13      -0.020    -0.017     0.037     0.003    -0.011    -0.014
  14      -0.020    -0.018     0.037     0.003    -0.012    -0.013
  15       0.001    -0.004     0.003     0.016     0.022     0.016
  16      -0.020    -0.018     0.038     0.001    -0.011    -0.013
  17       0.136    -0.129    -0.007    -0.465     0.280     0.381
  18      -0.009    -0.021     0.030    -0.011     0.009    -0.018
  19      -0.004    -0.017     0.020    -0.016    -0.027     0.022
  20      -0.131     0.542    -0.412     0.740    -0.286    -0.162
  21      -0.010    -0.023     0.033    -0.022     0.024    -0.029
  22       0.143    -0.145     0.002    -0.465     0.272     0.383
  23      -0.079     0.577    -0.498     0.731    -0.324    -0.178
  24      -0.004    -0.016     0.020    -0.017    -0.027     0.023
  25      -0.020    -0.000     0.020    -0.007     0.011     0.028
  26       0.084    -0.395     0.311    -0.559    -0.053    -0.051
  27      -0.434     0.105     0.329     0.834     0.185    -0.198
  28      -0.031     0.005     0.026    -0.010     0.006     0.044
  29       0.007    -0.007    -0.001     0.011     0.019     0.012
  30      -0.449     0.124     0.325     0.820     0.187    -0.191
  31       0.114    -0.386     0.272    -0.541    -0.040    -0.018
  32       0.008    -0.007    -0.001     0.011     0.019     0.013
  33       0.139    -0.137    -0.001    -0.463     0.268     0.375
  34      -0.010    -0.021     0.031    -0.023     0.024    -0.030
  35      -0.007    -0.009     0.016    -0.010    -0.012     0.013
  36      -0.106     0.543    -0.437     0.752    -0.297    -0.171
  37      -0.010    -0.021     0.031    -0.023     0.024    -0.030
  38       0.138    -0.113    -0.025    -0.446     0.312     0.425
  39      -0.100     0.573    -0.473     0.726    -0.308    -0.156
  40      -0.007    -0.015     0.022    -0.017    -0.025     0.023
  41      -0.020    -0.002     0.022    -0.007     0.010     0.028
  42       0.088    -0.390     0.302    -0.545    -0.054    -0.052
  43      -0.438     0.137     0.302     0.809     0.199    -0.197
  44      -0.019    -0.002     0.021    -0.007     0.011     0.027
  45       0.009    -0.007    -0.002     0.009     0.018     0.011
  46      -0.459     0.111     0.347     0.844     0.187    -0.182
  47       0.090    -0.395     0.305    -0.555    -0.047    -0.043
  48       0.022    -0.019    -0.003     0.007     0.031     0.009
  49      -0.008    -0.007     0.015     0.008     0.022    -0.006
  50      -0.008    -0.007     0.015     0.008     0.022    -0.006
  51      -0.008    -0.005     0.014     0.007     0.022    -0.006
  52      -0.009    -0.007     0.016     0.008     0.023    -0.007
```

In LAK, every nucleus was given a gyromagnetic ratio of 1 MHz/T, so a coupling in MHz, times half of the cell's moment of 12.001 μB, is a field in tesla.

```
Fermi contact (isotropic) hyperfine coupling parameter (MHz)
 -------------------------------------------------------------
  ion      A_pw      A_1PS     A_1AE     A_1c      A_tot
 -------------------------------------------------------------
   1       0.026     0.026     0.065    -0.024     0.065
   2       0.018     0.018     0.046    -0.017     0.045
   3       0.023     0.023     0.057    -0.022     0.057
   4       0.022     0.022     0.055    -0.021     0.054
   5      -0.000    -0.000     0.116     0.002     0.116
   6      -0.000    -0.000     0.120     0.002     0.120
   7      -0.000    -0.000     0.121     0.002     0.121
   8      -0.000    -0.000     0.120     0.002     0.120
   9       6.025     6.024     7.785    -9.387     7.786
  10       6.015     6.014     7.785    -9.372     7.786
  11       6.021     6.019     7.780    -9.380     7.781
  12       6.020     6.019     7.787    -9.380     7.788
  13      -0.000    -0.000     0.402     0.003     0.402
  14      -0.000    -0.000     0.393     0.002     0.393
  15      -0.001    -0.001     0.434     0.003     0.434
  16      -0.001    -0.000     0.425     0.003     0.425
  17       0.010     0.009     0.002     0.007     0.002
  18      -0.001    -0.001     0.031    -0.000     0.031
  19      -0.001    -0.001     0.031    -0.000     0.031
  20       0.011     0.010     0.208     0.008     0.208
  21      -0.001    -0.001     0.058    -0.000     0.058
  22       0.010     0.010    -0.004     0.007    -0.004
  23       0.012     0.011     0.201     0.009     0.201
  24      -0.001    -0.001     0.025    -0.000     0.025
  25       0.000     0.000     0.002     0.000     0.002
  26       0.010     0.009     0.025     0.007     0.026
  27       0.009     0.009     0.246     0.007     0.247
  28      -0.000    -0.000     0.016    -0.000     0.016
  29      -0.000    -0.000     0.059    -0.000     0.059
  30       0.009     0.009     0.240     0.007     0.241
  31       0.010     0.010     0.004     0.007     0.005
  32      -0.000    -0.000     0.060    -0.000     0.060
  33       0.010     0.009    -0.010     0.007    -0.010
  34      -0.001    -0.001     0.044    -0.001     0.044
  35      -0.000    -0.000     0.010    -0.000     0.010
  36       0.011     0.011     0.216     0.009     0.216
  37      -0.001    -0.001     0.045    -0.001     0.045
  38       0.009     0.009     0.003     0.006     0.004
  39       0.011     0.011     0.199     0.008     0.200
  40      -0.000    -0.000     0.028    -0.000     0.028
  41       0.000     0.000    -0.004     0.000    -0.004
  42       0.010     0.009     0.019     0.007     0.019
  43       0.009     0.009     0.234     0.007     0.234
  44       0.000     0.000    -0.002     0.000    -0.002
  45      -0.000    -0.000     0.057    -0.000     0.057
  46       0.009     0.008     0.249     0.007     0.250
  47       0.010     0.009     0.027     0.007     0.027
  48      -0.001    -0.001     0.078    -0.000     0.078
  49      -0.003    -0.003     0.382     0.006     0.382
  50      -0.003    -0.003     0.377     0.006     0.377
  51      -0.003    -0.003     0.406     0.006     0.406
  52      -0.003    -0.003     0.367     0.006     0.367

Dipolar hyperfine coupling parameters (MHz)
 ---------------------------------------------------------------------
  ion      A_xx      A_yy      A_zz      A_xy      A_xz      A_yz
 ---------------------------------------------------------------------
   1       0.078     0.031    -0.108    -0.088    -0.011    -0.021
   2       0.058     0.024    -0.082    -0.055    -0.009    -0.023
   3       0.068     0.024    -0.092    -0.072    -0.013    -0.028
   4       0.066     0.024    -0.090    -0.070    -0.014    -0.025
   5      -0.001    -0.003     0.004     0.016     0.019     0.017
   6      -0.018    -0.016     0.034     0.002    -0.009    -0.013
   7      -0.001    -0.002     0.004     0.016     0.020     0.017
   8      -0.001    -0.003     0.004     0.015     0.020     0.017
   9       0.049     0.015    -0.064    -0.034     0.019    -0.011
  10       0.051     0.016    -0.067    -0.036     0.020    -0.014
  11       0.050     0.010    -0.059    -0.038     0.017    -0.021
  12       0.049     0.010    -0.059    -0.036     0.017    -0.024
  13      -0.021    -0.018     0.038     0.004    -0.011    -0.014
  14      -0.021    -0.018     0.039     0.004    -0.011    -0.013
  15      -0.000    -0.004     0.005     0.017     0.023     0.016
  16      -0.021    -0.019     0.040     0.003    -0.011    -0.013
  17       0.115    -0.093    -0.021    -0.393     0.234     0.312
  18      -0.009    -0.020     0.029    -0.010     0.009    -0.016
  19      -0.005    -0.016     0.021    -0.014    -0.025     0.020
  20      -0.121     0.478    -0.357     0.647    -0.257    -0.134
  21      -0.011    -0.021     0.032    -0.020     0.022    -0.027
  22       0.121    -0.107    -0.014    -0.393     0.227     0.316
  23      -0.076     0.511    -0.436     0.640    -0.292    -0.148
  24      -0.005    -0.015     0.020    -0.014    -0.025     0.021
  25      -0.019    -0.001     0.020    -0.005     0.011     0.025
  26       0.083    -0.332     0.249    -0.470    -0.052    -0.048
  27      -0.376     0.099     0.277     0.735     0.155    -0.176
  28      -0.029     0.004     0.025    -0.008     0.007     0.040
  29       0.006    -0.007     0.001     0.010     0.017     0.012
  30      -0.389     0.117     0.273     0.722     0.156    -0.169
  31       0.110    -0.322     0.212    -0.452    -0.038    -0.016
  32       0.007    -0.007     0.000     0.011     0.017     0.012
  33       0.118    -0.101    -0.016    -0.392     0.223     0.308
  34      -0.011    -0.019     0.030    -0.021     0.023    -0.027
  35      -0.008    -0.009     0.017    -0.008    -0.012     0.012
  36      -0.100     0.480    -0.380     0.659    -0.267    -0.141
  37      -0.011    -0.020     0.031    -0.021     0.023    -0.027
  38       0.117    -0.080    -0.037    -0.377     0.263     0.353
  39      -0.094     0.506    -0.412     0.636    -0.277    -0.127
  40      -0.008    -0.014     0.022    -0.014    -0.023     0.020
  41      -0.019    -0.002     0.021    -0.005     0.010     0.025
  42       0.087    -0.326     0.239    -0.457    -0.050    -0.047
  43      -0.378     0.128     0.250     0.710     0.167    -0.174
  44      -0.018    -0.003     0.021    -0.005     0.011     0.024
  45       0.008    -0.008     0.000     0.008     0.015     0.011
  46      -0.399     0.104     0.295     0.745     0.156    -0.161
  47       0.090    -0.332     0.242    -0.467    -0.044    -0.039
  48       0.020    -0.019    -0.001     0.007     0.027     0.009
  49      -0.009    -0.009     0.018     0.006     0.023    -0.006
  50      -0.009    -0.009     0.018     0.005     0.023    -0.006
  51      -0.010    -0.007     0.017     0.005     0.023    -0.006
  52      -0.010    -0.009     0.019     0.006     0.024    -0.007
```

At Br8, atom 24 of the table, the tensor's principal values are -217.59, -235.00 and 452.59 V/Å². As 1 V/Å² is 10²⁰ V/m², Vzz = 45.259×10²¹ V/m², and η = |-21.759 − (-23.500)|/45.259 = 0.04. Its coupling is C_Q = eQVzz/h = 0.02418 × (308.7) × (45.259) = 337.826 MHz.

| Site | Atoms | Vzz (10²¹ V/m²) | η |
| --- | --- | --- | --- |
| O1 | 1 | -9.738 ± 0.475 | 0.54 ± <0.01 |
| O2 | 1 | -6.184 ± 0.207 | 0.06 ± 0.03 |
| O3 | 1 | -7.726 ± 0.321 | 0.43 ± <0.01 |
| O4 | 1 | -7.737 ± 0.320 | 0.44 ± <0.01 |
| Al1 | 1 | -2.365 ± 0.020 | 0.98 ± 0.04 |
| Al2 | 1 | +2.745 ± 0.003 | 0.63 ± 0.03 |
| Al3 | 1 | -2.478 ± 0.056 | 0.95 ± 0.04 |
| Al4 | 1 | -2.514 ± 0.072 | 0.92 ± 0.06 |
| Cr1 | 1 | +4.196 ± 0.029 | 0.44 ± 0.01 |
| Cr2 | 1 | +5.101 ± 0.003 | 0.68 ± 0.01 |
| Cr3 | 1 | +4.765 ± 0.020 | 0.58 ± 0.01 |
| Cr4 | 1 | +4.689 ± 0.029 | 0.62 ± 0.01 |
| Ga1 | 1 | +6.701 ± 0.158 | 0.50 ± 0.03 |
| Ga2 | 1 | +6.791 ± 0.166 | 0.52 ± 0.02 |
| Ga3 | 1 | +6.021 ± 0.148 | 0.52 ± 0.05 |
| Ga4 | 1 | +7.003 ± 0.162 | 0.48 ± 0.02 |
| Br1 | 1 | -31.667 ± 1.575 | 0.37 ± 0.02 |
| Br2 | 1 | +22.127 ± 0.420 | 0.82 ± 0.12 |
| Br3 | 1 | +45.210 ± 2.302 | 0.04 ± <0.01 |
| Br4 | 1 | -24.464 ± 1.347 | 0.19 ± <0.01 |
| Br5 | 1 | +34.486 ± 1.104 | 0.54 ± 0.05 |
| Br6 | 1 | -31.660 ± 1.554 | 0.38 ± 0.02 |
| Br7 | 1 | -25.134 ± 1.433 | 0.21 ± 0.01 |
| Br8 | 1 | +45.259 ± 2.303 | 0.04 ± <0.01 |
| Br9 | 1 | +25.048 ± 0.194 | 0.66 ± 0.06 |
| Br10 | 1 | -27.618 ± 0.768 | 0.16 ± 0.07 |
| Br11 | 1 | -25.040 ± 1.910 | 0.92 ± 0.08 |
| Br12 | 1 | +36.259 ± 1.530 | 0.51 ± 0.04 |
| Br13 | 1 | +24.720 ± 0.184 | 0.57 ± 0.09 |
| Br14 | 1 | -24.915 ± 1.884 | 0.91 ± 0.08 |
| Br15 | 1 | -31.515 ± 1.497 | 0.52 ± 0.02 |
| Br16 | 1 | +24.705 ± 0.195 | 0.58 ± 0.09 |
| Br17 | 1 | -31.441 ± 1.603 | 0.38 ± 0.02 |
| Br18 | 1 | +34.937 ± 1.151 | 0.52 ± 0.05 |
| Br19 | 1 | +29.383 ± 0.508 | 0.06 ± <0.01 |
| Br20 | 1 | -25.044 ± 1.390 | 0.20 ± <0.01 |
| Br21 | 1 | +35.018 ± 1.142 | 0.51 ± 0.05 |
| Br22 | 1 | -27.982 ± 0.888 | 0.07 ± 0.05 |
| Br23 | 1 | -24.708 ± 1.387 | 0.20 ± <0.01 |
| Br24 | 1 | +45.075 ± 2.314 | 0.04 ± <0.01 |
| Br25 | 1 | +24.809 ± 0.188 | 0.68 ± 0.07 |
| Br26 | 1 | -27.435 ± 0.784 | 0.18 ± 0.07 |
| Br27 | 1 | -24.762 ± 1.901 | 0.91 ± 0.07 |
| Br28 | 1 | +24.841 ± 0.169 | 0.67 ± 0.07 |
| Br29 | 1 | +25.186 ± 0.175 | 0.54 ± 0.08 |
| Br30 | 1 | -25.105 ± 1.708 | 0.94 ± 0.04 |
| Br31 | 1 | -27.448 ± 0.809 | 0.17 ± 0.08 |
| Br32 | 1 | +38.985 ± 1.525 | 0.36 ± 0.04 |
| Ag1 | 1 | -5.824 ± 0.879 | 0.38 ± 0.01 |
| Ag2 | 1 | -5.796 ± 0.863 | 0.41 ± <0.01 |
| Ag3 | 1 | -6.227 ± 0.911 | 0.57 ± 0.01 |
| Ag4 | 1 | -5.784 ± 0.876 | 0.59 ± 0.01 |

| Site | Nucleus | C_Q (MHz) | Lines with no applied or hyperfine field (MHz) |
| --- | --- | --- | --- |
| O1 | ¹⁷O | +6.03 ± 0.29 | 1.15, 1.72 |
| O2 | ¹⁷O | +3.83 ± 0.13 | 0.58, 1.15 |
| O3 | ¹⁷O | +4.78 ± 0.20 | 0.85, 1.39 |
| O4 | ¹⁷O | +4.79 ± 0.20 | 0.86, 1.39 |
| Al1 | ²⁷Al | -8.38 ± 0.07 | 2.20, 2.22 |
| Al2 | ²⁷Al | +9.73 ± 0.01 | 1.98, 2.74 |
| Al3 | ²⁷Al | -8.78 ± 0.20 | 2.25, 2.34 |
| Al4 | ²⁷Al | -8.91 ± 0.26 | 2.23, 2.39 |
| Cr1 | ⁵³Cr | -15.22 ± 0.10 | 7.85 |
| Cr2 | ⁵³Cr | -18.50 ± 0.01 | 9.93 |
| Cr3 | ⁵³Cr | -17.28 ± 0.07 | 9.12 |
| Cr4 | ⁵³Cr | -17.01 ± 0.10 | 9.03 |
| Ga1 | ⁶⁹Ga | +27.71 ± 0.65 | 14.43 |
| Ga2 | ⁶⁹Ga | +28.08 ± 0.68 | 14.66 |
| Ga3 | ⁶⁹Ga | +24.90 ± 0.61 | 13.00 |
| Ga4 | ⁶⁹Ga | +28.96 ± 0.67 | 15.03 |
| Br1 | ⁷⁹Br | -236.4 ± 11.8 | 120.8 |
| Br2 | ⁷⁹Br | +165.2 ± 3.1 | 91.4 |
| Br3 | ⁷⁹Br | +337.5 ± 17.2 | 168.8 |
| Br4 | ⁷⁹Br | -182.6 ± 10.1 | 91.9 |
| Br5 | ⁷⁹Br | +257.4 ± 8.2 | 134.7 |
| Br6 | ⁷⁹Br | -236.3 ± 11.6 | 121.0 |
| Br7 | ⁷⁹Br | -187.6 ± 10.7 | 94.5 |
| Br8 | ⁷⁹Br | +337.8 ± 17.2 | 169.0 |
| Br9 | ⁷⁹Br | +187.0 ± 1.4 | 100.1 |
| Br10 | ⁷⁹Br | -206.1 ± 5.7 | 103.5 |
| Br11 | ⁷⁹Br | -186.9 ± 14.3 | 105.9 |
| Br12 | ⁷⁹Br | +270.6 ± 11.4 | 141.1 |
| Br13 | ⁷⁹Br | +184.5 ± 1.4 | 97.1 |
| Br14 | ⁷⁹Br | -186.0 ± 14.1 | 105.0 |
| Br15 | ⁷⁹Br | -235.2 ± 11.2 | 122.8 |
| Br16 | ⁷⁹Br | +184.4 ± 1.5 | 97.2 |
| Br17 | ⁷⁹Br | -234.7 ± 12.0 | 120.2 |
| Br18 | ⁷⁹Br | +260.8 ± 8.6 | 136.1 |
| Br19 | ⁷⁹Br | +219.3 ± 3.8 | 109.7 |
| Br20 | ⁷⁹Br | -186.9 ± 10.4 | 94.1 |
| Br21 | ⁷⁹Br | +261.4 ± 8.5 | 136.2 |
| Br22 | ⁷⁹Br | -208.9 ± 6.6 | 104.5 |
| Br23 | ⁷⁹Br | -184.4 ± 10.4 | 92.8 |
| Br24 | ⁷⁹Br | +336.5 ± 17.3 | 168.3 |
| Br25 | ⁷⁹Br | +185.2 ± 1.4 | 99.5 |
| Br26 | ⁷⁹Br | -204.8 ± 5.9 | 102.9 |
| Br27 | ⁷⁹Br | -184.8 ± 14.2 | 104.3 |
| Br28 | ⁷⁹Br | +185.4 ± 1.3 | 99.4 |
| Br29 | ⁷⁹Br | +188.0 ± 1.3 | 98.4 |
| Br30 | ⁷⁹Br | -187.4 ± 12.7 | 106.6 |
| Br31 | ⁷⁹Br | -204.9 ± 6.0 | 102.9 |
| Br32 | ⁷⁹Br | +291.0 ± 11.4 | 148.5 |

A contact field is the valence coupling A_tot and the core's A_1c together. The table's values are r²SCAN's, but for its last column. At Cr1 the field is (7.004 + (-9.370)) × 6.000 = -14.20 T. A negative field opposes the cell's net magnetic moment. Moments are those inside a sphere round each atom.

| Site | Moment (μB) | Valence part (T) | Core part (T) | Contact field (T) | Largest dipolar part (T) | Contact field in LAK (T) |
| --- | --- | --- | --- | --- | --- | --- |
| O1 | +0.005 | -0.04 | -0.10 | -0.14 ± 0.38 | +0.95 | +0.25 |
| O2 | +0.003 | -0.07 | -0.07 | -0.13 ± 0.30 | -0.68 | +0.17 |
| O3 | +0.004 | -0.05 | -0.08 | -0.14 ± 0.35 | +0.80 | +0.21 |
| O4 | +0.004 | -0.06 | -0.08 | -0.14 ± 0.34 | +0.78 | +0.20 |
| Al1 | +0.001 | +0.71 | +0.01 | +0.72 ± 0.01 | +0.21 | +0.71 |
| Al2 | +0.001 | +0.73 | +0.01 | +0.74 ± 0.01 | +0.23 | +0.73 |
| Al3 | +0.001 | +0.74 | +0.01 | +0.75 ± 0.01 | +0.21 | +0.74 |
| Al4 | +0.001 | +0.73 | +0.01 | +0.74 ± 0.01 | +0.20 | +0.73 |
| Cr1 | +2.509 | +42.02 | -56.22 | -14.20 ± 4.59 | +0.55 | -9.61 |
| Cr2 | +2.503 | +41.98 | -56.12 | -14.15 ± 4.63 | +0.58 | -9.52 |
| Cr3 | +2.506 | +41.95 | -56.18 | -14.23 ± 4.63 | +0.57 | -9.59 |
| Cr4 | +2.506 | +41.99 | -56.18 | -14.18 ± 4.63 | +0.56 | -9.55 |
| Ga1 | +0.001 | +2.69 | +0.02 | +2.71 ± 0.28 | +0.25 | +2.43 |
| Ga2 | +0.001 | +2.67 | +0.02 | +2.69 ± 0.32 | +0.25 | +2.37 |
| Ga3 | +0.001 | +2.89 | +0.02 | +2.91 ± 0.29 | +0.22 | +2.62 |
| Ga4 | +0.001 | +2.83 | +0.02 | +2.86 ± 0.29 | +0.26 | +2.57 |
| Br1 | -0.021 | +0.58 | +0.06 | +0.64 ± 0.58 | -4.63 | +0.05 |
| Br2 | +0.001 | +0.17 | +0.00 | +0.17 ± 0.01 | +0.23 | +0.19 |
| Br3 | +0.001 | +0.11 | +0.00 | +0.11 ± 0.08 | +0.29 | +0.19 |
| Br4 | -0.024 | +1.81 | +0.07 | +1.88 ± 0.59 | +6.46 | +1.30 |
| Br5 | +0.002 | +0.21 | -0.01 | +0.20 ± 0.14 | +0.36 | +0.35 |
| Br6 | -0.021 | +0.55 | +0.06 | +0.61 ± 0.59 | -4.64 | +0.02 |
| Br7 | -0.026 | +1.82 | +0.08 | +1.90 ± 0.64 | +6.70 | +1.26 |
| Br8 | +0.001 | +0.08 | +0.00 | +0.08 ± 0.07 | +0.30 | +0.15 |
| Br9 | +0.000 | +0.00 | +0.00 | +0.00 ± 0.01 | +0.24 | +0.01 |
| Br10 | -0.020 | +0.75 | +0.05 | +0.80 ± 0.61 | -4.61 | +0.20 |
| Br11 | -0.019 | +1.96 | +0.06 | +2.02 ± 0.49 | -6.55 | +1.52 |
| Br12 | +0.001 | +0.02 | +0.00 | +0.02 ± 0.08 | +0.36 | +0.10 |
| Br13 | +0.001 | +0.31 | +0.00 | +0.31 ± 0.05 | +0.18 | +0.35 |
| Br14 | -0.019 | +1.89 | +0.06 | +1.95 ± 0.46 | -6.48 | +1.49 |
| Br15 | -0.021 | +0.69 | +0.06 | +0.75 ± 0.68 | -4.40 | +0.07 |
| Br16 | +0.001 | +0.31 | +0.00 | +0.31 ± 0.05 | +0.18 | +0.36 |
| Br17 | -0.021 | +0.57 | +0.06 | +0.63 ± 0.65 | -4.57 | -0.02 |
| Br18 | +0.002 | +0.18 | -0.01 | +0.17 ± 0.08 | +0.36 | +0.26 |
| Br19 | +0.000 | +0.10 | +0.00 | +0.10 ± 0.04 | +0.17 | +0.06 |
| Br20 | -0.025 | +1.88 | +0.08 | +1.96 ± 0.61 | +6.59 | +1.35 |
| Br21 | +0.002 | +0.19 | -0.01 | +0.19 ± 0.08 | +0.36 | +0.26 |
| Br22 | -0.019 | +0.60 | +0.05 | +0.65 ± 0.59 | -4.84 | +0.06 |
| Br23 | -0.025 | +1.78 | +0.08 | +1.86 ± 0.61 | +6.56 | +1.25 |
| Br24 | +0.001 | +0.11 | +0.00 | +0.11 ± 0.06 | +0.29 | +0.17 |
| Br25 | +0.000 | +0.01 | +0.00 | +0.01 ± 0.04 | +0.24 | -0.02 |
| Br26 | -0.020 | +0.71 | +0.05 | +0.76 ± 0.61 | -4.51 | +0.16 |
| Br27 | -0.019 | +1.94 | +0.06 | +2.00 ± 0.55 | -6.39 | +1.45 |
| Br28 | +0.000 | -0.01 | +0.00 | -0.01 ± 0.01 | +0.24 | -0.01 |
| Br29 | +0.001 | +0.28 | +0.00 | +0.28 ± 0.07 | +0.17 | +0.34 |
| Br30 | -0.018 | +1.94 | +0.06 | +2.00 ± 0.46 | -6.66 | +1.54 |
| Br31 | -0.020 | +0.74 | +0.05 | +0.79 ± 0.59 | -4.57 | +0.20 |
| Br32 | +0.002 | +0.33 | +0.00 | +0.33 ± 0.14 | +0.27 | +0.47 |
| Ag1 | -0.001 | +2.66 | +0.04 | +2.71 ± 0.38 | +0.17 | +2.33 |
| Ag2 | -0.001 | +2.63 | +0.04 | +2.67 ± 0.37 | +0.17 | +2.30 |
| Ag3 | -0.001 | +2.83 | +0.04 | +2.87 ± 0.40 | +0.17 | +2.47 |
| Ag4 | -0.001 | +2.52 | +0.04 | +2.56 ± 0.32 | +0.18 | +2.24 |

### GaAgBr4, a competing phase

Within 0.02 Å its space group is P-42c, and its cell of 12 atoms has these vectors in Å, which fix x, y and z: a₁ = (5.8888, 0.0000, 0.0000); a₂ = (0.0000, 5.8888, 0.0000); a₃ = (0.0000, 0.0000, 11.0822). Each atom's number in VASP's tables for this cell (a supercell has its own), its site and its fractional coordinates are:

```
  1 Ga1   0.50000 0.00000 0.25000
  2 Ga1   0.00000 0.50000 0.75000
  3 Br1   0.71717 0.25041 0.13236
  4 Br1   0.28283 0.74959 0.13236
  5 Br1   0.25041 0.28283 0.86764
  6 Br1   0.71717 0.74959 0.36764
  7 Br1   0.74959 0.71717 0.86764
  8 Br1   0.28283 0.25041 0.36764
  9 Br1   0.25041 0.71717 0.63236
 10 Br1   0.74959 0.28283 0.63236
 11 Ag1   0.00000 0.00000 0.00000
 12 Ag1   0.00000 0.00000 0.50000
```

| Site | Atoms in the cell | Neighbours (within 1.2 times either atom's nearest, as they are or scaled by covalent radii, with no atom but hydrogen between; a cation among anions lists only those) |
| --- | --- | --- |
| Ga1 | 2 | 4 Br at 2.35 Å |
| Br1 | 8 | 1 Ga at 2.35 Å; 1 Ag at 2.66 Å |
| Ag1 | 2 | 4 Br at 2.66 Å |

The main run is in r²SCAN, on a 4×4×2 mesh of k-points. Its settings, its last cycles and its gradients are:

```
ENCUT = 600
LASPH = True
EDIFF = 2.4e-06
ISMEAR = 0
SIGMA = 0.03
METAGGA = R2SCAN
LEFG = True

       N       E                     dE             d eps       ncg     rms          rms(c)
DAV:  22    -0.177198824762E+03    0.10047E-04   -0.18695E-05  2208   0.736E-02    0.276E-02
DAV:  23    -0.177198818417E+03    0.63450E-05   -0.11801E-05  1664   0.437E-02    0.168E-02
DAV:  24    -0.177198819926E+03   -0.15086E-05   -0.13903E-05  1800   0.235E-02
   1 F= -.17719882E+03 E0= -.17719882E+03  d E =-.195271E-17

Electric field gradients (V/A^2)
---------------------------------------------------------------------
 ion       V_xx      V_yy      V_zz      V_xy      V_xz      V_yz
---------------------------------------------------------------------
   1       9.982   -16.594     6.612    -0.000     0.000    -0.000
   2     -16.594     9.982     6.612     0.000    -0.000    -0.000
   3     -27.971    60.796   -32.825   135.680  -237.148  -148.902
   4     -27.971    60.796   -32.825   135.680   237.148   148.902
   5      60.796   -27.971   -32.825  -135.680   148.902  -237.148
   6     -27.971    60.796   -32.825  -135.680   237.148  -148.902
   7      60.796   -27.971   -32.825  -135.680  -148.902   237.148
   8     -27.971    60.796   -32.825  -135.680  -237.148   148.902
   9      60.796   -27.971   -32.825   135.680  -148.902  -237.148
  10      60.796   -27.971   -32.825   135.680   148.902   237.148
  11       0.514     0.514    -1.029     0.000    -0.000    -0.000
  12       0.514     0.514    -1.029     0.000     0.000    -0.000
```

For an error bar it is repeated in LAK, on a 4×4×2 mesh of k-points. Its settings, its last cycles and its gradients are:

```
ENCUT = 600
LASPH = True
EDIFF = 2.4e-06
ISMEAR = 0
SIGMA = 0.03
METAGGA = LAK
LEFG = True

       N       E                     dE             d eps       ncg     rms          rms(c)
DAV:  22     0.215084764075E+03    0.74600E-05   -0.10063E-07  1104   0.227E-03    0.335E-03
DAV:  23     0.215084777372E+03    0.13297E-04   -0.13602E-07  1064   0.206E-03    0.127E-03
DAV:  24     0.215084779360E+03    0.19872E-05   -0.11599E-07  1056   0.235E-03
   1 F= 0.21508478E+03 E0= 0.21508478E+03  d E =-.245614E-26

Electric field gradients (V/A^2)
---------------------------------------------------------------------
 ion       V_xx      V_yy      V_zz      V_xy      V_xz      V_yz
---------------------------------------------------------------------
   1      10.275   -17.152     6.877     0.000     0.000    -0.000
   2     -17.152    10.275     6.877     0.000     0.000     0.000
   3     -25.695    54.932   -29.237   136.832  -220.102  -147.988
   4     -25.695    54.932   -29.237   136.832   220.102   147.988
   5      54.932   -25.695   -29.237  -136.832   147.988  -220.102
   6     -25.695    54.932   -29.237  -136.832   220.102  -147.988
   7      54.932   -25.695   -29.237  -136.832  -147.988   220.102
   8     -25.695    54.932   -29.237  -136.832  -220.102   147.988
   9      54.932   -25.695   -29.237   136.832  -147.988  -220.102
  10      54.932   -25.695   -29.237   136.832   147.988   220.102
  11      -0.192    -0.192     0.383     0.000    -0.000    -0.000
  12      -0.192    -0.192     0.383     0.000     0.000     0.000
```

At Br1, atom 3 of the table, the tensor's principal values are -79.84, -268.00 and 347.85 V/Å². As 1 V/Å² is 10²⁰ V/m², Vzz = 34.785×10²¹ V/m², and η = |-7.984 − (-26.800)|/34.785 = 0.54. Its coupling is C_Q = eQVzz/h = 0.02418 × (308.7) × (34.785) = 259.643 MHz.

| Site | Atoms | Vzz (10²¹ V/m²) | η |
| --- | --- | --- | --- |
| Ga1 | 2 | -1.659 ± 0.056 | 0.20 ± <0.01 |
| Br1 | 8 | +34.785 ± 1.120 | 0.54 ± 0.07 |
| Ag1 | 2 | -0.103 ± 0.141 | 0.00 ± <0.01 |

| Site | Nucleus | C_Q (MHz) | Lines with no applied or hyperfine field (MHz) |
| --- | --- | --- | --- |
| Ga1 | ⁶⁹Ga | -6.86 ± 0.23 | 3.45 |
| Br1 | ⁷⁹Br | +259.6 ± 8.4 | 136.0 |

### CrBr3, a competing phase

Within 0.02 Å its space group is R-3, and its cell of 8 atoms has these vectors in Å, which fix x, y and z: a₁ = (-6.3286, 0.0000, 0.0000); a₂ = (3.1643, -5.4808, 0.0000); a₃ = (3.1643, 1.8269, 6.1197). Each atom's number in VASP's tables for this cell (a supercell has its own), its site and its fractional coordinates are:

```
  1 Cr1   0.66712 0.83356 0.50067
  2 Cr1   0.33288 0.16644 0.49933
  3 Br1   0.80416 0.57718 0.73421
  4 Br1   0.50722 0.93005 0.73421
  5 Br1   0.15703 0.22698 0.73421
  6 Br1   0.49278 0.06995 0.26580
  7 Br1   0.84297 0.77302 0.26580
  8 Br1   0.19584 0.42282 0.26580
```

| Site | Atoms in the cell | Neighbours (within 1.2 times either atom's nearest, as they are or scaled by covalent radii, with no atom but hydrogen between; a cation among anions lists only those) |
| --- | --- | --- |
| Cr1 | 2 | 6 Br at 2.50 Å |
| Br1 | 6 | 2 Cr at 2.50 Å |

The main run is in r²SCAN+U, on a 5×5×4 mesh of k-points. Its settings, its last cycles and its gradients are:

```
ENCUT = 600
LASPH = True
EDIFF = 1.6e-06
ISMEAR = 0
SIGMA = 0.03
ISPIN = 2
LDAU = True
LDAUL = 2 -1
LDAUU = 2.3 0.0
METAGGA = R2SCAN
LEFG = True
LHYPERFINE = True
NGYROMAG = 1 1

       N       E                     dE             d eps       ncg     rms          rms(c)
DAV:  16    -0.119469590496E+03    0.43477E-04   -0.11342E-04 14764   0.231E-01    0.353E-02
DAV:  17    -0.119469593937E+03   -0.34414E-05   -0.30953E-05 11844   0.106E-01    0.491E-03
DAV:  18    -0.119469594379E+03   -0.44151E-06   -0.13128E-06  5408   0.362E-02
   1 F= -.11946959E+03 E0= -.11946959E+03  d E =-.529289E-50  mag=     6.0000

Electric field gradients (V/A^2)
---------------------------------------------------------------------
 ion       V_xx      V_yy      V_zz      V_xy      V_xz      V_yz
---------------------------------------------------------------------
   1      -0.858    -0.850     1.708     0.005    -0.005    -0.005
   2      -0.858    -0.850     1.708     0.005    -0.005    -0.005
   3    -163.078   174.248   -11.170    -0.561  -166.547    -1.235
   4      90.402   -79.232   -11.170  -145.786    82.204   144.852
   5      89.431   -78.261   -11.170   146.347    84.344  -143.616
   6      90.402   -79.232   -11.170  -145.786    82.204   144.852
   7      89.431   -78.261   -11.170   146.347    84.344  -143.616
   8    -163.078   174.248   -11.170    -0.561  -166.547    -1.235
```

For an error bar it is repeated in LAK+U, on a 5×5×4 mesh of k-points. Its settings, its last cycles and its gradients are:

```
ENCUT = 600
LASPH = True
EDIFF = 1.6e-06
ISMEAR = 0
SIGMA = 0.03
ISPIN = 2
LDAU = True
LDAUL = 2 -1
LDAUU = 2.3 0.0
METAGGA = LAK
LEFG = True
LHYPERFINE = True
NGYROMAG = 1 1

       N       E                     dE             d eps       ncg     rms          rms(c)
DAV:  20     0.937477189337E+02   -0.24869E-05   -0.14918E-06  5468   0.308E-02    0.131E-03
DAV:  21     0.937477160753E+02   -0.28584E-05   -0.77237E-07  5444   0.284E-02    0.746E-04
DAV:  22     0.937477161688E+02    0.93438E-07   -0.50649E-07  5444   0.232E-02
   1 F= 0.93747716E+02 E0= 0.93747716E+02  d E =-.354735E-60  mag=     6.0000

Electric field gradients (V/A^2)
---------------------------------------------------------------------
 ion       V_xx      V_yy      V_zz      V_xy      V_xz      V_yz
---------------------------------------------------------------------
   1      -0.847    -0.838     1.686     0.006    -0.005    -0.005
   2      -0.847    -0.838     1.686     0.006    -0.005    -0.005
   3    -156.068   167.879   -11.811    -0.712  -157.168    -0.913
   4      87.508   -75.698   -11.810  -139.917    77.793   136.568
   5      86.275   -74.465   -11.811   140.629    79.375  -135.654
   6      87.508   -75.698   -11.810  -139.917    77.793   136.568
   7      86.275   -74.465   -11.811   140.629    79.375  -135.654
   8    -156.068   167.879   -11.811    -0.712  -157.168    -0.913
```

In r²SCAN, every nucleus was given a gyromagnetic ratio of 1 MHz/T, so a coupling in MHz, times half of the cell's moment of 6.000 μB, is a field in tesla.

```
Fermi contact (isotropic) hyperfine coupling parameter (MHz)
 -------------------------------------------------------------
  ion      A_pw      A_1PS     A_1AE     A_1c      A_tot
 -------------------------------------------------------------
   1      12.091    12.087    15.114   -18.868    15.118
   2      12.091    12.087    15.114   -18.868    15.118
   3       0.044     0.047     0.848     0.040     0.845
   4       0.044     0.047     0.848     0.040     0.845
   5       0.044     0.047     0.848     0.040     0.845
   6       0.044     0.047     0.848     0.040     0.845
   7       0.044     0.047     0.848     0.040     0.845
   8       0.044     0.047     0.848     0.040     0.845

Dipolar hyperfine coupling parameters (MHz)
 ---------------------------------------------------------------------
  ion      A_xx      A_yy      A_zz      A_xy      A_xz      A_yz
 ---------------------------------------------------------------------
   1       0.054     0.054    -0.107    -0.000     0.000     0.000
   2       0.054     0.054    -0.107    -0.000     0.000     0.000
   3       1.436    -1.402    -0.034    -0.008     1.370     0.023
   4      -0.686     0.719    -0.034     1.233    -0.665    -1.198
   5      -0.699     0.733    -0.034    -1.225    -0.705     1.175
   6      -0.686     0.719    -0.034     1.233    -0.665    -1.198
   7      -0.699     0.733    -0.034    -1.225    -0.705     1.175
   8       1.436    -1.402    -0.034    -0.008     1.370     0.023
```

In LAK, every nucleus was given a gyromagnetic ratio of 1 MHz/T, so a coupling in MHz, times half of the cell's moment of 6.000 μB, is a field in tesla.

```
Fermi contact (isotropic) hyperfine coupling parameter (MHz)
 -------------------------------------------------------------
  ion      A_pw      A_1PS     A_1AE     A_1c      A_tot
 -------------------------------------------------------------
   1      12.121    12.121    16.285   -18.873    16.286
   2      12.121    12.121    16.285   -18.873    16.286
   3       0.038     0.036     0.465     0.028     0.468
   4       0.038     0.036     0.465     0.028     0.468
   5       0.038     0.036     0.465     0.028     0.468
   6       0.038     0.036     0.465     0.028     0.468
   7       0.038     0.036     0.465     0.028     0.468
   8       0.038     0.036     0.465     0.028     0.468

Dipolar hyperfine coupling parameters (MHz)
 ---------------------------------------------------------------------
  ion      A_xx      A_yy      A_zz      A_xy      A_xz      A_yz
 ---------------------------------------------------------------------
   1       0.053     0.053    -0.107    -0.000     0.000     0.000
   2       0.053     0.053    -0.107    -0.000     0.000     0.000
   3       1.268    -1.246    -0.022    -0.006     1.187     0.020
   4      -0.612     0.634    -0.022     1.092    -0.577    -1.038
   5      -0.623     0.645    -0.022    -1.086    -0.611     1.018
   6      -0.612     0.634    -0.022     1.092    -0.577    -1.038
   7      -0.623     0.645    -0.022    -1.086    -0.611     1.018
   8       1.268    -1.246    -0.022    -0.006     1.187     0.020
```

At Br1, atom 3 of the table, the tensor's principal values are 95.92, 174.26 and -270.18 V/Å². As 1 V/Å² is 10²⁰ V/m², Vzz = -27.018×10²¹ V/m², and η = |9.592 − (17.426)|/27.018 = 0.29. Its coupling is C_Q = eQVzz/h = 0.02418 × (308.7) × (-27.018) = -201.668 MHz.

| Site | Atoms | Vzz (10²¹ V/m²) | η |
| --- | --- | --- | --- |
| Cr1 | 2 | +0.171 ± 0.002 | 0.01 ± <0.01 |
| Br1 | 6 | -27.018 ± 1.331 | 0.29 ± 0.02 |

| Site | Nucleus | C_Q (MHz) | Lines with no applied or hyperfine field (MHz) |
| --- | --- | --- | --- |
| Cr1 | ⁵³Cr | -0.619 ± 0.008 | 0.310 |
| Br1 | ⁷⁹Br | -201.7 ± 9.9 | 102.2 |

A contact field is the valence coupling A_tot and the core's A_1c together. The table's values are r²SCAN's, but for its last column. At Cr1 the field is (15.118 + (-18.868)) × 3.000 = -11.25 T. A negative field opposes the cell's net magnetic moment. Moments are those inside a sphere round each atom.

| Site | Moment (μB) | Valence part (T) | Core part (T) | Contact field (T) | Largest dipolar part (T) | Contact field in LAK (T) |
| --- | --- | --- | --- | --- | --- | --- |
| Cr1 | +2.916 | +45.35 | -56.60 | -11.25 ± 3.49 | -0.32 | -7.76 |
| Br1 | -0.047 | +2.53 | +0.12 | +2.65 ± 1.17 | +6.77 | +1.49 |

### AlAgBr4, a competing phase

Within 0.02 Å its space group is P-42c, and its cell of 12 atoms has these vectors in Å, which fix x, y and z: a₁ = (5.8832, 0.0000, 0.0000); a₂ = (0.0000, 5.8832, 0.0000); a₃ = (0.0000, 0.0000, 11.0637). Each atom's number in VASP's tables for this cell (a supercell has its own), its site and its fractional coordinates are:

```
  1 Al1   0.00000 0.50000 0.75000
  2 Al1   0.50000 0.00000 0.25000
  3 Br1   0.21520 0.74718 0.86584
  4 Br1   0.78480 0.25282 0.86584
  5 Br1   0.21520 0.25282 0.63416
  6 Br1   0.78480 0.74718 0.63416
  7 Br1   0.74718 0.78480 0.13416
  8 Br1   0.25282 0.21520 0.13416
  9 Br1   0.25282 0.78480 0.36584
 10 Br1   0.74718 0.21520 0.36584
 11 Ag1   0.50000 0.50000 0.00000
 12 Ag1   0.50000 0.50000 0.50000
```

| Site | Atoms in the cell | Neighbours (within 1.2 times either atom's nearest, as they are or scaled by covalent radii, with no atom but hydrogen between; a cation among anions lists only those) |
| --- | --- | --- |
| Al1 | 2 | 4 Br at 2.32 Å |
| Br1 | 8 | 1 Al at 2.32 Å; 1 Ag at 2.67 Å |
| Ag1 | 2 | 4 Br at 2.67 Å |

The main run is in r²SCAN, on a 4×4×2 mesh of k-points. Its settings, its last cycles and its gradients are:

```
ENCUT = 600
LASPH = True
EDIFF = 2.4e-06
ISMEAR = 0
SIGMA = 0.03
METAGGA = R2SCAN
LEFG = True

       N       E                     dE             d eps       ncg     rms          rms(c)
DAV:   8    -0.170442464120E+03    0.46964E-05   -0.33098E-05  2032   0.138E-01    0.971E-03
DAV:   9    -0.170442469459E+03   -0.53389E-05   -0.16006E-05  1696   0.391E-02    0.465E-03
DAV:  10    -0.170442468961E+03    0.49812E-06   -0.42174E-06  1176   0.246E-02
   1 F= -.17044247E+03 E0= -.17044247E+03  d E =-.296570E-15

Electric field gradients (V/A^2)
---------------------------------------------------------------------
 ion       V_xx      V_yy      V_zz      V_xy      V_xz      V_yz
---------------------------------------------------------------------
   1       3.805    -6.859     3.054     0.000     0.000     0.000
   2      -6.859     3.805     3.054    -0.000    -0.000    -0.000
   3     -15.491    41.231   -25.741    84.721   190.744    93.571
   4     -15.491    41.231   -25.741    84.721  -190.744   -93.571
   5     -15.491    41.231   -25.741   -84.721  -190.744    93.571
   6     -15.491    41.231   -25.741   -84.721   190.744   -93.571
   7      41.231   -15.491   -25.741   -84.721   -93.571   190.744
   8      41.231   -15.491   -25.741   -84.721    93.571  -190.744
   9      41.231   -15.491   -25.741    84.721   -93.571  -190.744
  10      41.231   -15.491   -25.741    84.721    93.571   190.744
  11       1.262     1.262    -2.524     0.000    -0.000     0.000
  12       1.262     1.262    -2.524    -0.000    -0.000     0.000
```

For an error bar it is repeated in LAK, on a 4×4×2 mesh of k-points. Its settings, its last cycles and its gradients are:

```
ENCUT = 600
LASPH = True
EDIFF = 2.4e-06
ISMEAR = 0
SIGMA = 0.03
METAGGA = LAK
LEFG = True

       N       E                     dE             d eps       ncg     rms          rms(c)
DAV:  10     0.180057250156E+03   -0.36925E-05   -0.94381E-05  1896   0.606E-02    0.335E-02
DAV:  11     0.180057256676E+03    0.65200E-05   -0.31838E-05  2200   0.945E-02    0.851E-03
DAV:  12     0.180057255654E+03   -0.10226E-05   -0.77487E-06  1312   0.202E-02
   1 F= 0.18005726E+03 E0= 0.18005726E+03  d E =-.718902E-78

Electric field gradients (V/A^2)
---------------------------------------------------------------------
 ion       V_xx      V_yy      V_zz      V_xy      V_xz      V_yz
---------------------------------------------------------------------
   1       3.824    -6.928     3.104     0.000    -0.000     0.000
   2      -6.928     3.824     3.104    -0.000     0.000    -0.000
   3     -15.046    38.355   -23.308    92.892   179.785    99.888
   4     -15.046    38.355   -23.308    92.892  -179.785   -99.888
   5     -15.046    38.355   -23.308   -92.892  -179.785    99.888
   6     -15.046    38.355   -23.308   -92.892   179.785   -99.888
   7      38.355   -15.046   -23.308   -92.892   -99.888   179.785
   8      38.355   -15.046   -23.308   -92.892    99.888  -179.785
   9      38.355   -15.046   -23.308    92.892   -99.888  -179.785
  10      38.355   -15.046   -23.308    92.892    99.888   179.785
  11       0.779     0.779    -1.559    -0.000    -0.000    -0.000
  12       0.779     0.779    -1.559    -0.000    -0.000    -0.000
```

At Br1, atom 3 of the table, the tensor's principal values are -35.54, -211.73 and 247.27 V/Å². As 1 V/Å² is 10²⁰ V/m², Vzz = 24.727×10²¹ V/m², and η = |-3.554 − (-21.173)|/24.727 = 0.71. Its coupling is C_Q = eQVzz/h = 0.02418 × (308.7) × (24.727) = 184.572 MHz.

| Site | Atoms | Vzz (10²¹ V/m²) | η |
| --- | --- | --- | --- |
| Al1 | 2 | -0.686 ± 0.007 | 0.11 ± 0.01 |
| Br1 | 8 | +24.727 ± 0.160 | 0.71 ± 0.11 |
| Ag1 | 2 | -0.252 ± 0.097 | 0.00 ± <0.01 |

| Site | Nucleus | C_Q (MHz) | Lines with no applied or hyperfine field (MHz) |
| --- | --- | --- | --- |
| Al1 | ²⁷Al | -2.43 ± 0.02 | 0.37, 0.73 |
| Br1 | ⁷⁹Br | +184.6 ± 1.2 | 99.8 |

### Al2O3, a competing phase

Within 0.02 Å its space group is R-3c, and its cell of 10 atoms has these vectors in Å, which fix x, y and z: a₁ = (-4.7497, 0.0000, 0.0000); a₂ = (2.3749, -4.1134, 0.0000); a₃ = (2.3749, 1.3711, 4.3212). Each atom's number in VASP's tables for this cell (a supercell has its own), its site and its fractional coordinates are:

```
  1 O1    0.80634 0.25000 0.75000
  2 O1    0.80634 0.05634 0.25000
  3 O1    0.19366 0.94366 0.75000
  4 O1    0.50000 0.55634 0.75000
  5 O1    0.50000 0.44366 0.25000
  6 O1    0.19366 0.75000 0.25000
  7 Al1   0.29629 0.14814 0.44443
  8 Al1   0.70371 0.35186 0.05557
  9 Al1   0.29629 0.64814 0.94443
 10 Al1   0.70371 0.85186 0.55557
```

| Site | Atoms in the cell | Neighbours (within 1.2 times either atom's nearest, as they are or scaled by covalent radii, with no atom but hydrogen between; a cation among anions lists only those) |
| --- | --- | --- |
| O1 | 6 | 4 Al at 1.85–1.96 Å |
| Al1 | 4 | 6 O at 1.85–1.96 Å |

The main run is in r²SCAN, on a 7×6×5 mesh of k-points. Its settings, its last cycles and its gradients are:

```
ENCUT = 600
LASPH = True
EDIFF = 2e-06
ISMEAR = 0
SIGMA = 0.03
METAGGA = R2SCAN
LEFG = True

       N       E                     dE             d eps       ncg     rms          rms(c)
DAV:   6    -0.963275676274E+02   -0.52777E-06   -0.90865E-05 10712   0.962E-02    0.152E-02
DAV:   7    -0.963275831022E+02   -0.15475E-04   -0.20566E-06  6360   0.237E-02    0.560E-03
DAV:   8    -0.963275826613E+02    0.44082E-06   -0.26318E-06  6352   0.147E-02
   1 F= -.96327583E+02 E0= -.96327583E+02  d E =-.140546E-15

Electric field gradients (V/A^2)
---------------------------------------------------------------------
 ion       V_xx      V_yy      V_zz      V_xy      V_xz      V_yz
---------------------------------------------------------------------
   1       9.663    -6.149    -3.514    -0.016    -0.001   -33.740
   2      -2.170     5.689    -3.519     6.822   -29.230    16.865
   3      -2.170     5.689    -3.519     6.821   -29.230    16.865
   4      -2.165     5.689    -3.524    -6.843    29.228    16.878
   5      -2.166     5.689    -3.524    -6.844    29.229    16.878
   6       9.663    -6.149    -3.514    -0.016    -0.001   -33.740
   7      -3.014    -3.015     6.029     0.001     0.000    -0.000
   8      -3.014    -3.013     6.028    -0.001    -0.000    -0.000
   9      -3.014    -3.013     6.028    -0.001     0.000    -0.000
  10      -3.014    -3.015     6.029     0.001     0.000    -0.000
```

For an error bar it is repeated in LAK, on a 7×6×5 mesh of k-points. Its settings, its last cycles and its gradients are:

```
ENCUT = 600
LASPH = True
EDIFF = 2e-06
ISMEAR = 0
SIGMA = 0.03
METAGGA = LAK
LEFG = True

       N       E                     dE             d eps       ncg     rms          rms(c)
DAV:   6    -0.727217511985E+02    0.20222E-04   -0.78170E-04 11448   0.293E-01    0.645E-02
DAV:   7    -0.727217749733E+02   -0.23775E-04   -0.55869E-05 11448   0.935E-02    0.666E-03
DAV:   8    -0.727217759904E+02   -0.10171E-05   -0.19440E-06  6352   0.193E-02
   1 F= -.72721776E+02 E0= -.72721776E+02  d E =-.459772E-12

Electric field gradients (V/A^2)
---------------------------------------------------------------------
 ion       V_xx      V_yy      V_zz      V_xy      V_xz      V_yz
---------------------------------------------------------------------
   1       9.611    -6.007    -3.603    -0.013    -0.002   -33.574
   2      -2.080     5.686    -3.606     6.740   -29.083    16.783
   3      -2.080     5.687    -3.607     6.740   -29.083    16.783
   4      -2.077     5.688    -3.611    -6.759    29.082    16.793
   5      -2.077     5.688    -3.611    -6.759    29.082    16.793
   6       9.610    -6.008    -3.603    -0.013    -0.002   -33.574
   7      -2.892    -2.892     5.784     0.001     0.000    -0.000
   8      -2.892    -2.891     5.783    -0.001    -0.000    -0.000
   9      -2.892    -2.891     5.783    -0.001     0.000    -0.000
  10      -2.892    -2.892     5.784     0.001     0.000    -0.000
```

At Al1, atom 7 of the table, the tensor's principal values are -3.01, -3.02 and 6.03 V/Å². As 1 V/Å² is 10²⁰ V/m², Vzz = 0.603×10²¹ V/m², and η = |-0.301 − (-0.302)|/0.603 = 0.00. Its coupling is C_Q = eQVzz/h = 0.02418 × (146.6) × (0.603) = 2.137 MHz.

| Site | Atoms | Vzz (10²¹ V/m²) | η |
| --- | --- | --- | --- |
| O1 | 6 | -3.860 ± 0.020 | 0.50 ± <0.01 |
| Al1 | 4 | +0.603 ± 0.024 | 0.00 ± <0.01 |

| Site | Nucleus | C_Q (MHz) | Lines with no applied or hyperfine field (MHz) |
| --- | --- | --- | --- |
| O1 | ¹⁷O | +2.39 ± 0.01 | 0.44, 0.69 |
| Al1 | ²⁷Al | +2.14 ± 0.09 | 0.32, 0.64 |

### GaBr3, a competing phase

Within 0.02 Å its space group is P21/c, and its cell of 16 atoms has these vectors in Å, which fix x, y and z: a₁ = (0.0000, -5.5458, 0.0000); a₂ = (-8.8072, 0.0000, -0.0028); a₃ = (3.3400, 0.0000, -10.3965). Each atom's number in VASP's tables for this cell (a supercell has its own), its site and its fractional coordinates are:

```
  1 Ga1   0.00093 0.20177 0.05010
  2 Ga1   0.50093 0.79823 0.44991
  3 Ga1   0.99907 0.79823 0.94991
  4 Ga1   0.49907 0.20177 0.55010
  5 Br1   0.74913 0.33161 0.21196
  6 Br1   0.24913 0.66839 0.28804
  7 Br1   0.25087 0.66839 0.78804
  8 Br1   0.75087 0.33161 0.71196
  9 Br2   0.25481 0.33040 0.95212
 10 Br2   0.75481 0.66960 0.54788
 11 Br2   0.74519 0.66960 0.04788
 12 Br2   0.24519 0.33040 0.45212
 13 Br3   0.77373 0.00081 0.88300
 14 Br3   0.27373 0.99919 0.61701
 15 Br3   0.22627 0.99919 0.11701
 16 Br3   0.72627 0.00081 0.38300
```

| Site | Atoms in the cell | Neighbours (within 1.2 times either atom's nearest, as they are or scaled by covalent radii, with no atom but hydrogen between; a cation among anions lists only those) |
| --- | --- | --- |
| Ga1 | 4 | 4 Br at 2.27–2.46 Å |
| Br1 | 4 | 1 Ga at 2.27 Å |
| Br2 | 4 | 1 Ga at 2.27 Å |
| Br3 | 4 | 2 Ga at 2.46 Å |

The main run is in r²SCAN, on a 4×3×3 mesh of k-points. Its settings, its last cycles and its gradients are:

```
ENCUT = 600
LASPH = True
EDIFF = 3.2e-06
ISMEAR = 0
SIGMA = 0.03
METAGGA = R2SCAN
LEFG = True

       N       E                     dE             d eps       ncg     rms          rms(c)
DAV:  13    -0.219875636365E+03   -0.15049E-04   -0.68342E-07  1840   0.107E-02    0.345E-03
DAV:  14    -0.219875632311E+03    0.40539E-05   -0.51344E-07  1776   0.349E-03    0.632E-04
DAV:  15    -0.219875632280E+03    0.31068E-07   -0.24004E-07  1800   0.364E-03
   1 F= -.21987563E+03 E0= -.21987563E+03  d E =-.714737E-22

Electric field gradients (V/A^2)
---------------------------------------------------------------------
 ion       V_xx      V_yy      V_zz      V_xy      V_xz      V_yz
---------------------------------------------------------------------
   1      12.507    -5.656    -6.850   -26.782     6.356    83.568
   2      12.507    -5.656    -6.850    26.782     6.356   -83.568
   3      12.507    -5.656    -6.850   -26.782     6.356    83.568
   4      12.507    -5.656    -6.850    26.782     6.356   -83.568
   5    -189.338    32.850   156.488  -114.692   138.080  -319.390
   6    -189.338    32.850   156.488   114.692   138.080   319.390
   7    -189.338    32.850   156.488  -114.692   138.080  -319.390
   8    -189.338    32.850   156.488   114.692   138.080   319.390
   9      52.753    36.649   -89.402   281.179  -206.855  -193.073
  10      52.753    36.649   -89.402  -281.179  -206.855   193.073
  11      52.753    36.649   -89.402   281.179  -206.855  -193.073
  12      52.753    36.649   -89.402  -281.179  -206.855   193.073
  13     177.918  -110.778   -67.140   -71.447    88.541   223.708
  14     177.918  -110.778   -67.140    71.447    88.541  -223.708
  15     177.918  -110.778   -67.140   -71.447    88.541   223.708
  16     177.918  -110.778   -67.140    71.447    88.541  -223.708
```

For an error bar it is repeated in LAK, on a 4×3×3 mesh of k-points. Its settings, its last cycles and its gradients are:

```
ENCUT = 600
LASPH = True
EDIFF = 3.2e-06
ISMEAR = 0
SIGMA = 0.03
METAGGA = LAK
LEFG = True

       N       E                     dE             d eps       ncg     rms          rms(c)
DAV:  17     0.248702161003E+03    0.61535E-03   -0.42553E-04  3704   0.155E-01    0.102E-01
DAV:  18     0.248702155970E+03   -0.50333E-05   -0.12052E-04  4408   0.626E-02    0.508E-02
DAV:  19     0.248702158769E+03    0.27996E-05   -0.13530E-05  2840   0.155E-02
   1 F= 0.24870216E+03 E0= 0.24870216E+03  d E =-.301211E-12

Electric field gradients (V/A^2)
---------------------------------------------------------------------
 ion       V_xx      V_yy      V_zz      V_xy      V_xz      V_yz
---------------------------------------------------------------------
   1      13.192    -6.018    -7.175   -27.756     6.720    86.491
   2      13.192    -6.018    -7.175    27.756     6.720   -86.491
   3      13.192    -6.018    -7.175   -27.756     6.720    86.491
   4      13.192    -6.018    -7.175    27.756     6.720   -86.491
   5    -181.287    31.670   149.616  -108.426   131.488  -306.119
   6    -181.287    31.670   149.616   108.426   131.488   306.119
   7    -181.287    31.670   149.616  -108.426   131.488  -306.119
   8    -181.287    31.670   149.616   108.426   131.488   306.119
   9      49.731    35.305   -85.035   268.495  -197.625  -185.687
  10      49.731    35.305   -85.035  -268.495  -197.625   185.687
  11      49.731    35.305   -85.035   268.495  -197.625  -185.687
  12      49.731    35.305   -85.035  -268.495  -197.625   185.687
  13     171.813  -106.890   -64.922   -68.480    85.557   214.601
  14     171.813  -106.890   -64.922    68.480    85.557  -214.601
  15     171.813  -106.890   -64.922   -68.480    85.557   214.601
  16     171.813  -106.890   -64.922    68.480    85.557  -214.601
```

At Br2, atom 9 of the table, the tensor's principal values are -229.18, -240.08 and 469.27 V/Å². As 1 V/Å² is 10²⁰ V/m², Vzz = 46.927×10²¹ V/m², and η = |-22.918 − (-24.008)|/46.927 = 0.02. Its coupling is C_Q = eQVzz/h = 0.02418 × (308.7) × (46.927) = 350.275 MHz.

| Site | Atoms | Vzz (10²¹ V/m²) | η |
| --- | --- | --- | --- |
| Ga1 | 4 | -9.497 ± 0.348 | 0.70 ± 0.01 |
| Br1 | 4 | +46.893 ± 2.042 | 0.02 ± <0.01 |
| Br2 | 4 | +46.927 ± 2.045 | 0.02 ± <0.01 |
| Br3 | 4 | -33.824 ± 1.312 | 0.22 ± 0.01 |

| Site | Nucleus | C_Q (MHz) | Lines with no applied or hyperfine field (MHz) |
| --- | --- | --- | --- |
| Ga1 | ⁶⁹Ga | -39.3 ± 1.4 | 21.2 |
| Br1 | ⁷⁹Br | +350.0 ± 15.2 | 175.0 |
| Br2 | ⁷⁹Br | +350.3 ± 15.3 | 175.2 |
| Br3 | ⁷⁹Br | -252.5 ± 9.8 | 127.3 |

### Pictures

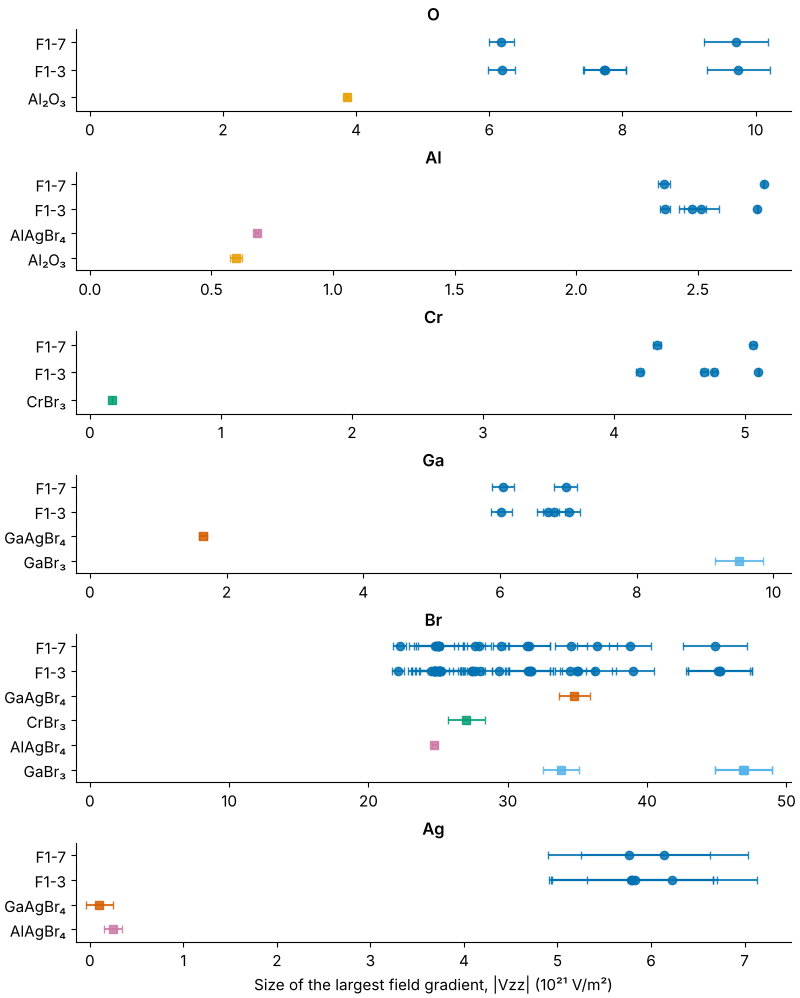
The size of the largest principal field gradient, |Vzz|, at each site of AlCrGaAgBr8O (F1), as circles, and of its competing phases, as squares, in VASP's r²SCAN+U. A bar is the change to LAK. Each element has its own scale.

### Wall times

Each is the whole time from the start to the converged result. Like runs can differ several times over from one machine to another.

```
VASP, r²SCAN+U, field gradients and hyperfine couplings with parallel spins, AlCrGaAgBr8O (F1-7), 52 atoms, 600 eV, 3×2×2 k-points: 33.8 min on 60 virtual CPU cores (AMD EPYC)
VASP, LAK+U, field gradients and hyperfine couplings with parallel spins, AlCrGaAgBr8O (F1-7), 52 atoms, 600 eV, 3×2×2 k-points: 30.3 min on 60 virtual CPU cores (AMD EPYC)
VASP, r²SCAN+U, field gradients and hyperfine couplings with parallel spins, AlCrGaAgBr8O (F1-3), 52 atoms, 600 eV, 3×2×2 k-points: 57.5 min on 60 virtual CPU cores (Intel(R) Xeon(R) Processor)
VASP, LAK+U, field gradients and hyperfine couplings with parallel spins, AlCrGaAgBr8O (F1-3), 52 atoms, 600 eV, 3×2×2 k-points: 29.5 min on 60 virtual CPU cores (AMD EPYC)
VASP, r²SCAN, field gradients, GaAgBr4, 12 atoms, 600 eV, 4×4×2 k-points: 3.0 min on 16 virtual CPU cores (AMD EPYC)
VASP, LAK, field gradients, GaAgBr4, 12 atoms, 600 eV, 4×4×2 k-points: 2.1 min on 16 virtual CPU cores (AMD EPYC)
VASP, r²SCAN+U, field gradients and hyperfine couplings with parallel spins, CrBr3, 8 atoms, 600 eV, 5×5×4 k-points: 3.9 min on 16 virtual CPU cores (AMD EPYC)
VASP, LAK+U, field gradients and hyperfine couplings with parallel spins, CrBr3, 8 atoms, 600 eV, 5×5×4 k-points: 3.3 min on 16 virtual CPU cores (AMD EPYC)
VASP, r²SCAN, field gradients, AlAgBr4, 12 atoms, 600 eV, 4×4×2 k-points: 1.8 min on 16 virtual CPU cores (AMD EPYC)
VASP, LAK, field gradients, AlAgBr4, 12 atoms, 600 eV, 4×4×2 k-points: 1.4 min on 16 virtual CPU cores (AMD EPYC)
VASP, r²SCAN, field gradients, Al2O3, 10 atoms, 600 eV, 7×6×5 k-points: 1.2 min on 16 virtual CPU cores (AMD EPYC)
VASP, LAK, field gradients, Al2O3, 10 atoms, 600 eV, 7×6×5 k-points: 1.3 min on 16 virtual CPU cores (AMD EPYC)
VASP, r²SCAN, field gradients, GaBr3, 16 atoms, 600 eV, 4×3×3 k-points: 4.3 min on 16 virtual CPU cores (Intel(R) Xeon(R) Processor @ 2.80GHz)
VASP, LAK, field gradients, GaBr3, 16 atoms, 600 eV, 4×3×3 k-points: 5.3 min on 16 virtual CPU cores (AMD EPYC)
```

Further known sources of error: the PAW files or their frozen cores.

## Valence photoemission of AlCrGaAgBr8O, polymorph F1

An X-ray ejects a valence electron from close to a nucleus, where its orbital is much as in the free atom. So the spectrum is the density of filled states, with each element's s, p, d and f parts weighted by that atomic shell's cross-section: I(E) = Σ (σ/s) × D(E), with s the share that is explained below. The weights fall at different rates as the photons harden, so two photon energies tell the orbitals apart.

The states are from r²SCAN+U, at a cutoff of 500 eV, on the structure that r²SCAN+rVV10 relaxed, and are repeated in LAK, a meta-GGA of another design, for an error bar. Their energies are Kohn–Sham levels, which put localised bands at too small a binding energy. Spin–orbit splitting, satellites, lifetimes and the angle of emission are left out. Spectra are broadened to 0.6 eV at half height.

A cross-section is for a whole electron, while D(E) counts only the part of each state that lies inside the atoms' spheres. So each cross-section is divided by the share of the free atom's orbital that lies inside the same sphere. That is rough where the share is small, as for a cation's empty outer shells.

Nothing bound by more than 34 eV is shown.

Orderings of polymorph F1: F1-7, P-1, 52 atoms, standing for orderings with 50% of the polymorph's weight at 300 K; F1-3, P1, 52 atoms, standing for orderings with 33% of the polymorph's weight at 300 K.

Spins in F1-7 are parallel (ferromagnetic), as relaxed, which need not be the lowest order; in F1-3 are parallel (ferromagnetic), as relaxed, which need not be the lowest order; in CrBr3 are parallel (ferromagnetic), as relaxed, which need not be the lowest order. U − J is 2.3 eV on Cr (set by HSE06's moment), in r²SCAN and LAK alike. The orbitals' filling isn't controlled, so a shell that can be filled in several ways need not be in the lowest, or in the same one in every run.

For reference, GaAgBr4, CrBr3, AlAgBr4, Al2O3 and GaBr3 are relaxed in the same way and put through the same calculation. They made up the lowest mixture of competing phases at 0 K in the learned potential of the structure search. DFT may favour another mixture, so a sample that split could hold other phases, with other spectra.

The cross-sections are calculated for free atoms in their ground configurations, in the Hartree–Fock–Slater model, without relativity. For each electron of a shell l they are σ = (4π²αω/3)[l R(l − 1)² + (l + 1) R(l + 1)²]/(2l + 1), with R the radial dipole integral to the continuum. Each orbital is given the cross-section of the element's outermost shell of that kind. Where the filled s or p shell beneath is in the valence too, states within 6 eV of that deep band's peak are given the deep shell's cross-section instead. A d or f part with no such shell in the valence is mostly the neighbours' tails, and gets no weight.

| Shell | Level in the free atom (eV) | Barns per electron at 1.5 keV | Barns per electron at 6 keV | Radius set for the sphere (Å) | Share inside it |
| --- | --- | --- | --- | --- | --- |
| O 2s | -29.2 | 934 | 18.3 | 0.85 | 0.85 |
| O 2p | -14.2 | 63.5 | 0.31 | 0.85 | 0.778 |
| Al 3s | -10.1 | 357 | 10.2 | 1.21 | 0.498 |
| Al 3p | -4.9 | 43.9 | 0.338 | 1.21 | 0.254 |
| Cr 4s | -5.9 | 211 | 9.93 | 1.39 | 0.279 |
| Cr 4p | -3.2 | 46.3 | 0.737 | 1.39 | 0.0743 |
| Cr 3d | -6.5 | 173 | 0.605 | 1.39 | 0.927 |
| Ga 4s | -11.4 | 585 | 32.7 | 1.22 | 0.576 |
| Ga 4p | -4.9 | 236 | 5.33 | 1.22 | 0.267 |
| Ga 3d | -27.8 | 1440 | 7.24 | 1.22 | 0.994 |
| Br 4s | -23.4 | 1240 | 75.1 | 1.2 | 0.854 |
| Br 4p | -11.2 | 868 | 23.5 | 1.2 | 0.684 |
| Ag 5s | -6.4 | 271 | 18.3 | 1.45 | 0.375 |
| Ag 5p | -3.3 | 85 | 3.48 | 1.45 | 0.101 |
| Ag 4d | -12.7 | 2100 | 24.3 | 1.45 | 0.969 |

### AlCrGaAgBr8O, polymorph F1, ordering F1-7

In r²SCAN+U, on a 3×2×2 mesh, the highest filled level is at -0.0635 eV. The settings and the last cycles are below, and then, as a sample of VASP's projections, those of the highest filled band of spin up at the first k-point. The atoms are 4 O, 4 Al, 4 Cr, 4 Ga, 32 Br, 4 Ag, in that order.

```
ENCUT = 500
ISMEAR = 0
SIGMA = 0.03
ISPIN = 2
LDAU = True
LDAUL = -1 -1 2 -1 -1 -1
LDAUU = 0.0 0.0 2.3 0.0 0.0 0.0
METAGGA = R2SCAN
LORBIT = 1
RWIGS = 0.85 1.21 1.39 1.22 1.2 1.45

       N       E                     dE             d eps       ncg     rms          rms(c)
DAV:  25    -0.722162461103E+03    0.25639E-03   -0.71146E-04 12936   0.129E-01    0.208E-01
DAV:  26    -0.722162455314E+03    0.57893E-05   -0.10805E-04  8056   0.881E-02
   1 F= -.72216246E+03 E0= -.72216246E+03  d E =-.329756E-20  mag=    11.9999

band   228 # energy   -0.06350817 # occ.  1.00000000
ion      s     py     pz     px    dxy    dyz    dz2    dxz  x2-y2  fy3x2   fxyz   fyz2    fz3   fxz2   fzx2    fx3    tot
    1  0.000  0.000  0.000  0.001  0.000  0.000  0.000  0.000  0.000  0.000  0.000  0.000  0.000  0.000  0.000  0.000  0.001
    2  0.000  0.000  0.000  0.001  0.000  0.000  0.000  0.000  0.000  0.000  0.000  0.000  0.000  0.000  0.000  0.000  0.001
    3  0.000  0.000  0.000  0.001  0.000  0.000  0.000  0.000  0.000  0.000  0.000  0.000  0.000  0.000  0.000  0.000  0.001
    4  0.000  0.000  0.000  0.001  0.000  0.000  0.000  0.000  0.000  0.000  0.000  0.000  0.000  0.000  0.000  0.000  0.001
    5  0.000  0.000  0.000  0.000  0.000  0.000  0.000  0.000  0.000  0.000  0.000  0.000  0.000  0.000  0.000  0.000  0.000
    6  0.000  0.000  0.000  0.000  0.000  0.000  0.000  0.000  0.000  0.000  0.000  0.000  0.000  0.000  0.000  0.000  0.000
    7  0.000  0.000  0.000  0.000  0.000  0.000  0.000  0.000  0.000  0.000  0.000  0.000  0.000  0.000  0.000  0.000  0.001
    8  0.000  0.000  0.000  0.000  0.000  0.000  0.000  0.000  0.000  0.000  0.000  0.000  0.000  0.000  0.000  0.000  0.001
    9  0.000  0.000  0.000  0.000  0.001  0.001  0.000  0.002  0.002  0.000  0.000  0.000  0.000  0.000  0.000  0.000  0.007
   10  0.000  0.000  0.000  0.000  0.001  0.001  0.000  0.002  0.002  0.000  0.000  0.000  0.000  0.000  0.000  0.000  0.007
   11  0.000  0.000  0.000  0.000  0.001  0.001  0.000  0.002  0.001  0.000  0.000  0.000  0.000  0.000  0.000  0.000  0.006
   12  0.000  0.000  0.000  0.000  0.001  0.001  0.000  0.002  0.001  0.000  0.000  0.000  0.000  0.000  0.000  0.000  0.006
   13  0.000  0.000  0.000  0.000  0.000  0.000  0.000  0.000  0.000  0.000  0.000  0.000  0.000  0.000  0.000  0.000  0.001
   14  0.000  0.000  0.000  0.000  0.000  0.000  0.000  0.000  0.000  0.000  0.000  0.000  0.000  0.000  0.000  0.000  0.001
   15  0.000  0.000  0.000  0.000  0.000  0.000  0.000  0.000  0.000  0.000  0.000  0.000  0.000  0.000  0.000  0.000  0.000
   16  0.000  0.000  0.000  0.000  0.000  0.000  0.000  0.000  0.000  0.000  0.000  0.000  0.000  0.000  0.000  0.000  0.000
   17  0.000  0.001  0.000  0.000  0.000  0.000  0.000  0.000  0.000  0.000  0.000  0.000  0.000  0.000  0.000  0.000  0.001
   18  0.000  0.002  0.008  0.000  0.000  0.000  0.000  0.000  0.000  0.000  0.000  0.000  0.000  0.000  0.000  0.000  0.010
   19  0.000  0.000  0.000  0.000  0.000  0.000  0.000  0.000  0.000  0.000  0.000  0.000  0.000  0.000  0.000  0.000  0.000
   20  0.000  0.000  0.000  0.000  0.000  0.000  0.000  0.000  0.000  0.000  0.000  0.000  0.000  0.000  0.000  0.000  0.001
   21  0.000  0.002  0.008  0.000  0.000  0.000  0.000  0.000  0.000  0.000  0.000  0.000  0.000  0.000  0.000  0.000  0.010
   22  0.000  0.001  0.000  0.000  0.000  0.000  0.000  0.000  0.000  0.000  0.000  0.000  0.000  0.000  0.000  0.000  0.001
   23  0.000  0.000  0.000  0.000  0.000  0.000  0.000  0.000  0.000  0.000  0.000  0.000  0.000  0.000  0.000  0.000  0.001
   24  0.000  0.000  0.000  0.000  0.000  0.000  0.000  0.000  0.000  0.000  0.000  0.000  0.000  0.000  0.000  0.000  0.000
   25  0.000  0.000  0.000  0.005  0.000  0.000  0.000  0.000  0.000  0.000  0.000  0.000  0.000  0.000  0.000  0.000  0.006
   26  0.000  0.000  0.000  0.000  0.000  0.000  0.000  0.000  0.000  0.000  0.000  0.000  0.000  0.000  0.000  0.000  0.000
   27  0.000  0.006  0.030  0.009  0.000  0.000  0.000  0.000  0.000  0.000  0.000  0.000  0.000  0.000  0.000  0.000  0.045
   28  0.000  0.000  0.000  0.005  0.000  0.000  0.000  0.000  0.000  0.000  0.000  0.000  0.000  0.000  0.000  0.000  0.006
   29  0.000  0.024  0.007  0.000  0.000  0.000  0.000  0.000  0.000  0.000  0.000  0.000  0.000  0.000  0.000  0.000  0.031
   30  0.000  0.006  0.029  0.009  0.000  0.000  0.000  0.000  0.000  0.000  0.000  0.000  0.000  0.000  0.000  0.000  0.044
   31  0.000  0.000  0.000  0.000  0.000  0.000  0.000  0.000  0.000  0.000  0.000  0.000  0.000  0.000  0.000  0.000  0.000
   32  0.000  0.024  0.007  0.000  0.000  0.000  0.000  0.000  0.000  0.000  0.000  0.000  0.000  0.000  0.000  0.000  0.031
   33  0.000  0.001  0.001  0.000  0.000  0.000  0.000  0.000  0.000  0.000  0.000  0.000  0.000  0.000  0.000  0.000  0.002
   34  0.000  0.002  0.008  0.000  0.000  0.000  0.000  0.000  0.000  0.000  0.000  0.000  0.000  0.000  0.000  0.000  0.010
   35  0.000  0.000  0.000  0.000  0.000  0.000  0.000  0.000  0.000  0.000  0.000  0.000  0.000  0.000  0.000  0.000  0.000
   36  0.000  0.000  0.000  0.000  0.000  0.000  0.000  0.000  0.000  0.000  0.000  0.000  0.000  0.000  0.000  0.000  0.001
   37  0.000  0.002  0.008  0.000  0.000  0.000  0.000  0.000  0.000  0.000  0.000  0.000  0.000  0.000  0.000  0.000  0.010
   38  0.000  0.001  0.001  0.000  0.000  0.000  0.000  0.000  0.000  0.000  0.000  0.000  0.000  0.000  0.000  0.000  0.002
   39  0.000  0.000  0.000  0.000  0.000  0.000  0.000  0.000  0.000  0.000  0.000  0.000  0.000  0.000  0.000  0.000  0.001
   40  0.000  0.000  0.000  0.000  0.000  0.000  0.000  0.000  0.000  0.000  0.000  0.000  0.000  0.000  0.000  0.000  0.000
   41  0.000  0.000  0.000  0.007  0.000  0.000  0.000  0.000  0.000  0.000  0.000  0.000  0.000  0.000  0.000  0.000  0.008
   42  0.000  0.000  0.000  0.000  0.000  0.000  0.000  0.000  0.000  0.000  0.000  0.000  0.000  0.000  0.000  0.000  0.000
   43  0.000  0.006  0.032  0.009  0.000  0.000  0.000  0.000  0.000  0.000  0.000  0.000  0.000  0.000  0.000  0.000  0.047
   44  0.000  0.000  0.000  0.007  0.000  0.000  0.000  0.000  0.000  0.000  0.000  0.000  0.000  0.000  0.000  0.000  0.008
   45  0.000  0.024  0.006  0.000  0.000  0.000  0.000  0.000  0.000  0.000  0.000  0.000  0.000  0.000  0.000  0.000  0.031
   46  0.000  0.006  0.032  0.009  0.000  0.000  0.000  0.000  0.000  0.000  0.000  0.000  0.000  0.000  0.000  0.000  0.047
   47  0.000  0.000  0.000  0.000  0.000  0.000  0.000  0.000  0.000  0.000  0.000  0.000  0.000  0.000  0.000  0.000  0.000
   48  0.000  0.024  0.006  0.000  0.000  0.000  0.000  0.000  0.000  0.000  0.000  0.000  0.000  0.000  0.000  0.000  0.031
   49  0.002  0.000  0.002  0.000  0.019  0.008  0.031  0.017  0.003  0.000  0.000  0.000  0.000  0.000  0.000  0.000  0.083
   50  0.002  0.000  0.002  0.000  0.019  0.008  0.030  0.016  0.003  0.000  0.000  0.000  0.000  0.000  0.000  0.000  0.081
   51  0.003  0.000  0.002  0.000  0.021  0.010  0.031  0.017  0.003  0.000  0.000  0.000  0.000  0.000  0.000  0.000  0.087
   52  0.003  0.000  0.002  0.000  0.021  0.010  0.031  0.017  0.003  0.000  0.000  0.000  0.000  0.000  0.000  0.000  0.087
tot    0.011  0.138  0.195  0.066  0.084  0.042  0.123  0.077  0.019  0.000  0.000  0.001  0.001  0.000  0.000  0.000  0.759
```

In LAK+U, on a 3×2×2 mesh, the highest filled level is at -0.0177 eV. The settings and the last cycles are below, and then, as a sample of VASP's projections, those of the highest filled band of spin up at the first k-point. The atoms are 4 O, 4 Al, 4 Cr, 4 Ga, 32 Br, 4 Ag, in that order.

```
ENCUT = 500
ISMEAR = 0
SIGMA = 0.03
ISPIN = 2
LDAU = True
LDAUL = -1 -1 2 -1 -1 -1
LDAUU = 0.0 0.0 2.3 0.0 0.0 0.0
METAGGA = LAK
LORBIT = 1
RWIGS = 0.85 1.21 1.39 1.22 1.2 1.45

       N       E                     dE             d eps       ncg     rms          rms(c)
DAV:  21     0.632716008190E+03    0.77638E-04   -0.42554E-04 11912   0.932E-02    0.189E-02
DAV:  22     0.632715991888E+03   -0.16302E-04   -0.43010E-05  7080   0.724E-02
   1 F= 0.63271599E+03 E0= 0.63271599E+03  d E =-.309157E-18  mag=    11.9998

band   228 # energy   -0.01769289 # occ.  1.00000000
ion      s     py     pz     px    dxy    dyz    dz2    dxz  x2-y2  fy3x2   fxyz   fyz2    fz3   fxz2   fzx2    fx3    tot
    1  0.000  0.000  0.000  0.000  0.000  0.000  0.000  0.000  0.000  0.000  0.000  0.000  0.000  0.000  0.000  0.000  0.001
    2  0.000  0.000  0.000  0.000  0.000  0.000  0.000  0.000  0.000  0.000  0.000  0.000  0.000  0.000  0.000  0.000  0.001
    3  0.000  0.000  0.000  0.001  0.000  0.000  0.000  0.000  0.000  0.000  0.000  0.000  0.000  0.000  0.000  0.000  0.001
    4  0.000  0.000  0.000  0.001  0.000  0.000  0.000  0.000  0.000  0.000  0.000  0.000  0.000  0.000  0.000  0.000  0.001
    5  0.000  0.000  0.000  0.000  0.000  0.000  0.000  0.000  0.000  0.000  0.000  0.000  0.000  0.000  0.000  0.000  0.000
    6  0.000  0.000  0.000  0.000  0.000  0.000  0.000  0.000  0.000  0.000  0.000  0.000  0.000  0.000  0.000  0.000  0.000
    7  0.000  0.000  0.000  0.000  0.000  0.000  0.000  0.000  0.000  0.000  0.000  0.000  0.000  0.000  0.000  0.000  0.001
    8  0.000  0.000  0.000  0.000  0.000  0.000  0.000  0.000  0.000  0.000  0.000  0.000  0.000  0.000  0.000  0.000  0.001
    9  0.000  0.000  0.000  0.000  0.001  0.001  0.000  0.002  0.001  0.000  0.000  0.000  0.000  0.000  0.000  0.000  0.005
   10  0.000  0.000  0.000  0.000  0.001  0.001  0.000  0.002  0.001  0.000  0.000  0.000  0.000  0.000  0.000  0.000  0.005
   11  0.000  0.000  0.000  0.000  0.001  0.001  0.000  0.002  0.001  0.000  0.000  0.000  0.000  0.000  0.000  0.000  0.005
   12  0.000  0.000  0.000  0.000  0.001  0.001  0.000  0.002  0.001  0.000  0.000  0.000  0.000  0.000  0.000  0.000  0.005
   13  0.000  0.000  0.000  0.000  0.000  0.000  0.000  0.000  0.000  0.000  0.000  0.000  0.000  0.000  0.000  0.000  0.001
   14  0.000  0.000  0.000  0.000  0.000  0.000  0.000  0.000  0.000  0.000  0.000  0.000  0.000  0.000  0.000  0.000  0.001
   15  0.000  0.000  0.000  0.000  0.000  0.000  0.000  0.000  0.000  0.000  0.000  0.000  0.000  0.000  0.000  0.000  0.000
   16  0.000  0.000  0.000  0.000  0.000  0.000  0.000  0.000  0.000  0.000  0.000  0.000  0.000  0.000  0.000  0.000  0.000
   17  0.000  0.001  0.000  0.000  0.000  0.000  0.000  0.000  0.000  0.000  0.000  0.000  0.000  0.000  0.000  0.000  0.001
   18  0.000  0.002  0.008  0.000  0.000  0.000  0.000  0.000  0.000  0.000  0.000  0.000  0.000  0.000  0.000  0.000  0.011
   19  0.000  0.000  0.000  0.000  0.000  0.000  0.000  0.000  0.000  0.000  0.000  0.000  0.000  0.000  0.000  0.000  0.000
   20  0.000  0.000  0.000  0.000  0.000  0.000  0.000  0.000  0.000  0.000  0.000  0.000  0.000  0.000  0.000  0.000  0.001
   21  0.000  0.002  0.008  0.000  0.000  0.000  0.000  0.000  0.000  0.000  0.000  0.000  0.000  0.000  0.000  0.000  0.011
   22  0.000  0.001  0.001  0.000  0.000  0.000  0.000  0.000  0.000  0.000  0.000  0.000  0.000  0.000  0.000  0.000  0.001
   23  0.000  0.000  0.000  0.000  0.000  0.000  0.000  0.000  0.000  0.000  0.000  0.000  0.000  0.000  0.000  0.000  0.001
   24  0.000  0.000  0.000  0.000  0.000  0.000  0.000  0.000  0.000  0.000  0.000  0.000  0.000  0.000  0.000  0.000  0.000
   25  0.000  0.000  0.000  0.006  0.000  0.000  0.000  0.000  0.000  0.000  0.000  0.000  0.000  0.000  0.000  0.000  0.006
   26  0.000  0.000  0.000  0.000  0.000  0.000  0.000  0.000  0.000  0.000  0.000  0.000  0.000  0.000  0.000  0.000  0.000
   27  0.000  0.004  0.033  0.008  0.000  0.000  0.000  0.000  0.000  0.000  0.000  0.000  0.000  0.000  0.000  0.000  0.045
   28  0.000  0.000  0.000  0.006  0.000  0.000  0.000  0.000  0.000  0.000  0.000  0.000  0.000  0.000  0.000  0.000  0.007
   29  0.000  0.024  0.007  0.000  0.000  0.000  0.000  0.000  0.000  0.000  0.000  0.000  0.000  0.000  0.000  0.000  0.031
   30  0.000  0.004  0.032  0.008  0.000  0.000  0.000  0.000  0.000  0.000  0.000  0.000  0.000  0.000  0.000  0.000  0.045
   31  0.000  0.000  0.000  0.000  0.000  0.000  0.000  0.000  0.000  0.000  0.000  0.000  0.000  0.000  0.000  0.000  0.000
   32  0.000  0.024  0.007  0.000  0.000  0.000  0.000  0.000  0.000  0.000  0.000  0.000  0.000  0.000  0.000  0.000  0.031
   33  0.000  0.001  0.001  0.000  0.000  0.000  0.000  0.000  0.000  0.000  0.000  0.000  0.000  0.000  0.000  0.000  0.002
   34  0.000  0.002  0.009  0.000  0.000  0.000  0.000  0.000  0.000  0.000  0.000  0.000  0.000  0.000  0.000  0.000  0.011
   35  0.000  0.000  0.000  0.000  0.000  0.000  0.000  0.000  0.000  0.000  0.000  0.000  0.000  0.000  0.000  0.000  0.000
   36  0.000  0.000  0.000  0.000  0.000  0.000  0.000  0.000  0.000  0.000  0.000  0.000  0.000  0.000  0.000  0.000  0.001
   37  0.000  0.002  0.009  0.000  0.000  0.000  0.000  0.000  0.000  0.000  0.000  0.000  0.000  0.000  0.000  0.000  0.011
   38  0.000  0.001  0.001  0.000  0.000  0.000  0.000  0.000  0.000  0.000  0.000  0.000  0.000  0.000  0.000  0.000  0.002
   39  0.000  0.000  0.000  0.000  0.000  0.000  0.000  0.000  0.000  0.000  0.000  0.000  0.000  0.000  0.000  0.000  0.001
   40  0.000  0.000  0.000  0.000  0.000  0.000  0.000  0.000  0.000  0.000  0.000  0.000  0.000  0.000  0.000  0.000  0.000
   41  0.000  0.000  0.000  0.007  0.000  0.000  0.000  0.000  0.000  0.000  0.000  0.000  0.000  0.000  0.000  0.000  0.008
   42  0.000  0.000  0.000  0.000  0.000  0.000  0.000  0.000  0.000  0.000  0.000  0.000  0.000  0.000  0.000  0.000  0.000
   43  0.000  0.004  0.033  0.007  0.000  0.000  0.000  0.000  0.000  0.000  0.000  0.000  0.000  0.000  0.000  0.000  0.044
   44  0.000  0.000  0.000  0.007  0.000  0.000  0.000  0.000  0.000  0.000  0.000  0.000  0.000  0.000  0.000  0.000  0.008
   45  0.000  0.022  0.006  0.000  0.000  0.000  0.000  0.000  0.000  0.000  0.000  0.000  0.000  0.000  0.000  0.000  0.029
   46  0.000  0.004  0.033  0.007  0.000  0.000  0.000  0.000  0.000  0.000  0.000  0.000  0.000  0.000  0.000  0.000  0.044
   47  0.000  0.000  0.000  0.000  0.000  0.000  0.000  0.000  0.000  0.000  0.000  0.000  0.000  0.000  0.000  0.000  0.000
   48  0.000  0.023  0.006  0.000  0.000  0.000  0.000  0.000  0.000  0.000  0.000  0.000  0.000  0.000  0.000  0.000  0.029
   49  0.002  0.000  0.002  0.000  0.020  0.008  0.033  0.021  0.003  0.000  0.000  0.000  0.000  0.000  0.000  0.000  0.089
   50  0.002  0.000  0.002  0.000  0.019  0.008  0.032  0.020  0.003  0.000  0.000  0.000  0.000  0.000  0.000  0.000  0.088
   51  0.003  0.000  0.002  0.000  0.020  0.009  0.030  0.019  0.003  0.000  0.000  0.000  0.000  0.000  0.000  0.000  0.087
   52  0.003  0.000  0.002  0.000  0.020  0.009  0.030  0.019  0.003  0.000  0.000  0.000  0.000  0.000  0.000  0.000  0.086
tot    0.012  0.127  0.205  0.061  0.084  0.038  0.126  0.087  0.016  0.000  0.000  0.001  0.001  0.000  0.000  0.000  0.758
```

The filled states of r²SCAN+U, per eV and atom, summed from VASP's projections with a Gaussian of standard deviation 0.15 eV, and the two spectra in barns per eV and atom, are below. Rows with next to no filled states are left out.

| Binding energy (eV) | O s | O p | Al s | Al p | Al d | Cr s | Cr p | Cr d | Ga s | Ga p | Ga d | Br s | Br p | Ag s | Ag p | Ag d | At 1.5 keV | At 6 keV |
| --- | --- | --- | --- | --- | --- | --- | --- | --- | --- | --- | --- | --- | --- | --- | --- | --- | --- | --- |
| -0.4 | 0.000 | 0.000 | 0.000 | 0.000 | 0.000 | 0.000 | 0.000 | 0.000 | 0.000 | 0.000 | 0.000 | 0.000 | 0.001 | 0.000 | 0.000 | 0.001 | 59.1 | 1.12 |
| -0.2 | 0.000 | 0.000 | 0.000 | 0.000 | 0.000 | 0.000 | 0.000 | 0.002 | 0.000 | 0.000 | 0.000 | 0.000 | 0.031 | 0.001 | 0.001 | 0.024 | 216 | 4.12 |
| 0.0 | 0.000 | 0.002 | 0.000 | 0.000 | 0.000 | 0.000 | 0.000 | 0.009 | 0.000 | 0.000 | 0.000 | 0.001 | 0.183 | 0.003 | 0.004 | 0.128 | 485 | 9.35 |
| 0.2 | 0.000 | 0.003 | 0.000 | 0.000 | 0.000 | 0.000 | 0.001 | 0.013 | 0.000 | 0.000 | 0.001 | 0.001 | 0.321 | 0.003 | 0.005 | 0.190 | 752 | 14.7 |
| 0.4 | 0.000 | 0.005 | 0.000 | 0.000 | 0.001 | 0.000 | 0.001 | 0.011 | 0.000 | 0.000 | 0.001 | 0.001 | 0.355 | 0.001 | 0.006 | 0.203 | 968 | 19.4 |
| 0.6 | 0.000 | 0.013 | 0.000 | 0.001 | 0.002 | 0.000 | 0.002 | 0.018 | 0.000 | 0.001 | 0.002 | 0.001 | 0.553 | 0.001 | 0.007 | 0.243 | 1150 | 23.9 |
| 0.8 | 0.000 | 0.020 | 0.000 | 0.001 | 0.003 | 0.000 | 0.002 | 0.030 | 0.000 | 0.001 | 0.003 | 0.002 | 0.701 | 0.001 | 0.005 | 0.198 | 1210 | 26 |
| 1.0 | 0.000 | 0.024 | 0.000 | 0.001 | 0.002 | 0.000 | 0.002 | 0.042 | 0.000 | 0.001 | 0.003 | 0.002 | 0.583 | 0.001 | 0.003 | 0.152 | 1140 | 24.8 |
| 1.2 | 0.000 | 0.029 | 0.000 | 0.001 | 0.003 | 0.000 | 0.003 | 0.055 | 0.000 | 0.001 | 0.003 | 0.002 | 0.502 | 0.001 | 0.002 | 0.165 | 1070 | 22.7 |
| 1.4 | 0.000 | 0.036 | 0.000 | 0.002 | 0.003 | 0.000 | 0.003 | 0.069 | 0.000 | 0.002 | 0.003 | 0.002 | 0.476 | 0.001 | 0.002 | 0.195 | 1040 | 21.5 |
| 1.6 | 0.000 | 0.044 | 0.000 | 0.002 | 0.003 | 0.000 | 0.006 | 0.077 | 0.000 | 0.003 | 0.003 | 0.003 | 0.415 | 0.002 | 0.002 | 0.190 | 1060 | 21.3 |
| 1.8 | 0.000 | 0.044 | 0.000 | 0.004 | 0.003 | 0.001 | 0.008 | 0.080 | 0.000 | 0.005 | 0.003 | 0.004 | 0.438 | 0.003 | 0.002 | 0.239 | 1150 | 22.8 |
| 2.0 | 0.000 | 0.044 | 0.001 | 0.007 | 0.004 | 0.001 | 0.009 | 0.096 | 0.001 | 0.009 | 0.004 | 0.005 | 0.513 | 0.004 | 0.002 | 0.295 | 1270 | 25.2 |
| 2.2 | 0.000 | 0.048 | 0.001 | 0.009 | 0.005 | 0.001 | 0.009 | 0.108 | 0.001 | 0.010 | 0.005 | 0.006 | 0.558 | 0.008 | 0.003 | 0.274 | 1340 | 26.9 |
| 2.4 | 0.000 | 0.043 | 0.001 | 0.009 | 0.005 | 0.001 | 0.009 | 0.100 | 0.001 | 0.011 | 0.005 | 0.006 | 0.564 | 0.011 | 0.004 | 0.259 | 1340 | 27.2 |
| 2.6 | 0.000 | 0.038 | 0.001 | 0.011 | 0.005 | 0.001 | 0.009 | 0.100 | 0.001 | 0.012 | 0.005 | 0.006 | 0.563 | 0.009 | 0.004 | 0.260 | 1260 | 26.1 |
| 2.8 | 0.000 | 0.031 | 0.001 | 0.012 | 0.005 | 0.001 | 0.008 | 0.100 | 0.001 | 0.013 | 0.004 | 0.005 | 0.496 | 0.006 | 0.004 | 0.202 | 1110 | 23.3 |
| 3.0 | 0.000 | 0.029 | 0.001 | 0.013 | 0.003 | 0.002 | 0.007 | 0.092 | 0.001 | 0.014 | 0.003 | 0.005 | 0.429 | 0.005 | 0.003 | 0.128 | 901 | 19.6 |
| 3.2 | 0.000 | 0.028 | 0.001 | 0.012 | 0.003 | 0.002 | 0.006 | 0.080 | 0.001 | 0.014 | 0.002 | 0.004 | 0.370 | 0.006 | 0.002 | 0.078 | 702 | 15.9 |
| 3.4 | 0.000 | 0.024 | 0.001 | 0.009 | 0.002 | 0.004 | 0.006 | 0.072 | 0.001 | 0.010 | 0.001 | 0.003 | 0.277 | 0.005 | 0.001 | 0.044 | 544 | 12.9 |
| 3.6 | 0.000 | 0.028 | 0.002 | 0.007 | 0.001 | 0.010 | 0.007 | 0.080 | 0.001 | 0.008 | 0.001 | 0.004 | 0.245 | 0.003 | 0.001 | 0.027 | 446 | 11 |
| 3.8 | 0.000 | 0.047 | 0.005 | 0.010 | 0.001 | 0.012 | 0.007 | 0.075 | 0.002 | 0.010 | 0.001 | 0.006 | 0.236 | 0.002 | 0.001 | 0.018 | 389 | 9.86 |
| 4.0 | 0.000 | 0.071 | 0.008 | 0.014 | 0.002 | 0.005 | 0.006 | 0.036 | 0.004 | 0.016 | 0.002 | 0.006 | 0.196 | 0.002 | 0.001 | 0.015 | 338 | 8.69 |
| 4.2 | 0.001 | 0.088 | 0.005 | 0.010 | 0.002 | 0.004 | 0.005 | 0.028 | 0.006 | 0.018 | 0.003 | 0.006 | 0.144 | 0.002 | 0.001 | 0.012 | 285 | 7.43 |
| 4.4 | 0.002 | 0.096 | 0.010 | 0.008 | 0.002 | 0.009 | 0.006 | 0.039 | 0.005 | 0.013 | 0.003 | 0.007 | 0.125 | 0.002 | 0.001 | 0.007 | 239 | 6.33 |
| 4.6 | 0.002 | 0.065 | 0.017 | 0.008 | 0.002 | 0.009 | 0.003 | 0.030 | 0.003 | 0.006 | 0.002 | 0.008 | 0.115 | 0.001 | 0.000 | 0.005 | 184 | 4.95 |
| 4.8 | 0.001 | 0.028 | 0.007 | 0.004 | 0.001 | 0.005 | 0.001 | 0.013 | 0.001 | 0.001 | 0.001 | 0.003 | 0.044 | 0.001 | 0.000 | 0.002 | 117 | 3.22 |
| 5.0 | 0.000 | 0.047 | 0.006 | 0.003 | 0.001 | 0.007 | 0.002 | 0.007 | 0.001 | 0.000 | 0.000 | 0.002 | 0.021 | 0.000 | 0.000 | 0.001 | 75.9 | 2.22 |
| 5.2 | 0.000 | 0.062 | 0.008 | 0.004 | 0.002 | 0.010 | 0.002 | 0.008 | 0.004 | 0.000 | 0.000 | 0.003 | 0.027 | 0.000 | 0.000 | 0.001 | 74.1 | 2.42 |
| 5.4 | 0.001 | 0.031 | 0.002 | 0.001 | 0.000 | 0.005 | 0.001 | 0.005 | 0.026 | 0.001 | 0.000 | 0.005 | 0.037 | 0.000 | 0.000 | 0.001 | 86.7 | 3.12 |
| 5.6 | 0.002 | 0.021 | 0.000 | 0.000 | 0.000 | 0.003 | 0.001 | 0.004 | 0.038 | 0.001 | 0.000 | 0.006 | 0.045 | 0.000 | 0.000 | 0.001 | 80.2 | 3.02 |
| 5.8 | 0.000 | 0.005 | 0.000 | 0.000 | 0.000 | 0.001 | 0.000 | 0.001 | 0.010 | 0.000 | 0.000 | 0.002 | 0.012 | 0.000 | 0.000 | 0.000 | 46.7 | 1.79 |
| 6.0 | 0.000 | 0.000 | 0.000 | 0.000 | 0.000 | 0.000 | 0.000 | 0.000 | 0.000 | 0.000 | 0.000 | 0.000 | 0.001 | 0.000 | 0.000 | 0.000 | 16.2 | 0.619 |
| 6.4 | 0.000 | 0.007 | 0.003 | 0.001 | 0.000 | 0.000 | 0.000 | 0.000 | 0.000 | 0.000 | 0.000 | 0.001 | 0.001 | 0.000 | 0.000 | 0.000 | 18.4 | 0.586 |
| 6.6 | 0.000 | 0.048 | 0.020 | 0.006 | 0.002 | 0.000 | 0.000 | 0.003 | 0.002 | 0.000 | 0.000 | 0.004 | 0.010 | 0.000 | 0.000 | 0.000 | 46.8 | 1.59 |
| 6.8 | 0.000 | 0.085 | 0.028 | 0.009 | 0.003 | 0.000 | 0.001 | 0.007 | 0.019 | 0.002 | 0.001 | 0.008 | 0.022 | 0.000 | 0.000 | 0.000 | 78 | 2.84 |
| 7.0 | 0.000 | 0.069 | 0.010 | 0.003 | 0.001 | 0.000 | 0.001 | 0.007 | 0.045 | 0.005 | 0.003 | 0.010 | 0.026 | 0.000 | 0.000 | 0.000 | 83.6 | 3.24 |
| 7.2 | 0.000 | 0.024 | 0.001 | 0.000 | 0.000 | 0.000 | 0.000 | 0.003 | 0.023 | 0.002 | 0.002 | 0.004 | 0.011 | 0.000 | 0.000 | 0.000 | 55.4 | 2.23 |
| 7.4 | 0.000 | 0.002 | 0.000 | 0.000 | 0.000 | 0.000 | 0.000 | 0.000 | 0.002 | 0.000 | 0.000 | 0.000 | 0.001 | 0.000 | 0.000 | 0.000 | 21.8 | 0.9 |
| 13.0 | 0.000 | 0.000 | 0.000 | 0.000 | 0.000 | 0.000 | 0.000 | 0.000 | 0.000 | 0.000 | 0.000 | 0.000 | 0.000 | 0.000 | 0.000 | 0.000 | 24.5 | 0.931 |
| 13.2 | 0.000 | 0.000 | 0.000 | 0.000 | 0.000 | 0.000 | 0.000 | 0.000 | 0.000 | 0.000 | 0.009 | 0.012 | 0.000 | 0.000 | 0.000 | 0.000 | 112 | 4.38 |
| 13.4 | 0.000 | 0.000 | 0.000 | 0.000 | 0.000 | 0.000 | 0.000 | 0.000 | 0.001 | 0.001 | 0.061 | 0.088 | 0.000 | 0.000 | 0.000 | 0.000 | 347 | 13.9 |
| 13.6 | 0.002 | 0.000 | 0.000 | 0.001 | 0.000 | 0.000 | 0.001 | 0.001 | 0.001 | 0.002 | 0.161 | 0.294 | 0.000 | 0.000 | 0.000 | 0.001 | 744 | 30.2 |
| 13.8 | 0.007 | 0.001 | 0.001 | 0.002 | 0.001 | 0.001 | 0.002 | 0.003 | 0.001 | 0.003 | 0.333 | 0.649 | 0.001 | 0.001 | 0.001 | 0.002 | 1120 | 44.8 |
| 14.0 | 0.006 | 0.000 | 0.001 | 0.002 | 0.001 | 0.001 | 0.002 | 0.003 | 0.001 | 0.002 | 0.321 | 0.505 | 0.001 | 0.001 | 0.001 | 0.001 | 1300 | 49.2 |
| 14.2 | 0.001 | 0.001 | 0.002 | 0.003 | 0.001 | 0.000 | 0.002 | 0.002 | 0.001 | 0.001 | 0.392 | 0.492 | 0.001 | 0.000 | 0.001 | 0.001 | 1440 | 49.2 |
| 14.4 | 0.000 | 0.003 | 0.003 | 0.003 | 0.001 | 0.001 | 0.003 | 0.003 | 0.002 | 0.000 | 0.758 | 0.571 | 0.002 | 0.001 | 0.000 | 0.001 | 1550 | 48 |
| 14.6 | 0.000 | 0.004 | 0.003 | 0.002 | 0.001 | 0.001 | 0.002 | 0.002 | 0.002 | 0.000 | 0.566 | 0.398 | 0.002 | 0.000 | 0.000 | 0.000 | 1420 | 43.8 |
| 14.8 | 0.001 | 0.002 | 0.003 | 0.002 | 0.001 | 0.001 | 0.002 | 0.001 | 0.003 | 0.001 | 0.264 | 0.374 | 0.003 | 0.000 | 0.000 | 0.000 | 1240 | 42.2 |
| 15.0 | 0.001 | 0.001 | 0.003 | 0.001 | 0.001 | 0.002 | 0.002 | 0.001 | 0.006 | 0.003 | 0.397 | 0.565 | 0.006 | 0.000 | 0.000 | 0.000 | 1170 | 42.5 |
| 15.2 | 0.000 | 0.000 | 0.001 | 0.000 | 0.000 | 0.002 | 0.001 | 0.001 | 0.005 | 0.003 | 0.352 | 0.427 | 0.005 | 0.000 | 0.000 | 0.000 | 936 | 34 |
| 15.4 | 0.000 | 0.000 | 0.000 | 0.000 | 0.000 | 0.001 | 0.000 | 0.000 | 0.001 | 0.001 | 0.103 | 0.127 | 0.001 | 0.000 | 0.000 | 0.000 | 505 | 18.1 |
| 15.6 | 0.000 | 0.000 | 0.000 | 0.000 | 0.000 | 0.000 | 0.000 | 0.000 | 0.000 | 0.000 | 0.008 | 0.010 | 0.000 | 0.000 | 0.000 | 0.000 | 168 | 6 |
| 19.2 | 0.003 | 0.000 | 0.000 | 0.000 | 0.000 | 0.000 | 0.000 | 0.000 | 0.000 | 0.000 | 0.000 | 0.000 | 0.000 | 0.000 | 0.000 | 0.000 | 38.4 | 0.749 |
| 19.4 | 0.058 | 0.000 | 0.001 | 0.001 | 0.000 | 0.001 | 0.001 | 0.001 | 0.002 | 0.001 | 0.004 | 0.000 | 0.000 | 0.000 | 0.000 | 0.000 | 116 | 2.28 |
| 19.6 | 0.237 | 0.000 | 0.004 | 0.005 | 0.003 | 0.003 | 0.004 | 0.003 | 0.005 | 0.004 | 0.013 | 0.001 | 0.000 | 0.000 | 0.000 | 0.000 | 195 | 3.82 |
| 19.8 | 0.199 | 0.000 | 0.005 | 0.006 | 0.003 | 0.002 | 0.003 | 0.003 | 0.003 | 0.002 | 0.007 | 0.001 | 0.000 | 0.000 | 0.000 | 0.000 | 181 | 3.55 |
| 20.0 | 0.033 | 0.000 | 0.001 | 0.001 | 0.001 | 0.000 | 0.000 | 0.000 | 0.000 | 0.000 | 0.001 | 0.000 | 0.000 | 0.000 | 0.000 | 0.000 | 92.4 | 1.82 |
| 20.2 | 0.001 | 0.000 | 0.000 | 0.000 | 0.000 | 0.000 | 0.000 | 0.000 | 0.000 | 0.000 | 0.000 | 0.000 | 0.000 | 0.000 | 0.000 | 0.000 | 26.1 | 0.516 |

The peaks at 1.5 keV are below. A peak's place in LAK is the energy that has the same share of the electrons above it.

| Phase | Binding energy (eV) | In LAK (eV) | Height (b/eV per atom) | Made of |
| --- | --- | --- | --- | --- |
| F1-7 | 0.8 ± <0.1 | 0.8 | 1210 | Br p 63%, Ag d 35% |
| F1-7 | 2.3 ± <0.1 | 2.3 | 1340 | Br p 52%, Ag d 43% |
| F1-7 | 14.4 ± <0.1 | 14.4 | 1550 | Ga d 53%, Br s 47% |
| F1-7 | 19.7 ± 0.5 | 20.2 | 202 | O s 88% |

### AlCrGaAgBr8O, polymorph F1, ordering F1-3

In r²SCAN+U, on a 3×2×2 mesh, the highest filled level is at -0.0504 eV. The settings and the last cycles are below, and then, as a sample of VASP's projections, those of the highest filled band of spin up at the first k-point. The atoms are 4 O, 4 Al, 4 Cr, 4 Ga, 32 Br, 4 Ag, in that order.

```
ENCUT = 500
ISMEAR = 0
SIGMA = 0.03
ISPIN = 2
LDAU = True
LDAUL = -1 -1 2 -1 -1 -1
LDAUU = 0.0 0.0 2.3 0.0 0.0 0.0
METAGGA = R2SCAN
LORBIT = 1
RWIGS = 0.85 1.21 1.39 1.22 1.2 1.45

       N       E                     dE             d eps       ncg     rms          rms(c)
DAV:  25    -0.722170535800E+03   -0.61708E-04   -0.24764E-04  9376   0.122E-01    0.571E-02
DAV:  26    -0.722170510918E+03    0.24882E-04   -0.11642E-04  7920   0.822E-02
   1 F= -.72217051E+03 E0= -.72217051E+03  d E =-.770851E-18  mag=    12.0001

band   228 # energy   -0.05043846 # occ.  1.00000000
ion      s     py     pz     px    dxy    dyz    dz2    dxz  x2-y2  fy3x2   fxyz   fyz2    fz3   fxz2   fzx2    fx3    tot
    1  0.000  0.000  0.000  0.001  0.000  0.000  0.000  0.000  0.000  0.000  0.000  0.000  0.000  0.000  0.000  0.000  0.001
    2  0.000  0.000  0.000  0.001  0.000  0.000  0.000  0.000  0.000  0.000  0.000  0.000  0.000  0.000  0.000  0.000  0.001
    3  0.000  0.000  0.000  0.001  0.000  0.000  0.000  0.000  0.000  0.000  0.000  0.000  0.000  0.000  0.000  0.000  0.001
    4  0.000  0.000  0.000  0.001  0.000  0.000  0.000  0.000  0.000  0.000  0.000  0.000  0.000  0.000  0.000  0.000  0.001
    5  0.000  0.000  0.000  0.000  0.000  0.000  0.000  0.000  0.000  0.000  0.000  0.000  0.000  0.000  0.000  0.000  0.001
    6  0.000  0.000  0.000  0.000  0.000  0.000  0.000  0.000  0.000  0.000  0.000  0.000  0.000  0.000  0.000  0.000  0.000
    7  0.000  0.000  0.000  0.000  0.000  0.000  0.000  0.000  0.000  0.000  0.000  0.000  0.000  0.000  0.000  0.000  0.001
    8  0.000  0.000  0.000  0.000  0.000  0.000  0.000  0.000  0.000  0.000  0.000  0.000  0.000  0.000  0.000  0.000  0.001
    9  0.000  0.000  0.000  0.000  0.001  0.001  0.000  0.002  0.001  0.000  0.000  0.000  0.000  0.000  0.000  0.000  0.006
   10  0.000  0.000  0.000  0.000  0.001  0.001  0.000  0.002  0.001  0.000  0.000  0.000  0.000  0.000  0.000  0.000  0.006
   11  0.000  0.000  0.000  0.000  0.001  0.002  0.000  0.002  0.002  0.000  0.000  0.000  0.000  0.000  0.000  0.000  0.008
   12  0.000  0.000  0.000  0.000  0.001  0.001  0.000  0.002  0.002  0.000  0.000  0.000  0.000  0.000  0.000  0.000  0.006
   13  0.000  0.000  0.000  0.000  0.000  0.000  0.000  0.000  0.000  0.000  0.000  0.000  0.000  0.000  0.000  0.000  0.000
   14  0.000  0.000  0.000  0.000  0.000  0.000  0.000  0.000  0.000  0.000  0.000  0.000  0.000  0.000  0.000  0.000  0.000
   15  0.000  0.000  0.000  0.000  0.000  0.000  0.000  0.000  0.000  0.000  0.000  0.000  0.000  0.000  0.000  0.000  0.001
   16  0.000  0.000  0.000  0.000  0.000  0.000  0.000  0.000  0.000  0.000  0.000  0.000  0.000  0.000  0.000  0.000  0.000
   17  0.000  0.001  0.000  0.000  0.000  0.000  0.000  0.000  0.000  0.000  0.000  0.000  0.000  0.000  0.000  0.000  0.002
   18  0.000  0.002  0.008  0.001  0.000  0.000  0.000  0.000  0.000  0.000  0.000  0.000  0.000  0.000  0.000  0.000  0.011
   19  0.000  0.000  0.000  0.000  0.000  0.000  0.000  0.000  0.000  0.000  0.000  0.000  0.000  0.000  0.000  0.000  0.000
   20  0.000  0.001  0.000  0.000  0.000  0.000  0.000  0.000  0.000  0.000  0.000  0.000  0.000  0.000  0.000  0.000  0.001
   21  0.000  0.002  0.008  0.000  0.000  0.000  0.000  0.000  0.000  0.000  0.000  0.000  0.000  0.000  0.000  0.000  0.010
   22  0.000  0.001  0.000  0.000  0.000  0.000  0.000  0.000  0.000  0.000  0.000  0.000  0.000  0.000  0.000  0.000  0.001
   23  0.000  0.000  0.000  0.000  0.000  0.000  0.000  0.000  0.000  0.000  0.000  0.000  0.000  0.000  0.000  0.000  0.001
   24  0.000  0.000  0.000  0.000  0.000  0.000  0.000  0.000  0.000  0.000  0.000  0.000  0.000  0.000  0.000  0.000  0.000
   25  0.000  0.001  0.000  0.007  0.000  0.000  0.000  0.000  0.000  0.000  0.000  0.000  0.000  0.000  0.000  0.000  0.008
   26  0.000  0.000  0.000  0.000  0.000  0.000  0.000  0.000  0.000  0.000  0.000  0.000  0.000  0.000  0.000  0.000  0.000
   27  0.000  0.008  0.022  0.010  0.000  0.000  0.000  0.000  0.000  0.000  0.000  0.000  0.000  0.000  0.000  0.000  0.040
   28  0.000  0.000  0.000  0.004  0.000  0.000  0.000  0.000  0.000  0.000  0.000  0.000  0.000  0.000  0.000  0.000  0.004
   29  0.000  0.029  0.008  0.000  0.000  0.000  0.000  0.000  0.000  0.000  0.000  0.000  0.000  0.000  0.000  0.000  0.037
   30  0.000  0.008  0.035  0.012  0.000  0.000  0.000  0.000  0.000  0.000  0.000  0.000  0.000  0.000  0.000  0.000  0.055
   31  0.000  0.000  0.000  0.000  0.000  0.000  0.000  0.000  0.000  0.000  0.000  0.000  0.000  0.000  0.000  0.000  0.000
   32  0.000  0.021  0.006  0.000  0.000  0.000  0.000  0.000  0.000  0.000  0.000  0.000  0.000  0.000  0.000  0.000  0.027
   33  0.000  0.001  0.001  0.000  0.000  0.000  0.000  0.000  0.000  0.000  0.000  0.000  0.000  0.000  0.000  0.000  0.002
   34  0.000  0.002  0.008  0.000  0.000  0.000  0.000  0.000  0.000  0.000  0.000  0.000  0.000  0.000  0.000  0.000  0.011
   35  0.000  0.000  0.000  0.000  0.000  0.000  0.000  0.000  0.000  0.000  0.000  0.000  0.000  0.000  0.000  0.000  0.000
   36  0.000  0.000  0.000  0.000  0.000  0.000  0.000  0.000  0.000  0.000  0.000  0.000  0.000  0.000  0.000  0.000  0.000
   37  0.000  0.002  0.006  0.000  0.000  0.000  0.000  0.000  0.000  0.000  0.000  0.000  0.000  0.000  0.000  0.000  0.008
   38  0.000  0.001  0.000  0.000  0.000  0.000  0.000  0.000  0.000  0.000  0.000  0.000  0.000  0.000  0.000  0.000  0.002
   39  0.000  0.000  0.000  0.000  0.000  0.000  0.000  0.000  0.000  0.000  0.000  0.000  0.000  0.000  0.000  0.000  0.001
   40  0.000  0.000  0.000  0.000  0.000  0.000  0.000  0.000  0.000  0.000  0.000  0.000  0.000  0.000  0.000  0.000  0.000
   41  0.000  0.001  0.000  0.008  0.000  0.000  0.000  0.000  0.000  0.000  0.000  0.000  0.000  0.000  0.000  0.000  0.009
   42  0.000  0.000  0.000  0.000  0.000  0.000  0.000  0.000  0.000  0.000  0.000  0.000  0.000  0.000  0.000  0.000  0.000
   43  0.000  0.005  0.031  0.008  0.000  0.000  0.000  0.000  0.000  0.000  0.000  0.000  0.000  0.000  0.000  0.000  0.044
   44  0.000  0.000  0.001  0.006  0.000  0.000  0.000  0.000  0.000  0.000  0.000  0.000  0.000  0.000  0.000  0.000  0.007
   45  0.000  0.026  0.007  0.000  0.000  0.000  0.000  0.000  0.000  0.000  0.000  0.000  0.000  0.000  0.000  0.000  0.032
   46  0.000  0.005  0.034  0.007  0.000  0.000  0.000  0.000  0.000  0.000  0.000  0.000  0.000  0.000  0.000  0.000  0.046
   47  0.000  0.000  0.000  0.000  0.000  0.000  0.000  0.000  0.000  0.000  0.000  0.000  0.000  0.000  0.000  0.000  0.000
   48  0.000  0.022  0.006  0.000  0.000  0.000  0.000  0.000  0.000  0.000  0.000  0.000  0.000  0.000  0.000  0.000  0.028
   49  0.002  0.000  0.002  0.000  0.015  0.008  0.025  0.011  0.003  0.000  0.000  0.000  0.000  0.000  0.000  0.000  0.065
   50  0.002  0.001  0.002  0.000  0.023  0.011  0.036  0.018  0.005  0.000  0.000  0.000  0.000  0.000  0.000  0.000  0.098
   51  0.002  0.000  0.002  0.000  0.019  0.009  0.030  0.017  0.002  0.000  0.000  0.000  0.000  0.000  0.000  0.000  0.082
   52  0.002  0.000  0.002  0.000  0.022  0.010  0.030  0.021  0.004  0.000  0.000  0.000  0.000  0.000  0.000  0.000  0.091
tot    0.011  0.141  0.192  0.067  0.083  0.043  0.122  0.075  0.021  0.000  0.000  0.001  0.001  0.000  0.000  0.000  0.758
```

In LAK+U, on a 3×2×2 mesh, the highest filled level is at -0.0059 eV. The settings and the last cycles are below, and then, as a sample of VASP's projections, those of the highest filled band of spin up at the first k-point. The atoms are 4 O, 4 Al, 4 Cr, 4 Ga, 32 Br, 4 Ag, in that order.

```
ENCUT = 500
ISMEAR = 0
SIGMA = 0.03
ISPIN = 2
LDAU = True
LDAUL = -1 -1 2 -1 -1 -1
LDAUU = 0.0 0.0 2.3 0.0 0.0 0.0
METAGGA = LAK
LORBIT = 1
RWIGS = 0.85 1.21 1.39 1.22 1.2 1.45

       N       E                     dE             d eps       ncg     rms          rms(c)
DAV:  19     0.632702802553E+03   -0.62814E-03   -0.10683E-03 14080   0.179E-01    0.766E-02
DAV:  20     0.632702786411E+03   -0.16143E-04   -0.45711E-04 12856   0.163E-01
   1 F= 0.63270279E+03 E0= 0.63270279E+03  d E =-.581014E-13  mag=    11.9997

band   228 # energy   -0.00587561 # occ.  1.00000000
ion      s     py     pz     px    dxy    dyz    dz2    dxz  x2-y2  fy3x2   fxyz   fyz2    fz3   fxz2   fzx2    fx3    tot
    1  0.000  0.000  0.000  0.000  0.000  0.000  0.000  0.000  0.000  0.000  0.000  0.000  0.000  0.000  0.000  0.000  0.001
    2  0.000  0.000  0.000  0.000  0.000  0.000  0.000  0.000  0.000  0.000  0.000  0.000  0.000  0.000  0.000  0.000  0.001
    3  0.000  0.000  0.000  0.001  0.000  0.000  0.000  0.000  0.000  0.000  0.000  0.000  0.000  0.000  0.000  0.000  0.001
    4  0.000  0.000  0.000  0.001  0.000  0.000  0.000  0.000  0.000  0.000  0.000  0.000  0.000  0.000  0.000  0.000  0.001
    5  0.000  0.000  0.000  0.000  0.000  0.000  0.000  0.000  0.000  0.000  0.000  0.000  0.000  0.000  0.000  0.000  0.001
    6  0.000  0.000  0.000  0.000  0.000  0.000  0.000  0.000  0.000  0.000  0.000  0.000  0.000  0.000  0.000  0.000  0.000
    7  0.000  0.000  0.000  0.000  0.000  0.000  0.000  0.000  0.000  0.000  0.000  0.000  0.000  0.000  0.000  0.000  0.001
    8  0.000  0.000  0.000  0.000  0.000  0.000  0.000  0.000  0.000  0.000  0.000  0.000  0.000  0.000  0.000  0.000  0.001
    9  0.000  0.000  0.000  0.000  0.001  0.001  0.000  0.002  0.001  0.000  0.000  0.000  0.000  0.000  0.000  0.000  0.005
   10  0.000  0.000  0.000  0.000  0.001  0.001  0.000  0.002  0.001  0.000  0.000  0.000  0.000  0.000  0.000  0.000  0.005
   11  0.000  0.000  0.000  0.000  0.001  0.001  0.000  0.002  0.001  0.000  0.000  0.000  0.000  0.000  0.000  0.000  0.006
   12  0.000  0.000  0.000  0.000  0.001  0.001  0.000  0.001  0.001  0.000  0.000  0.000  0.000  0.000  0.000  0.000  0.005
   13  0.000  0.000  0.000  0.000  0.000  0.000  0.000  0.000  0.000  0.000  0.000  0.000  0.000  0.000  0.000  0.000  0.000
   14  0.000  0.000  0.000  0.000  0.000  0.000  0.000  0.000  0.000  0.000  0.000  0.000  0.000  0.000  0.000  0.000  0.000
   15  0.000  0.000  0.000  0.000  0.000  0.000  0.000  0.000  0.000  0.000  0.000  0.000  0.000  0.000  0.000  0.000  0.001
   16  0.000  0.000  0.000  0.000  0.000  0.000  0.000  0.000  0.000  0.000  0.000  0.000  0.000  0.000  0.000  0.000  0.000
   17  0.000  0.001  0.001  0.000  0.000  0.000  0.000  0.000  0.000  0.000  0.000  0.000  0.000  0.000  0.000  0.000  0.002
   18  0.000  0.002  0.008  0.001  0.000  0.000  0.000  0.000  0.000  0.000  0.000  0.000  0.000  0.000  0.000  0.000  0.011
   19  0.000  0.000  0.000  0.000  0.000  0.000  0.000  0.000  0.000  0.000  0.000  0.000  0.000  0.000  0.000  0.000  0.000
   20  0.000  0.001  0.000  0.000  0.000  0.000  0.000  0.000  0.000  0.000  0.000  0.000  0.000  0.000  0.000  0.000  0.001
   21  0.000  0.002  0.008  0.000  0.000  0.000  0.000  0.000  0.000  0.000  0.000  0.000  0.000  0.000  0.000  0.000  0.011
   22  0.000  0.001  0.001  0.000  0.000  0.000  0.000  0.000  0.000  0.000  0.000  0.000  0.000  0.000  0.000  0.000  0.001
   23  0.000  0.000  0.000  0.000  0.000  0.000  0.000  0.000  0.000  0.000  0.000  0.000  0.000  0.000  0.000  0.000  0.001
   24  0.000  0.000  0.000  0.000  0.000  0.000  0.000  0.000  0.000  0.000  0.000  0.000  0.000  0.000  0.000  0.000  0.000
   25  0.000  0.001  0.000  0.007  0.000  0.000  0.000  0.000  0.000  0.000  0.000  0.000  0.000  0.000  0.000  0.000  0.008
   26  0.000  0.000  0.000  0.000  0.000  0.000  0.000  0.000  0.000  0.000  0.000  0.000  0.000  0.000  0.000  0.000  0.000
   27  0.000  0.006  0.024  0.009  0.000  0.000  0.000  0.000  0.000  0.000  0.000  0.000  0.000  0.000  0.000  0.000  0.039
   28  0.000  0.000  0.000  0.004  0.000  0.000  0.000  0.000  0.000  0.000  0.000  0.000  0.000  0.000  0.000  0.000  0.005
   29  0.000  0.028  0.008  0.000  0.000  0.000  0.000  0.000  0.000  0.000  0.000  0.000  0.000  0.000  0.000  0.000  0.036
   30  0.000  0.006  0.038  0.010  0.000  0.000  0.000  0.000  0.000  0.000  0.000  0.000  0.000  0.000  0.000  0.000  0.053
   31  0.000  0.000  0.000  0.000  0.000  0.000  0.000  0.000  0.000  0.000  0.000  0.000  0.000  0.000  0.000  0.000  0.000
   32  0.000  0.021  0.006  0.000  0.000  0.000  0.000  0.000  0.000  0.000  0.000  0.000  0.000  0.000  0.000  0.000  0.027
   33  0.000  0.001  0.001  0.000  0.000  0.000  0.000  0.000  0.000  0.000  0.000  0.000  0.000  0.000  0.000  0.000  0.002
   34  0.000  0.002  0.009  0.000  0.000  0.000  0.000  0.000  0.000  0.000  0.000  0.000  0.000  0.000  0.000  0.000  0.011
   35  0.000  0.000  0.000  0.000  0.000  0.000  0.000  0.000  0.000  0.000  0.000  0.000  0.000  0.000  0.000  0.000  0.000
   36  0.000  0.000  0.000  0.000  0.000  0.000  0.000  0.000  0.000  0.000  0.000  0.000  0.000  0.000  0.000  0.000  0.001
   37  0.000  0.002  0.006  0.000  0.000  0.000  0.000  0.000  0.000  0.000  0.000  0.000  0.000  0.000  0.000  0.000  0.008
   38  0.000  0.001  0.000  0.000  0.000  0.000  0.000  0.000  0.000  0.000  0.000  0.000  0.000  0.000  0.000  0.000  0.001
   39  0.000  0.000  0.000  0.000  0.000  0.000  0.000  0.000  0.000  0.000  0.000  0.000  0.000  0.000  0.000  0.000  0.001
   40  0.000  0.000  0.000  0.000  0.000  0.000  0.000  0.000  0.000  0.000  0.000  0.000  0.000  0.000  0.000  0.000  0.000
   41  0.000  0.001  0.000  0.008  0.000  0.000  0.000  0.000  0.000  0.000  0.000  0.000  0.000  0.000  0.000  0.000  0.009
   42  0.000  0.000  0.000  0.000  0.000  0.000  0.000  0.000  0.000  0.000  0.000  0.000  0.000  0.000  0.000  0.000  0.000
   43  0.000  0.003  0.032  0.007  0.000  0.000  0.000  0.000  0.000  0.000  0.000  0.000  0.000  0.000  0.000  0.000  0.042
   44  0.000  0.000  0.001  0.006  0.000  0.000  0.000  0.000  0.000  0.000  0.000  0.000  0.000  0.000  0.000  0.000  0.007
   45  0.000  0.025  0.007  0.000  0.000  0.000  0.000  0.000  0.000  0.000  0.000  0.000  0.000  0.000  0.000  0.000  0.032
   46  0.000  0.003  0.035  0.006  0.000  0.000  0.000  0.000  0.000  0.000  0.000  0.000  0.000  0.000  0.000  0.000  0.045
   47  0.000  0.000  0.000  0.000  0.000  0.000  0.000  0.000  0.000  0.000  0.000  0.000  0.000  0.000  0.000  0.000  0.000
   48  0.000  0.021  0.006  0.000  0.000  0.000  0.000  0.000  0.000  0.000  0.000  0.000  0.000  0.000  0.000  0.000  0.027
   49  0.002  0.000  0.002  0.000  0.015  0.007  0.026  0.013  0.003  0.000  0.000  0.000  0.000  0.000  0.000  0.000  0.069
   50  0.003  0.001  0.003  0.000  0.023  0.010  0.037  0.021  0.005  0.000  0.000  0.000  0.000  0.000  0.000  0.000  0.102
   51  0.002  0.000  0.002  0.000  0.019  0.008  0.030  0.019  0.002  0.000  0.000  0.000  0.000  0.000  0.000  0.000  0.084
   52  0.002  0.001  0.002  0.000  0.022  0.009  0.030  0.024  0.003  0.000  0.000  0.000  0.000  0.000  0.000  0.000  0.093
tot    0.011  0.130  0.202  0.063  0.083  0.039  0.125  0.084  0.018  0.000  0.000  0.001  0.001  0.000  0.000  0.000  0.757
```

The filled states of r²SCAN+U, per eV and atom, summed from VASP's projections with a Gaussian of standard deviation 0.15 eV, and the two spectra in barns per eV and atom, are below. Rows with next to no filled states are left out.

| Binding energy (eV) | O s | O p | Al s | Al p | Al d | Cr s | Cr p | Cr d | Ga s | Ga p | Ga d | Br s | Br p | Ag s | Ag p | Ag d | At 1.5 keV | At 6 keV |
| --- | --- | --- | --- | --- | --- | --- | --- | --- | --- | --- | --- | --- | --- | --- | --- | --- | --- | --- |
| -0.4 | 0.000 | 0.000 | 0.000 | 0.000 | 0.000 | 0.000 | 0.000 | 0.000 | 0.000 | 0.000 | 0.000 | 0.000 | 0.001 | 0.000 | 0.000 | 0.001 | 56.9 | 1.07 |
| -0.2 | 0.000 | 0.000 | 0.000 | 0.000 | 0.000 | 0.000 | 0.000 | 0.002 | 0.000 | 0.000 | 0.000 | 0.000 | 0.029 | 0.001 | 0.001 | 0.023 | 211 | 4.01 |
| 0.0 | 0.000 | 0.001 | 0.000 | 0.000 | 0.000 | 0.000 | 0.000 | 0.009 | 0.000 | 0.000 | 0.000 | 0.001 | 0.178 | 0.003 | 0.004 | 0.125 | 477 | 9.18 |
| 0.2 | 0.000 | 0.003 | 0.000 | 0.000 | 0.001 | 0.000 | 0.001 | 0.013 | 0.000 | 0.000 | 0.000 | 0.001 | 0.319 | 0.003 | 0.006 | 0.190 | 742 | 14.5 |
| 0.4 | 0.000 | 0.005 | 0.000 | 0.000 | 0.001 | 0.000 | 0.001 | 0.011 | 0.000 | 0.000 | 0.001 | 0.001 | 0.344 | 0.001 | 0.006 | 0.203 | 954 | 19 |
| 0.6 | 0.000 | 0.012 | 0.000 | 0.001 | 0.002 | 0.000 | 0.002 | 0.017 | 0.000 | 0.001 | 0.002 | 0.001 | 0.526 | 0.001 | 0.007 | 0.244 | 1130 | 23.5 |
| 0.8 | 0.000 | 0.018 | 0.000 | 0.001 | 0.003 | 0.000 | 0.002 | 0.028 | 0.000 | 0.001 | 0.004 | 0.002 | 0.701 | 0.001 | 0.005 | 0.199 | 1210 | 25.9 |
| 1.0 | 0.000 | 0.022 | 0.000 | 0.001 | 0.002 | 0.000 | 0.002 | 0.040 | 0.000 | 0.001 | 0.003 | 0.002 | 0.598 | 0.001 | 0.003 | 0.153 | 1150 | 25.1 |
| 1.2 | 0.000 | 0.029 | 0.000 | 0.001 | 0.003 | 0.000 | 0.003 | 0.057 | 0.000 | 0.002 | 0.003 | 0.002 | 0.510 | 0.001 | 0.002 | 0.167 | 1080 | 23 |
| 1.4 | 0.000 | 0.038 | 0.000 | 0.002 | 0.003 | 0.000 | 0.003 | 0.073 | 0.000 | 0.002 | 0.003 | 0.002 | 0.479 | 0.001 | 0.002 | 0.199 | 1050 | 21.7 |
| 1.6 | 0.000 | 0.044 | 0.000 | 0.002 | 0.003 | 0.000 | 0.005 | 0.078 | 0.000 | 0.003 | 0.003 | 0.003 | 0.416 | 0.002 | 0.002 | 0.195 | 1060 | 21.3 |
| 1.8 | 0.000 | 0.043 | 0.000 | 0.004 | 0.003 | 0.001 | 0.008 | 0.079 | 0.000 | 0.005 | 0.003 | 0.003 | 0.433 | 0.003 | 0.002 | 0.236 | 1140 | 22.6 |
| 2.0 | 0.000 | 0.043 | 0.001 | 0.006 | 0.004 | 0.001 | 0.009 | 0.095 | 0.001 | 0.009 | 0.004 | 0.005 | 0.507 | 0.004 | 0.002 | 0.288 | 1260 | 25 |
| 2.2 | 0.000 | 0.049 | 0.001 | 0.008 | 0.005 | 0.001 | 0.010 | 0.108 | 0.001 | 0.011 | 0.005 | 0.006 | 0.561 | 0.008 | 0.003 | 0.274 | 1330 | 26.8 |
| 2.4 | 0.000 | 0.043 | 0.001 | 0.009 | 0.005 | 0.001 | 0.009 | 0.100 | 0.001 | 0.011 | 0.005 | 0.006 | 0.563 | 0.011 | 0.004 | 0.258 | 1330 | 27.2 |
| 2.6 | 0.000 | 0.039 | 0.001 | 0.011 | 0.006 | 0.001 | 0.009 | 0.101 | 0.001 | 0.013 | 0.005 | 0.006 | 0.564 | 0.009 | 0.004 | 0.259 | 1270 | 26.2 |
| 2.8 | 0.000 | 0.033 | 0.002 | 0.012 | 0.005 | 0.001 | 0.008 | 0.100 | 0.001 | 0.013 | 0.004 | 0.006 | 0.503 | 0.006 | 0.004 | 0.202 | 1110 | 23.4 |
| 3.0 | 0.000 | 0.029 | 0.002 | 0.013 | 0.004 | 0.002 | 0.006 | 0.091 | 0.001 | 0.015 | 0.003 | 0.005 | 0.431 | 0.005 | 0.003 | 0.129 | 907 | 19.8 |
| 3.2 | 0.000 | 0.028 | 0.001 | 0.012 | 0.003 | 0.002 | 0.006 | 0.080 | 0.001 | 0.014 | 0.002 | 0.004 | 0.376 | 0.006 | 0.002 | 0.079 | 709 | 16.1 |
| 3.4 | 0.000 | 0.024 | 0.001 | 0.009 | 0.002 | 0.004 | 0.006 | 0.073 | 0.001 | 0.010 | 0.001 | 0.003 | 0.282 | 0.005 | 0.001 | 0.045 | 548 | 13 |
| 3.6 | 0.000 | 0.027 | 0.001 | 0.007 | 0.001 | 0.010 | 0.007 | 0.080 | 0.001 | 0.008 | 0.001 | 0.004 | 0.245 | 0.003 | 0.001 | 0.027 | 444 | 10.9 |
| 3.8 | 0.000 | 0.045 | 0.003 | 0.009 | 0.001 | 0.012 | 0.007 | 0.073 | 0.002 | 0.009 | 0.001 | 0.006 | 0.226 | 0.002 | 0.001 | 0.018 | 382 | 9.67 |
| 4.0 | 0.000 | 0.073 | 0.006 | 0.015 | 0.002 | 0.005 | 0.006 | 0.037 | 0.005 | 0.015 | 0.002 | 0.006 | 0.192 | 0.002 | 0.001 | 0.015 | 333 | 8.56 |
| 4.2 | 0.001 | 0.085 | 0.005 | 0.014 | 0.002 | 0.003 | 0.005 | 0.027 | 0.007 | 0.016 | 0.003 | 0.006 | 0.151 | 0.002 | 0.001 | 0.013 | 283 | 7.37 |
| 4.4 | 0.002 | 0.091 | 0.008 | 0.009 | 0.002 | 0.007 | 0.005 | 0.038 | 0.006 | 0.011 | 0.003 | 0.007 | 0.117 | 0.002 | 0.001 | 0.007 | 238 | 6.32 |
| 4.6 | 0.002 | 0.079 | 0.013 | 0.009 | 0.002 | 0.010 | 0.004 | 0.034 | 0.006 | 0.007 | 0.002 | 0.008 | 0.117 | 0.001 | 0.000 | 0.005 | 189 | 5.16 |
| 4.8 | 0.001 | 0.032 | 0.007 | 0.004 | 0.001 | 0.006 | 0.001 | 0.013 | 0.003 | 0.002 | 0.001 | 0.004 | 0.053 | 0.001 | 0.000 | 0.002 | 133 | 3.77 |
| 5.0 | 0.000 | 0.040 | 0.010 | 0.002 | 0.001 | 0.006 | 0.002 | 0.006 | 0.005 | 0.001 | 0.000 | 0.003 | 0.030 | 0.000 | 0.000 | 0.001 | 102 | 3.07 |
| 5.2 | 0.001 | 0.071 | 0.018 | 0.003 | 0.001 | 0.011 | 0.003 | 0.010 | 0.012 | 0.002 | 0.001 | 0.006 | 0.051 | 0.000 | 0.000 | 0.002 | 98.6 | 3.15 |
| 5.4 | 0.001 | 0.038 | 0.008 | 0.001 | 0.000 | 0.006 | 0.001 | 0.006 | 0.017 | 0.001 | 0.000 | 0.005 | 0.038 | 0.000 | 0.000 | 0.001 | 87.3 | 2.95 |
| 5.6 | 0.001 | 0.013 | 0.001 | 0.000 | 0.000 | 0.002 | 0.000 | 0.002 | 0.019 | 0.001 | 0.000 | 0.003 | 0.025 | 0.000 | 0.000 | 0.001 | 58.6 | 2.1 |
| 5.8 | 0.000 | 0.003 | 0.000 | 0.000 | 0.000 | 0.000 | 0.000 | 0.000 | 0.005 | 0.000 | 0.000 | 0.001 | 0.006 | 0.000 | 0.000 | 0.000 | 27.6 | 1.03 |
| 6.0 | 0.000 | 0.000 | 0.000 | 0.000 | 0.000 | 0.000 | 0.000 | 0.000 | 0.000 | 0.000 | 0.000 | 0.000 | 0.000 | 0.000 | 0.000 | 0.000 | 8.6 | 0.325 |
| 6.4 | 0.000 | 0.003 | 0.001 | 0.000 | 0.000 | 0.000 | 0.000 | 0.000 | 0.000 | 0.000 | 0.000 | 0.000 | 0.001 | 0.000 | 0.000 | 0.000 | 16.2 | 0.579 |
| 6.6 | 0.000 | 0.030 | 0.011 | 0.003 | 0.001 | 0.000 | 0.000 | 0.002 | 0.006 | 0.001 | 0.000 | 0.003 | 0.007 | 0.000 | 0.000 | 0.000 | 48.3 | 1.78 |
| 6.8 | 0.000 | 0.086 | 0.023 | 0.008 | 0.003 | 0.000 | 0.001 | 0.007 | 0.033 | 0.003 | 0.002 | 0.010 | 0.026 | 0.000 | 0.000 | 0.000 | 86.3 | 3.29 |
| 7.0 | 0.000 | 0.083 | 0.015 | 0.005 | 0.002 | 0.000 | 0.001 | 0.009 | 0.047 | 0.005 | 0.003 | 0.012 | 0.029 | 0.000 | 0.000 | 0.000 | 91 | 3.55 |
| 7.2 | 0.000 | 0.024 | 0.003 | 0.001 | 0.000 | 0.000 | 0.000 | 0.003 | 0.017 | 0.002 | 0.001 | 0.004 | 0.009 | 0.000 | 0.000 | 0.000 | 56.1 | 2.23 |
| 7.4 | 0.000 | 0.002 | 0.000 | 0.000 | 0.000 | 0.000 | 0.000 | 0.000 | 0.001 | 0.000 | 0.000 | 0.000 | 0.001 | 0.000 | 0.000 | 0.000 | 20 | 0.804 |
| 13.0 | 0.000 | 0.000 | 0.000 | 0.000 | 0.000 | 0.000 | 0.000 | 0.000 | 0.000 | 0.000 | 0.000 | 0.000 | 0.000 | 0.000 | 0.000 | 0.000 | 28.1 | 1.08 |
| 13.2 | 0.000 | 0.000 | 0.000 | 0.000 | 0.000 | 0.000 | 0.000 | 0.000 | 0.000 | 0.000 | 0.009 | 0.013 | 0.000 | 0.000 | 0.000 | 0.000 | 125 | 4.87 |
| 13.4 | 0.000 | 0.000 | 0.000 | 0.000 | 0.000 | 0.000 | 0.000 | 0.000 | 0.001 | 0.002 | 0.073 | 0.109 | 0.000 | 0.000 | 0.000 | 0.000 | 357 | 14.3 |
| 13.6 | 0.001 | 0.000 | 0.000 | 0.000 | 0.000 | 0.000 | 0.001 | 0.001 | 0.001 | 0.003 | 0.167 | 0.298 | 0.000 | 0.000 | 0.000 | 0.001 | 708 | 28.7 |
| 13.8 | 0.004 | 0.001 | 0.001 | 0.001 | 0.000 | 0.001 | 0.002 | 0.003 | 0.001 | 0.002 | 0.280 | 0.564 | 0.001 | 0.001 | 0.001 | 0.002 | 1040 | 41.3 |
| 14.0 | 0.005 | 0.001 | 0.001 | 0.002 | 0.001 | 0.001 | 0.002 | 0.003 | 0.001 | 0.002 | 0.308 | 0.470 | 0.001 | 0.001 | 0.001 | 0.001 | 1260 | 46.7 |
| 14.2 | 0.004 | 0.003 | 0.001 | 0.004 | 0.001 | 0.000 | 0.002 | 0.003 | 0.001 | 0.001 | 0.470 | 0.510 | 0.002 | 0.000 | 0.000 | 0.001 | 1490 | 49.2 |
| 14.4 | 0.002 | 0.003 | 0.002 | 0.004 | 0.001 | 0.001 | 0.003 | 0.003 | 0.001 | 0.000 | 0.818 | 0.573 | 0.002 | 0.001 | 0.001 | 0.001 | 1610 | 49.7 |
| 14.6 | 0.001 | 0.002 | 0.003 | 0.003 | 0.001 | 0.002 | 0.002 | 0.002 | 0.001 | 0.000 | 0.506 | 0.449 | 0.002 | 0.001 | 0.001 | 0.001 | 1450 | 46.3 |
| 14.8 | 0.001 | 0.001 | 0.004 | 0.002 | 0.001 | 0.001 | 0.002 | 0.001 | 0.003 | 0.001 | 0.243 | 0.401 | 0.003 | 0.000 | 0.000 | 0.000 | 1260 | 44.5 |
| 15.0 | 0.001 | 0.001 | 0.004 | 0.001 | 0.000 | 0.002 | 0.002 | 0.001 | 0.007 | 0.003 | 0.430 | 0.585 | 0.007 | 0.000 | 0.000 | 0.000 | 1190 | 43.8 |
| 15.2 | 0.000 | 0.000 | 0.001 | 0.000 | 0.000 | 0.002 | 0.001 | 0.001 | 0.005 | 0.003 | 0.333 | 0.421 | 0.005 | 0.000 | 0.000 | 0.000 | 928 | 34 |
| 15.4 | 0.000 | 0.000 | 0.000 | 0.000 | 0.000 | 0.001 | 0.000 | 0.000 | 0.001 | 0.001 | 0.082 | 0.110 | 0.001 | 0.000 | 0.000 | 0.000 | 478 | 17.4 |
| 15.6 | 0.000 | 0.000 | 0.000 | 0.000 | 0.000 | 0.000 | 0.000 | 0.000 | 0.000 | 0.000 | 0.005 | 0.008 | 0.000 | 0.000 | 0.000 | 0.000 | 150 | 5.5 |
| 19.2 | 0.003 | 0.000 | 0.000 | 0.000 | 0.000 | 0.000 | 0.000 | 0.000 | 0.000 | 0.000 | 0.000 | 0.000 | 0.000 | 0.000 | 0.000 | 0.000 | 39 | 0.763 |
| 19.4 | 0.060 | 0.000 | 0.001 | 0.001 | 0.001 | 0.001 | 0.001 | 0.001 | 0.001 | 0.001 | 0.004 | 0.000 | 0.000 | 0.000 | 0.000 | 0.000 | 118 | 2.31 |
| 19.6 | 0.242 | 0.000 | 0.005 | 0.005 | 0.003 | 0.003 | 0.004 | 0.003 | 0.005 | 0.004 | 0.013 | 0.001 | 0.000 | 0.000 | 0.000 | 0.000 | 196 | 3.84 |
| 19.8 | 0.194 | 0.000 | 0.005 | 0.005 | 0.003 | 0.002 | 0.003 | 0.003 | 0.003 | 0.003 | 0.007 | 0.001 | 0.000 | 0.000 | 0.000 | 0.000 | 179 | 3.53 |
| 20.0 | 0.032 | 0.000 | 0.001 | 0.001 | 0.001 | 0.000 | 0.000 | 0.000 | 0.000 | 0.000 | 0.001 | 0.000 | 0.000 | 0.000 | 0.000 | 0.000 | 90.9 | 1.79 |
| 20.2 | 0.001 | 0.000 | 0.000 | 0.000 | 0.000 | 0.000 | 0.000 | 0.000 | 0.000 | 0.000 | 0.000 | 0.000 | 0.000 | 0.000 | 0.000 | 0.000 | 25.5 | 0.503 |

The peaks at 1.5 keV are below. A peak's place in LAK is the energy that has the same share of the electrons above it.

| Phase | Binding energy (eV) | In LAK (eV) | Height (b/eV per atom) | Made of |
| --- | --- | --- | --- | --- |
| F1-3 | 0.8 ± <0.1 | 0.8 | 1210 | Br p 63%, Ag d 35% |
| F1-3 | 2.3 ± <0.1 | 2.3 | 1340 | Br p 52%, Ag d 43% |
| F1-3 | 6.9 ± 0.1 | 6.8 | 94.7 | Ga s 33%, Br p 29%, Br s 13%, Al s 11% |
| F1-3 | 14.4 ± <0.1 | 14.4 | 1610 | Ga d 53%, Br s 46% |
| F1-3 | 19.7 ± 0.5 | 20.2 | 202 | O s 89% |

### GaAgBr4, a competing phase

In r²SCAN, on a 5×5×3 mesh, the highest filled level is at -0.2657 eV. The settings and the last cycles are below, and then, as a sample of VASP's projections, those of the highest filled band at the first k-point. The atoms are 2 Ga, 8 Br, 2 Ag, in that order.

```
ENCUT = 500
ISMEAR = 0
SIGMA = 0.03
METAGGA = R2SCAN
LORBIT = 1
RWIGS = 1.22 1.2 1.45

       N       E                     dE             d eps       ncg     rms          rms(c)
DAV:  18    -0.177147536386E+03   -0.15101E-04   -0.11387E-05  1408   0.800E-02    0.223E-02
DAV:  19    -0.177147543240E+03   -0.68537E-05   -0.17332E-05  1424   0.277E-02
   1 F= -.17714754E+03 E0= -.17714754E+03  d E =-.146910E-17

band    60 # energy   -0.29541861 # occ.  2.00000000
ion      s     py     pz     px    dxy    dyz    dz2    dxz  x2-y2  fy3x2   fxyz   fyz2    fz3   fxz2   fzx2    fx3    tot
    1  0.000  0.000  0.000  0.000  0.004  0.000  0.000  0.000  0.000  0.000  0.000  0.000  0.000  0.000  0.000  0.000  0.005
    2  0.000  0.000  0.000  0.000  0.004  0.000  0.000  0.000  0.000  0.000  0.000  0.000  0.000  0.000  0.000  0.000  0.005
    3  0.000  0.003  0.044  0.003  0.000  0.000  0.000  0.000  0.000  0.000  0.000  0.000  0.000  0.000  0.000  0.000  0.050
    4  0.000  0.003  0.044  0.003  0.000  0.000  0.000  0.000  0.000  0.000  0.000  0.000  0.000  0.000  0.000  0.000  0.050
    5  0.000  0.003  0.044  0.003  0.000  0.000  0.000  0.000  0.000  0.000  0.000  0.000  0.000  0.000  0.000  0.000  0.050
    6  0.000  0.003  0.044  0.003  0.000  0.000  0.000  0.000  0.000  0.000  0.000  0.000  0.000  0.000  0.000  0.000  0.050
    7  0.000  0.003  0.044  0.003  0.000  0.000  0.000  0.000  0.000  0.000  0.000  0.000  0.000  0.000  0.000  0.000  0.050
    8  0.000  0.003  0.044  0.003  0.000  0.000  0.000  0.000  0.000  0.000  0.000  0.000  0.000  0.000  0.000  0.000  0.050
    9  0.000  0.003  0.044  0.003  0.000  0.000  0.000  0.000  0.000  0.000  0.000  0.000  0.000  0.000  0.000  0.000  0.050
   10  0.000  0.003  0.044  0.003  0.000  0.000  0.000  0.000  0.000  0.000  0.000  0.000  0.000  0.000  0.000  0.000  0.050
   11  0.000  0.000  0.007  0.000  0.164  0.000  0.000  0.000  0.006  0.000  0.000  0.000  0.001  0.000  0.000  0.000  0.178
   12  0.000  0.000  0.007  0.000  0.164  0.000  0.000  0.000  0.006  0.000  0.000  0.000  0.001  0.000  0.000  0.000  0.178
tot    0.000  0.026  0.364  0.026  0.336  0.000  0.001  0.000  0.012  0.000  0.000  0.000  0.002  0.000  0.000  0.000  0.769
```

In LAK, on a 5×5×3 mesh, the highest filled level is at -0.2062 eV. The settings and the last cycles are below, and then, as a sample of VASP's projections, those of the highest filled band at the first k-point. The atoms are 2 Ga, 8 Br, 2 Ag, in that order.

```
ENCUT = 500
ISMEAR = 0
SIGMA = 0.03
METAGGA = LAK
LORBIT = 1
RWIGS = 1.22 1.2 1.45

       N       E                     dE             d eps       ncg     rms          rms(c)
DAV:  13     0.215208728899E+03   -0.38655E-04   -0.64418E-06  1120   0.144E-02    0.506E-03
DAV:  14     0.215208730895E+03    0.19959E-05   -0.22395E-06  1152   0.173E-02
   1 F= 0.21520873E+03 E0= 0.21520873E+03  d E =-.494827E-24

band    60 # energy   -0.23361786 # occ.  2.00000000
ion      s     py     pz     px    dxy    dyz    dz2    dxz  x2-y2  fy3x2   fxyz   fyz2    fz3   fxz2   fzx2    fx3    tot
    1  0.000  0.000  0.000  0.000  0.004  0.000  0.000  0.000  0.000  0.000  0.000  0.000  0.000  0.000  0.000  0.000  0.005
    2  0.000  0.000  0.000  0.000  0.004  0.000  0.000  0.000  0.000  0.000  0.000  0.000  0.000  0.000  0.000  0.000  0.005
    3  0.000  0.004  0.043  0.003  0.000  0.000  0.000  0.000  0.000  0.000  0.000  0.000  0.000  0.000  0.000  0.000  0.050
    4  0.000  0.004  0.043  0.003  0.000  0.000  0.000  0.000  0.000  0.000  0.000  0.000  0.000  0.000  0.000  0.000  0.050
    5  0.000  0.003  0.043  0.004  0.000  0.000  0.000  0.000  0.000  0.000  0.000  0.000  0.000  0.000  0.000  0.000  0.050
    6  0.000  0.004  0.043  0.003  0.000  0.000  0.000  0.000  0.000  0.000  0.000  0.000  0.000  0.000  0.000  0.000  0.050
    7  0.000  0.003  0.043  0.004  0.000  0.000  0.000  0.000  0.000  0.000  0.000  0.000  0.000  0.000  0.000  0.000  0.050
    8  0.000  0.004  0.043  0.003  0.000  0.000  0.000  0.000  0.000  0.000  0.000  0.000  0.000  0.000  0.000  0.000  0.050
    9  0.000  0.003  0.043  0.004  0.000  0.000  0.000  0.000  0.000  0.000  0.000  0.000  0.000  0.000  0.000  0.000  0.050
   10  0.000  0.003  0.043  0.004  0.000  0.000  0.000  0.000  0.000  0.000  0.000  0.000  0.000  0.000  0.000  0.000  0.050
   11  0.000  0.000  0.007  0.000  0.166  0.000  0.000  0.000  0.006  0.000  0.000  0.000  0.001  0.000  0.000  0.000  0.180
   12  0.000  0.000  0.007  0.000  0.166  0.000  0.000  0.000  0.006  0.000  0.000  0.000  0.001  0.000  0.000  0.000  0.180
tot    0.000  0.026  0.358  0.026  0.341  0.000  0.001  0.000  0.013  0.000  0.000  0.000  0.002  0.000  0.000  0.000  0.768
```

The filled states of r²SCAN, per eV and atom, summed from VASP's projections with a Gaussian of standard deviation 0.15 eV, and the two spectra in barns per eV and atom, are below. Rows with next to no filled states are left out.

| Binding energy (eV) | Ga s | Ga p | Ga d | Br s | Br p | Br d | Ag s | Ag p | Ag d | At 1.5 keV | At 6 keV |
| --- | --- | --- | --- | --- | --- | --- | --- | --- | --- | --- | --- |
| -0.4 | 0.000 | 0.000 | 0.000 | 0.000 | 0.001 | 0.000 | 0.000 | 0.000 | 0.001 | 93.8 | 1.66 |
| -0.2 | 0.000 | 0.000 | 0.000 | 0.000 | 0.033 | 0.000 | 0.000 | 0.001 | 0.031 | 395 | 6.98 |
| 0.0 | 0.000 | 0.001 | 0.002 | 0.000 | 0.271 | 0.001 | 0.000 | 0.011 | 0.258 | 987 | 17.4 |
| 0.2 | 0.001 | 0.002 | 0.005 | 0.001 | 0.586 | 0.002 | 0.001 | 0.024 | 0.576 | 1550 | 27.2 |
| 0.4 | 0.001 | 0.002 | 0.005 | 0.002 | 0.510 | 0.002 | 0.001 | 0.018 | 0.512 | 1700 | 30 |
| 0.6 | 0.001 | 0.002 | 0.005 | 0.003 | 0.460 | 0.002 | 0.002 | 0.008 | 0.450 | 1560 | 27.7 |
| 0.8 | 0.001 | 0.002 | 0.004 | 0.002 | 0.401 | 0.002 | 0.001 | 0.005 | 0.344 | 1400 | 25.7 |
| 1.0 | 0.001 | 0.005 | 0.005 | 0.002 | 0.453 | 0.001 | 0.001 | 0.006 | 0.268 | 1450 | 27.9 |
| 1.2 | 0.002 | 0.011 | 0.010 | 0.004 | 0.787 | 0.002 | 0.002 | 0.010 | 0.399 | 1680 | 33 |
| 1.4 | 0.002 | 0.012 | 0.011 | 0.004 | 0.791 | 0.002 | 0.002 | 0.010 | 0.456 | 1730 | 33.5 |
| 1.6 | 0.002 | 0.009 | 0.006 | 0.003 | 0.452 | 0.001 | 0.002 | 0.005 | 0.330 | 1520 | 28.5 |
| 1.8 | 0.001 | 0.011 | 0.004 | 0.003 | 0.335 | 0.001 | 0.004 | 0.003 | 0.361 | 1400 | 24.8 |
| 2.0 | 0.002 | 0.015 | 0.005 | 0.005 | 0.372 | 0.002 | 0.007 | 0.003 | 0.487 | 1450 | 24.9 |
| 2.2 | 0.002 | 0.015 | 0.006 | 0.005 | 0.375 | 0.002 | 0.009 | 0.003 | 0.451 | 1500 | 26.1 |
| 2.4 | 0.001 | 0.014 | 0.006 | 0.006 | 0.377 | 0.002 | 0.014 | 0.004 | 0.379 | 1670 | 29.8 |
| 2.6 | 0.001 | 0.017 | 0.007 | 0.012 | 0.590 | 0.003 | 0.036 | 0.011 | 0.597 | 2040 | 37.2 |
| 2.8 | 0.002 | 0.033 | 0.009 | 0.014 | 0.787 | 0.004 | 0.040 | 0.015 | 0.781 | 2220 | 41.4 |
| 3.0 | 0.002 | 0.056 | 0.009 | 0.008 | 0.664 | 0.004 | 0.019 | 0.008 | 0.421 | 1900 | 36.8 |
| 3.2 | 0.001 | 0.065 | 0.007 | 0.005 | 0.581 | 0.003 | 0.010 | 0.004 | 0.242 | 1360 | 27.8 |
| 3.4 | 0.000 | 0.046 | 0.004 | 0.003 | 0.349 | 0.002 | 0.003 | 0.002 | 0.121 | 900 | 19.2 |
| 3.6 | 0.000 | 0.031 | 0.001 | 0.001 | 0.221 | 0.001 | 0.005 | 0.004 | 0.075 | 634 | 13.9 |
| 3.8 | 0.000 | 0.040 | 0.001 | 0.001 | 0.297 | 0.002 | 0.014 | 0.006 | 0.094 | 501 | 11.3 |
| 4.0 | 0.000 | 0.022 | 0.001 | 0.001 | 0.170 | 0.001 | 0.014 | 0.003 | 0.042 | 333 | 7.73 |
| 4.2 | 0.000 | 0.004 | 0.000 | 0.000 | 0.032 | 0.000 | 0.004 | 0.000 | 0.005 | 146 | 3.49 |
| 4.4 | 0.000 | 0.000 | 0.000 | 0.000 | 0.002 | 0.000 | 0.000 | 0.000 | 0.000 | 39.2 | 0.965 |
| 5.4 | 0.000 | 0.000 | 0.000 | 0.000 | 0.000 | 0.000 | 0.000 | 0.000 | 0.000 | 36.3 | 1.47 |
| 5.6 | 0.015 | 0.000 | 0.000 | 0.003 | 0.016 | 0.000 | 0.000 | 0.000 | 0.001 | 146 | 5.92 |
| 5.8 | 0.135 | 0.000 | 0.000 | 0.028 | 0.148 | 0.004 | 0.001 | 0.001 | 0.007 | 320 | 12.9 |
| 6.0 | 0.219 | 0.000 | 0.000 | 0.046 | 0.240 | 0.006 | 0.002 | 0.002 | 0.012 | 379 | 15.3 |
| 6.2 | 0.062 | 0.000 | 0.000 | 0.013 | 0.068 | 0.002 | 0.001 | 0.001 | 0.003 | 243 | 9.84 |
| 6.4 | 0.003 | 0.000 | 0.000 | 0.001 | 0.003 | 0.000 | 0.000 | 0.000 | 0.000 | 84.7 | 3.42 |
| 13.2 | 0.000 | 0.000 | 0.000 | 0.000 | 0.000 | 0.000 | 0.000 | 0.000 | 0.000 | 92 | 3.29 |
| 13.4 | 0.000 | 0.000 | 0.020 | 0.026 | 0.000 | 0.000 | 0.000 | 0.000 | 0.000 | 452 | 16.1 |
| 13.6 | 0.000 | 0.004 | 0.303 | 0.380 | 0.001 | 0.000 | 0.001 | 0.001 | 0.002 | 1230 | 43.6 |
| 13.8 | 0.000 | 0.012 | 0.907 | 1.105 | 0.001 | 0.000 | 0.003 | 0.004 | 0.005 | 1880 | 65.8 |
| 14.0 | 0.000 | 0.008 | 0.593 | 0.690 | 0.001 | 0.000 | 0.002 | 0.002 | 0.003 | 1730 | 56.3 |
| 14.2 | 0.000 | 0.001 | 0.232 | 0.104 | 0.000 | 0.000 | 0.000 | 0.000 | 0.000 | 1390 | 31.4 |
| 14.4 | 0.002 | 0.000 | 1.123 | 0.048 | 0.001 | 0.000 | 0.000 | 0.000 | 0.000 | 1630 | 22.5 |
| 14.6 | 0.010 | 0.000 | 1.524 | 0.173 | 0.002 | 0.000 | 0.000 | 0.001 | 0.001 | 2070 | 34.9 |
| 14.8 | 0.028 | 0.002 | 0.646 | 0.597 | 0.006 | 0.001 | 0.001 | 0.002 | 0.002 | 2400 | 57.8 |
| 15.0 | 0.021 | 0.009 | 1.311 | 0.970 | 0.013 | 0.002 | 0.002 | 0.002 | 0.003 | 2620 | 71 |
| 15.2 | 0.004 | 0.009 | 1.256 | 0.672 | 0.011 | 0.002 | 0.002 | 0.001 | 0.002 | 2150 | 56.7 |
| 15.4 | 0.000 | 0.002 | 0.222 | 0.111 | 0.002 | 0.000 | 0.000 | 0.000 | 0.000 | 1080 | 27.3 |
| 15.6 | 0.000 | 0.000 | 0.007 | 0.003 | 0.000 | 0.000 | 0.000 | 0.000 | 0.000 | 309 | 7.56 |

The peaks at 1.5 keV are below. A peak's place in LAK is the energy that has the same share of the electrons above it.

| Phase | Binding energy (eV) | In LAK (eV) | Height (b/eV per atom) | Made of |
| --- | --- | --- | --- | --- |
| GaAgBr4 | 0.4 ± <0.1 | 0.4 | 1700 | Ag d 62%, Br p 37% |
| GaAgBr4 | 1.3 ± <0.1 | 1.3 | 1750 | Br p 49%, Ag d 48% |
| GaAgBr4 | 2.8 ± <0.1 | 2.8 | 2220 | Ag d 58%, Br p 38% |
| GaAgBr4 | 6.0 ± 0.1 | 5.9 | 379 | Br p 49%, Ga s 36%, Br s 11% |
| GaAgBr4 | 13.9 ± <0.1 | 13.9 | 1900 | Br s 52%, Ga d 47% |
| GaAgBr4 | 15.0 ± <0.1 | 15.0 | 2620 | Ga d 59%, Br s 39% |

### CrBr3, a competing phase

In r²SCAN+U, on a 6×5×5 mesh, the highest filled level is at 0.7949 eV. The settings and the last cycles are below, and then, as a sample of VASP's projections, those of the highest filled band of spin up at the first k-point. The atoms are 2 Cr, 6 Br, in that order.

```
ENCUT = 500
ISMEAR = 0
SIGMA = 0.03
ISPIN = 2
LDAU = True
LDAUL = 2 -1
LDAUU = 2.3 0.0
METAGGA = R2SCAN
LORBIT = 1
RWIGS = 1.39 1.2

       N       E                     dE             d eps       ncg     rms          rms(c)
DAV:  16    -0.119439178901E+03    0.45722E-04   -0.72688E-05 17108   0.209E-01    0.396E-02
DAV:  17    -0.119439180542E+03   -0.16412E-05   -0.77951E-05 16648   0.138E-01
   1 F= -.11943918E+03 E0= -.11943918E+03  d E =-.716431E-55  mag=     6.0000

band    38 # energy    0.79485099 # occ.  1.00000000
ion      s     py     pz     px    dxy    dyz    dz2    dxz  x2-y2  fy3x2   fxyz   fyz2    fz3   fxz2   fzx2    fx3    tot
    1  0.000  0.006  0.000  0.000  0.000  0.000  0.000  0.008  0.008  0.000  0.005  0.001  0.000  0.000  0.000  0.000  0.029
    2  0.000  0.006  0.000  0.000  0.000  0.000  0.000  0.008  0.008  0.000  0.005  0.001  0.000  0.000  0.000  0.000  0.029
    3  0.000  0.081  0.000  0.003  0.000  0.000  0.000  0.000  0.000  0.000  0.000  0.000  0.000  0.000  0.000  0.000  0.084
    4  0.000  0.121  0.000  0.006  0.000  0.000  0.000  0.000  0.000  0.000  0.000  0.000  0.000  0.000  0.000  0.000  0.127
    5  0.000  0.115  0.000  0.000  0.000  0.000  0.000  0.000  0.000  0.000  0.000  0.000  0.000  0.000  0.000  0.000  0.116
    6  0.000  0.121  0.000  0.006  0.000  0.000  0.000  0.000  0.000  0.000  0.000  0.000  0.000  0.000  0.000  0.000  0.127
    7  0.000  0.115  0.000  0.000  0.000  0.000  0.000  0.000  0.000  0.000  0.000  0.000  0.000  0.000  0.000  0.000  0.116
    8  0.000  0.081  0.000  0.003  0.000  0.000  0.000  0.000  0.000  0.000  0.000  0.000  0.000  0.000  0.000  0.000  0.084
tot    0.000  0.647  0.001  0.018  0.001  0.001  0.000  0.017  0.016  0.000  0.010  0.002  0.000  0.000  0.000  0.000  0.713
```

In LAK+U, on a 6×5×5 mesh, the highest filled level is at 0.8497 eV. The settings and the last cycles are below, and then, as a sample of VASP's projections, those of the highest filled band of spin up at the first k-point. The atoms are 2 Cr, 6 Br, in that order.

```
ENCUT = 500
ISMEAR = 0
SIGMA = 0.03
ISPIN = 2
LDAU = True
LDAUL = 2 -1
LDAUU = 2.3 0.0
METAGGA = LAK
LORBIT = 1
RWIGS = 1.39 1.2

       N       E                     dE             d eps       ncg     rms          rms(c)
DAV:  18     0.938125569107E+02   -0.12380E-04   -0.26322E-05 13384   0.524E-02    0.581E-03
DAV:  19     0.938125606812E+02    0.37705E-05   -0.19067E-06  9644   0.363E-02
   1 F= 0.93812561E+02 E0= 0.93812561E+02  d E =-.765507E-15  mag=     6.0000

band    38 # energy    0.84967358 # occ.  1.00000000
ion      s     py     pz     px    dxy    dyz    dz2    dxz  x2-y2  fy3x2   fxyz   fyz2    fz3   fxz2   fzx2    fx3    tot
    1  0.000  0.007  0.000  0.000  0.000  0.000  0.000  0.006  0.006  0.000  0.005  0.001  0.000  0.000  0.000  0.000  0.026
    2  0.000  0.007  0.000  0.000  0.000  0.000  0.000  0.006  0.006  0.000  0.005  0.001  0.000  0.000  0.000  0.000  0.026
    3  0.000  0.084  0.000  0.000  0.000  0.000  0.000  0.000  0.000  0.000  0.000  0.000  0.000  0.000  0.000  0.000  0.085
    4  0.000  0.119  0.000  0.000  0.000  0.000  0.000  0.000  0.000  0.000  0.000  0.000  0.000  0.000  0.000  0.000  0.119
    5  0.000  0.121  0.000  0.002  0.000  0.000  0.000  0.000  0.000  0.000  0.000  0.000  0.000  0.000  0.000  0.000  0.124
    6  0.000  0.119  0.000  0.000  0.000  0.000  0.000  0.000  0.000  0.000  0.000  0.000  0.000  0.000  0.000  0.000  0.119
    7  0.000  0.121  0.000  0.002  0.000  0.000  0.000  0.000  0.000  0.000  0.000  0.000  0.000  0.000  0.000  0.000  0.124
    8  0.000  0.084  0.000  0.000  0.000  0.000  0.000  0.000  0.000  0.000  0.000  0.000  0.000  0.000  0.000  0.000  0.085
tot    0.000  0.662  0.001  0.005  0.000  0.002  0.000  0.013  0.013  0.000  0.011  0.002  0.000  0.000  0.000  0.000  0.709
```

The filled states of r²SCAN+U, per eV and atom, summed from VASP's projections with a Gaussian of standard deviation 0.15 eV, and the two spectra in barns per eV and atom, are below. Rows with next to no filled states are left out.

| Binding energy (eV) | Cr s | Cr p | Cr d | Cr f | Br s | Br p | Br d | At 1.5 keV | At 6 keV |
| --- | --- | --- | --- | --- | --- | --- | --- | --- | --- |
| -0.4 | 0.000 | 0.000 | 0.000 | 0.000 | 0.000 | 0.002 | 0.000 | 44.2 | 1.17 |
| -0.2 | 0.000 | 0.001 | 0.007 | 0.001 | 0.000 | 0.047 | 0.000 | 178 | 4.73 |
| 0.0 | 0.000 | 0.004 | 0.046 | 0.004 | 0.000 | 0.307 | 0.000 | 450 | 12 |
| 0.2 | 0.000 | 0.008 | 0.092 | 0.007 | 0.001 | 0.658 | 0.001 | 773 | 20.6 |
| 0.4 | 0.001 | 0.009 | 0.120 | 0.007 | 0.003 | 0.860 | 0.002 | 981 | 26.2 |
| 0.6 | 0.002 | 0.010 | 0.115 | 0.005 | 0.004 | 0.823 | 0.002 | 996 | 26.6 |
| 0.8 | 0.001 | 0.012 | 0.116 | 0.005 | 0.004 | 0.621 | 0.002 | 911 | 24.2 |
| 1.0 | 0.001 | 0.019 | 0.182 | 0.005 | 0.004 | 0.622 | 0.002 | 860 | 22.6 |
| 1.2 | 0.001 | 0.028 | 0.196 | 0.006 | 0.004 | 0.641 | 0.003 | 853 | 22.3 |
| 1.4 | 0.002 | 0.031 | 0.204 | 0.006 | 0.004 | 0.607 | 0.002 | 843 | 21.9 |
| 1.6 | 0.002 | 0.030 | 0.286 | 0.005 | 0.005 | 0.595 | 0.003 | 830 | 21.3 |
| 1.8 | 0.003 | 0.023 | 0.337 | 0.004 | 0.005 | 0.560 | 0.003 | 823 | 20.9 |
| 2.0 | 0.008 | 0.016 | 0.461 | 0.003 | 0.006 | 0.576 | 0.004 | 820 | 20.6 |
| 2.2 | 0.011 | 0.014 | 0.550 | 0.002 | 0.006 | 0.559 | 0.005 | 789 | 19.6 |
| 2.4 | 0.011 | 0.016 | 0.388 | 0.002 | 0.005 | 0.460 | 0.005 | 728 | 18.2 |
| 2.6 | 0.010 | 0.021 | 0.306 | 0.001 | 0.006 | 0.467 | 0.005 | 685 | 17.4 |
| 2.8 | 0.007 | 0.026 | 0.265 | 0.001 | 0.006 | 0.463 | 0.004 | 667 | 17.1 |
| 3.0 | 0.004 | 0.031 | 0.176 | 0.001 | 0.005 | 0.456 | 0.004 | 666 | 17.2 |
| 3.2 | 0.005 | 0.038 | 0.189 | 0.001 | 0.006 | 0.481 | 0.004 | 684 | 17.8 |
| 3.4 | 0.015 | 0.041 | 0.238 | 0.001 | 0.010 | 0.513 | 0.004 | 682 | 18 |
| 3.6 | 0.026 | 0.028 | 0.212 | 0.001 | 0.012 | 0.434 | 0.004 | 618 | 16.6 |
| 3.8 | 0.034 | 0.012 | 0.172 | 0.000 | 0.011 | 0.313 | 0.003 | 517 | 14.3 |
| 4.0 | 0.053 | 0.004 | 0.108 | 0.000 | 0.012 | 0.286 | 0.003 | 425 | 12.1 |
| 4.2 | 0.050 | 0.001 | 0.059 | 0.000 | 0.008 | 0.214 | 0.002 | 331 | 9.71 |
| 4.4 | 0.040 | 0.000 | 0.046 | 0.000 | 0.005 | 0.148 | 0.002 | 226 | 6.72 |
| 4.6 | 0.019 | 0.000 | 0.021 | 0.000 | 0.002 | 0.066 | 0.001 | 123 | 3.65 |
| 4.8 | 0.002 | 0.000 | 0.002 | 0.000 | 0.000 | 0.008 | 0.000 | 45.8 | 1.37 |
| 13.4 | 0.000 | 0.000 | 0.000 | 0.000 | 0.002 | 0.000 | 0.000 | 111 | 6.66 |
| 13.6 | 0.000 | 0.000 | 0.002 | 0.000 | 0.081 | 0.000 | 0.000 | 487 | 29.2 |
| 13.8 | 0.000 | 0.006 | 0.015 | 0.001 | 0.767 | 0.001 | 0.000 | 1240 | 74.1 |
| 14.0 | 0.002 | 0.021 | 0.027 | 0.004 | 1.807 | 0.004 | 0.000 | 1860 | 112 |
| 14.2 | 0.005 | 0.021 | 0.012 | 0.004 | 1.398 | 0.004 | 0.000 | 1760 | 106 |
| 14.4 | 0.008 | 0.009 | 0.002 | 0.001 | 0.607 | 0.003 | 0.000 | 1180 | 70.6 |
| 14.6 | 0.012 | 0.003 | 0.001 | 0.000 | 0.387 | 0.003 | 0.000 | 709 | 42.4 |
| 14.8 | 0.013 | 0.002 | 0.000 | 0.000 | 0.324 | 0.002 | 0.000 | 450 | 26.9 |
| 15.0 | 0.007 | 0.000 | 0.000 | 0.000 | 0.151 | 0.001 | 0.000 | 254 | 15.2 |
| 15.2 | 0.001 | 0.000 | 0.000 | 0.000 | 0.026 | 0.000 | 0.000 | 103 | 6.13 |
| 15.4 | 0.000 | 0.000 | 0.000 | 0.000 | 0.001 | 0.000 | 0.000 | 26.5 | 1.58 |

The peaks at 1.5 keV are below. A peak's place in LAK is the energy that has the same share of the electrons above it.

| Phase | Binding energy (eV) | In LAK (eV) | Height (b/eV per atom) | Made of |
| --- | --- | --- | --- | --- |
| CrBr3 | 0.5 ± <0.1 | 0.5 | 1010 | Br p 97% |
| CrBr3 | 14.1 ± <0.1 | 14.1 | 1910 | Br s 99% |

### AlAgBr4, a competing phase

In r²SCAN, on a 5×5×3 mesh, the highest filled level is at -0.3084 eV. The settings and the last cycles are below, and then, as a sample of VASP's projections, those of the highest filled band at the first k-point. The atoms are 2 Al, 8 Br, 2 Ag, in that order.

```
ENCUT = 500
ISMEAR = 0
SIGMA = 0.03
METAGGA = R2SCAN
LORBIT = 1
RWIGS = 1.21 1.2 1.45

       N       E                     dE             d eps       ncg     rms          rms(c)
DAV:   7    -0.170400912196E+03   -0.45392E-04   -0.98607E-05  2056   0.931E-02    0.201E-02
DAV:   8    -0.170400914324E+03   -0.21275E-05   -0.24679E-05  1240   0.135E-01
   1 F= -.17040091E+03 E0= -.17040091E+03  d E =-.131651E-11

band    50 # energy   -0.45223785 # occ.  2.00000000
ion      s     py     pz     px    dxy    dyz    dz2    dxz  x2-y2  fy3x2   fxyz   fyz2    fz3   fxz2   fzx2    fx3    tot
    1  0.000  0.000  0.000  0.000  0.004  0.000  0.000  0.000  0.000  0.000  0.000  0.000  0.000  0.000  0.000  0.000  0.005
    2  0.000  0.000  0.000  0.000  0.004  0.000  0.000  0.000  0.000  0.000  0.000  0.000  0.000  0.000  0.000  0.000  0.005
    3  0.000  0.005  0.037  0.004  0.000  0.000  0.000  0.000  0.000  0.000  0.000  0.000  0.000  0.000  0.000  0.000  0.047
    4  0.000  0.005  0.037  0.004  0.000  0.000  0.000  0.000  0.000  0.000  0.000  0.000  0.000  0.000  0.000  0.000  0.047
    5  0.000  0.005  0.037  0.004  0.000  0.000  0.000  0.000  0.000  0.000  0.000  0.000  0.000  0.000  0.000  0.000  0.047
    6  0.000  0.005  0.037  0.004  0.000  0.000  0.000  0.000  0.000  0.000  0.000  0.000  0.000  0.000  0.000  0.000  0.047
    7  0.000  0.004  0.037  0.005  0.000  0.000  0.000  0.000  0.000  0.000  0.000  0.000  0.000  0.000  0.000  0.000  0.047
    8  0.000  0.004  0.037  0.005  0.000  0.000  0.000  0.000  0.000  0.000  0.000  0.000  0.000  0.000  0.000  0.000  0.047
    9  0.000  0.004  0.037  0.005  0.000  0.000  0.000  0.000  0.000  0.000  0.000  0.000  0.000  0.000  0.000  0.000  0.047
   10  0.000  0.004  0.037  0.005  0.000  0.000  0.000  0.000  0.000  0.000  0.000  0.000  0.000  0.000  0.000  0.000  0.047
   11  0.000  0.000  0.008  0.000  0.173  0.000  0.000  0.000  0.009  0.000  0.000  0.000  0.001  0.000  0.000  0.000  0.190
   12  0.000  0.000  0.008  0.000  0.173  0.000  0.000  0.000  0.009  0.000  0.000  0.000  0.001  0.000  0.000  0.000  0.190
tot    0.000  0.036  0.316  0.036  0.354  0.000  0.002  0.000  0.018  0.000  0.000  0.000  0.002  0.000  0.000  0.000  0.766
```

In LAK, on a 5×5×3 mesh, the highest filled level is at -0.2634 eV. The settings and the last cycles are below, and then, as a sample of VASP's projections, those of the highest filled band at the first k-point. The atoms are 2 Al, 8 Br, 2 Ag, in that order.

```
ENCUT = 500
ISMEAR = 0
SIGMA = 0.03
METAGGA = LAK
LORBIT = 1
RWIGS = 1.21 1.2 1.45

       N       E                     dE             d eps       ncg     rms          rms(c)
DAV:  11     0.180156064953E+03    0.32101E-04   -0.22669E-05  1136   0.126E-01    0.129E-02
DAV:  12     0.180156066676E+03    0.17228E-05   -0.71690E-05  1688   0.609E-02
   1 F= 0.18015607E+03 E0= 0.18015607E+03  d E =-.523490E-16

band    50 # energy   -0.40389517 # occ.  2.00000000
ion      s     py     pz     px    dxy    dyz    dz2    dxz  x2-y2  fy3x2   fxyz   fyz2    fz3   fxz2   fzx2    fx3    tot
    1  0.000  0.000  0.000  0.000  0.004  0.000  0.000  0.000  0.000  0.000  0.000  0.000  0.000  0.000  0.000  0.000  0.005
    2  0.000  0.000  0.000  0.000  0.004  0.000  0.000  0.000  0.000  0.000  0.000  0.000  0.000  0.000  0.000  0.000  0.005
    3  0.000  0.005  0.037  0.004  0.000  0.000  0.000  0.000  0.000  0.000  0.000  0.000  0.000  0.000  0.000  0.000  0.046
    4  0.000  0.005  0.037  0.004  0.000  0.000  0.000  0.000  0.000  0.000  0.000  0.000  0.000  0.000  0.000  0.000  0.046
    5  0.000  0.005  0.037  0.004  0.000  0.000  0.000  0.000  0.000  0.000  0.000  0.000  0.000  0.000  0.000  0.000  0.046
    6  0.000  0.005  0.037  0.004  0.000  0.000  0.000  0.000  0.000  0.000  0.000  0.000  0.000  0.000  0.000  0.000  0.046
    7  0.000  0.004  0.037  0.005  0.000  0.000  0.000  0.000  0.000  0.000  0.000  0.000  0.000  0.000  0.000  0.000  0.046
    8  0.000  0.004  0.037  0.005  0.000  0.000  0.000  0.000  0.000  0.000  0.000  0.000  0.000  0.000  0.000  0.000  0.046
    9  0.000  0.004  0.037  0.005  0.000  0.000  0.000  0.000  0.000  0.000  0.000  0.000  0.000  0.000  0.000  0.000  0.046
   10  0.000  0.004  0.037  0.005  0.000  0.000  0.000  0.000  0.000  0.000  0.000  0.000  0.000  0.000  0.000  0.000  0.046
   11  0.000  0.000  0.008  0.000  0.174  0.000  0.000  0.000  0.009  0.000  0.000  0.000  0.001  0.000  0.000  0.000  0.193
   12  0.000  0.000  0.008  0.000  0.174  0.000  0.000  0.000  0.009  0.000  0.000  0.000  0.001  0.000  0.000  0.000  0.193
tot    0.000  0.037  0.310  0.037  0.357  0.000  0.002  0.000  0.019  0.000  0.000  0.000  0.002  0.000  0.000  0.000  0.765
```

The filled states of r²SCAN, per eV and atom, summed from VASP's projections with a Gaussian of standard deviation 0.15 eV, and the two spectra in barns per eV and atom, are below. Rows with next to no filled states are left out.

| Binding energy (eV) | Al s | Al p | Al d | Br s | Br p | Br d | Ag s | Ag p | Ag d | At 1.5 keV | At 6 keV |
| --- | --- | --- | --- | --- | --- | --- | --- | --- | --- | --- | --- |
| -0.4 | 0.000 | 0.000 | 0.000 | 0.000 | 0.001 | 0.000 | 0.000 | 0.000 | 0.001 | 74.2 | 1.31 |
| -0.2 | 0.000 | 0.000 | 0.000 | 0.000 | 0.024 | 0.000 | 0.000 | 0.001 | 0.023 | 329 | 5.8 |
| 0.0 | 0.000 | 0.001 | 0.001 | 0.000 | 0.215 | 0.001 | 0.000 | 0.009 | 0.210 | 868 | 15.3 |
| 0.2 | 0.001 | 0.002 | 0.005 | 0.001 | 0.530 | 0.002 | 0.001 | 0.022 | 0.533 | 1440 | 25.3 |
| 0.4 | 0.001 | 0.002 | 0.006 | 0.002 | 0.516 | 0.003 | 0.002 | 0.018 | 0.529 | 1670 | 29.3 |
| 0.6 | 0.001 | 0.002 | 0.005 | 0.003 | 0.452 | 0.003 | 0.002 | 0.009 | 0.468 | 1590 | 27.8 |
| 0.8 | 0.001 | 0.002 | 0.004 | 0.003 | 0.409 | 0.002 | 0.002 | 0.006 | 0.402 | 1420 | 25.4 |
| 1.0 | 0.000 | 0.003 | 0.004 | 0.002 | 0.370 | 0.001 | 0.001 | 0.004 | 0.276 | 1420 | 26.3 |
| 1.2 | 0.001 | 0.009 | 0.009 | 0.004 | 0.655 | 0.002 | 0.001 | 0.007 | 0.411 | 1660 | 31.5 |
| 1.4 | 0.002 | 0.011 | 0.012 | 0.005 | 0.820 | 0.003 | 0.002 | 0.009 | 0.533 | 1820 | 34.5 |
| 1.6 | 0.002 | 0.008 | 0.008 | 0.003 | 0.556 | 0.002 | 0.002 | 0.006 | 0.409 | 1660 | 30.9 |
| 1.8 | 0.001 | 0.008 | 0.005 | 0.003 | 0.363 | 0.001 | 0.004 | 0.003 | 0.356 | 1440 | 26 |
| 2.0 | 0.001 | 0.013 | 0.006 | 0.005 | 0.377 | 0.002 | 0.007 | 0.003 | 0.432 | 1380 | 24.3 |
| 2.2 | 0.001 | 0.013 | 0.006 | 0.005 | 0.383 | 0.002 | 0.008 | 0.003 | 0.384 | 1400 | 25 |
| 2.4 | 0.001 | 0.013 | 0.006 | 0.006 | 0.404 | 0.002 | 0.012 | 0.004 | 0.363 | 1600 | 29 |
| 2.6 | 0.001 | 0.015 | 0.007 | 0.012 | 0.594 | 0.003 | 0.028 | 0.011 | 0.591 | 1970 | 36.3 |
| 2.8 | 0.002 | 0.026 | 0.009 | 0.014 | 0.779 | 0.005 | 0.037 | 0.014 | 0.745 | 2150 | 40.4 |
| 3.0 | 0.002 | 0.053 | 0.010 | 0.008 | 0.699 | 0.004 | 0.022 | 0.008 | 0.404 | 1860 | 36.5 |
| 3.2 | 0.002 | 0.064 | 0.008 | 0.006 | 0.642 | 0.004 | 0.012 | 0.005 | 0.248 | 1370 | 28.3 |
| 3.4 | 0.001 | 0.044 | 0.004 | 0.003 | 0.388 | 0.002 | 0.005 | 0.003 | 0.133 | 920 | 19.7 |
| 3.6 | 0.000 | 0.029 | 0.001 | 0.001 | 0.232 | 0.001 | 0.005 | 0.004 | 0.079 | 639 | 14 |
| 3.8 | 0.000 | 0.037 | 0.001 | 0.002 | 0.304 | 0.002 | 0.015 | 0.006 | 0.095 | 491 | 11.1 |
| 4.0 | 0.000 | 0.020 | 0.001 | 0.001 | 0.169 | 0.001 | 0.014 | 0.003 | 0.041 | 320 | 7.42 |
| 4.2 | 0.000 | 0.003 | 0.000 | 0.000 | 0.030 | 0.000 | 0.004 | 0.000 | 0.005 | 138 | 3.3 |
| 4.4 | 0.000 | 0.000 | 0.000 | 0.000 | 0.002 | 0.000 | 0.000 | 0.000 | 0.000 | 39.4 | 0.983 |
| 4.8 | 0.006 | 0.000 | 0.000 | 0.001 | 0.012 | 0.000 | 0.000 | 0.000 | 0.001 | 115 | 3.35 |
| 5.0 | 0.075 | 0.000 | 0.000 | 0.016 | 0.144 | 0.003 | 0.002 | 0.001 | 0.010 | 274 | 7.99 |
| 5.2 | 0.158 | 0.000 | 0.000 | 0.034 | 0.304 | 0.005 | 0.004 | 0.003 | 0.021 | 357 | 10.4 |
| 5.4 | 0.059 | 0.000 | 0.000 | 0.013 | 0.115 | 0.002 | 0.001 | 0.001 | 0.008 | 253 | 7.38 |
| 5.6 | 0.004 | 0.000 | 0.000 | 0.001 | 0.008 | 0.000 | 0.000 | 0.000 | 0.001 | 97.5 | 2.84 |
| 13.8 | 0.000 | 0.000 | 0.000 | 0.008 | 0.000 | 0.000 | 0.000 | 0.000 | 0.000 | 222 | 13.3 |
| 14.0 | 0.000 | 0.003 | 0.001 | 0.234 | 0.001 | 0.000 | 0.000 | 0.001 | 0.001 | 783 | 46.9 |
| 14.2 | 0.000 | 0.017 | 0.007 | 1.387 | 0.004 | 0.000 | 0.003 | 0.004 | 0.005 | 1550 | 92.8 |
| 14.4 | 0.002 | 0.021 | 0.008 | 1.687 | 0.005 | 0.000 | 0.004 | 0.005 | 0.006 | 1800 | 108 |
| 14.6 | 0.014 | 0.006 | 0.002 | 0.739 | 0.004 | 0.000 | 0.002 | 0.002 | 0.002 | 1390 | 82.9 |
| 14.8 | 0.025 | 0.000 | 0.000 | 0.599 | 0.005 | 0.000 | 0.002 | 0.001 | 0.002 | 854 | 50.8 |
| 15.0 | 0.009 | 0.000 | 0.000 | 0.216 | 0.002 | 0.000 | 0.001 | 0.000 | 0.001 | 430 | 25.5 |
| 15.2 | 0.001 | 0.000 | 0.000 | 0.017 | 0.000 | 0.000 | 0.000 | 0.000 | 0.000 | 149 | 8.81 |

The peaks at 1.5 keV are below. A peak's place in LAK is the energy that has the same share of the electrons above it.

| Phase | Binding energy (eV) | In LAK (eV) | Height (b/eV per atom) | Made of |
| --- | --- | --- | --- | --- |
| AlAgBr4 | 0.4 ± <0.1 | 0.4 | 1670 | Ag d 63%, Br p 36% |
| AlAgBr4 | 1.4 ± <0.1 | 1.4 | 1820 | Ag d 53%, Br p 46% |
| AlAgBr4 | 2.8 ± <0.1 | 2.8 | 2150 | Ag d 57%, Br p 40% |
| AlAgBr4 | 5.2 ± <0.1 | 5.2 | 357 | Br p 64%, Al s 19% |
| AlAgBr4 | 14.4 ± <0.1 | 14.4 | 1800 | Br s 99% |

### Al2O3, a competing phase

In r²SCAN, on a 8×7×6 mesh, the highest filled level is at 6.6350 eV. The settings and the last cycles are below, and then, as a sample of VASP's projections, those of the highest filled band at the first k-point. The atoms are 6 O, 4 Al, in that order.

```
ENCUT = 500
ISMEAR = 0
SIGMA = 0.03
METAGGA = R2SCAN
LORBIT = 1
RWIGS = 0.85 1.21

       N       E                     dE             d eps       ncg     rms          rms(c)
DAV:   5    -0.963256030706E+02    0.22458E-03   -0.32339E-03 18344   0.422E-01    0.256E-02
DAV:   6    -0.963256020122E+02    0.10584E-05   -0.65682E-05 13936   0.731E-02
   1 F= -.96325602E+02 E0= -.96325602E+02  d E =-.131246E-28

band    24 # energy    6.63500048 # occ.  2.00000000
ion      s     py     pz     px    dxy    dyz    dz2    dxz  x2-y2    tot
    1  0.000  0.000  0.124  0.000  0.000  0.000  0.000  0.000  0.000  0.124
    2  0.000  0.000  0.124  0.000  0.000  0.000  0.000  0.000  0.000  0.124
    3  0.000  0.000  0.124  0.000  0.000  0.000  0.000  0.000  0.000  0.124
    4  0.000  0.000  0.124  0.000  0.000  0.000  0.000  0.000  0.000  0.124
    5  0.000  0.000  0.124  0.000  0.000  0.000  0.000  0.000  0.000  0.124
    6  0.000  0.000  0.124  0.000  0.000  0.000  0.000  0.000  0.000  0.124
    7  0.003  0.000  0.007  0.000  0.000  0.000  0.002  0.000  0.000  0.012
    8  0.003  0.000  0.007  0.000  0.000  0.000  0.002  0.000  0.000  0.012
    9  0.003  0.000  0.007  0.000  0.000  0.000  0.002  0.000  0.000  0.012
   10  0.003  0.000  0.007  0.000  0.000  0.000  0.002  0.000  0.000  0.012
tot    0.012  0.001  0.770  0.001  0.000  0.000  0.009  0.000  0.000  0.793
```

In LAK, on a 8×7×6 mesh, the highest filled level is at 6.7394 eV. The settings and the last cycles are below, and then, as a sample of VASP's projections, those of the highest filled band at the first k-point. The atoms are 6 O, 4 Al, in that order.

```
ENCUT = 500
ISMEAR = 0
SIGMA = 0.03
METAGGA = LAK
LORBIT = 1
RWIGS = 0.85 1.21

       N       E                     dE             d eps       ncg     rms          rms(c)
DAV:   7    -0.727566080853E+02   -0.32474E-04   -0.38548E-05 12952   0.741E-02    0.768E-03
DAV:   8    -0.727566123543E+02   -0.42691E-05   -0.10487E-05 10200   0.249E-02
   1 F= -.72756612E+02 E0= -.72756612E+02  d E =-.250896E-13

band    24 # energy    6.73937947 # occ.  2.00000000
ion      s     py     pz     px    dxy    dyz    dz2    dxz  x2-y2    tot
    1  0.000  0.000  0.123  0.000  0.000  0.000  0.000  0.000  0.000  0.123
    2  0.000  0.000  0.123  0.000  0.000  0.000  0.000  0.000  0.000  0.123
    3  0.000  0.000  0.123  0.000  0.000  0.000  0.000  0.000  0.000  0.123
    4  0.000  0.000  0.124  0.000  0.000  0.000  0.000  0.000  0.000  0.124
    5  0.000  0.000  0.124  0.000  0.000  0.000  0.000  0.000  0.000  0.124
    6  0.000  0.000  0.123  0.000  0.000  0.000  0.000  0.000  0.000  0.123
    7  0.003  0.000  0.007  0.000  0.000  0.000  0.002  0.000  0.000  0.012
    8  0.003  0.000  0.007  0.000  0.000  0.000  0.002  0.000  0.000  0.012
    9  0.003  0.000  0.007  0.000  0.000  0.000  0.002  0.000  0.000  0.012
   10  0.003  0.000  0.007  0.000  0.000  0.000  0.002  0.000  0.000  0.012
tot    0.013  0.001  0.766  0.001  0.000  0.000  0.009  0.000  0.000  0.790
```

The filled states of r²SCAN, per eV and atom, summed from VASP's projections with a Gaussian of standard deviation 0.15 eV, and the two spectra in barns per eV and atom, are below. Rows with next to no filled states are left out.

| Binding energy (eV) | O s | O p | Al s | Al p | Al d | At 1.5 keV | At 6 keV |
| --- | --- | --- | --- | --- | --- | --- | --- |
| -0.2 | 0.000 | 0.016 | 0.000 | 0.000 | 0.000 | 6.09 | 0.0384 |
| 0.0 | 0.000 | 0.134 | 0.001 | 0.004 | 0.005 | 17.9 | 0.114 |
| 0.2 | 0.000 | 0.409 | 0.003 | 0.014 | 0.015 | 34.6 | 0.223 |
| 0.4 | 0.001 | 0.579 | 0.004 | 0.020 | 0.024 | 47.9 | 0.309 |
| 0.6 | 0.001 | 0.589 | 0.003 | 0.021 | 0.028 | 52.9 | 0.34 |
| 0.8 | 0.002 | 0.565 | 0.002 | 0.020 | 0.032 | 52.7 | 0.338 |
| 1.0 | 0.002 | 0.512 | 0.003 | 0.018 | 0.035 | 52.7 | 0.344 |
| 1.2 | 0.002 | 0.568 | 0.004 | 0.025 | 0.046 | 56.1 | 0.377 |
| 1.4 | 0.002 | 0.660 | 0.005 | 0.036 | 0.055 | 59.4 | 0.416 |
| 1.6 | 0.003 | 0.559 | 0.005 | 0.038 | 0.043 | 58.2 | 0.437 |
| 1.8 | 0.003 | 0.468 | 0.007 | 0.037 | 0.035 | 54.7 | 0.453 |
| 2.0 | 0.003 | 0.422 | 0.009 | 0.039 | 0.030 | 53.5 | 0.492 |
| 2.2 | 0.004 | 0.428 | 0.012 | 0.048 | 0.025 | 54.1 | 0.542 |
| 2.4 | 0.004 | 0.406 | 0.014 | 0.050 | 0.021 | 52.5 | 0.564 |
| 2.6 | 0.004 | 0.312 | 0.014 | 0.039 | 0.016 | 47.1 | 0.541 |
| 2.8 | 0.004 | 0.250 | 0.013 | 0.032 | 0.013 | 41 | 0.496 |
| 3.0 | 0.004 | 0.215 | 0.011 | 0.028 | 0.012 | 37 | 0.463 |
| 3.2 | 0.006 | 0.208 | 0.011 | 0.028 | 0.012 | 35.4 | 0.452 |
| 3.4 | 0.006 | 0.199 | 0.010 | 0.029 | 0.012 | 34.8 | 0.446 |
| 3.6 | 0.006 | 0.183 | 0.008 | 0.028 | 0.011 | 35.5 | 0.455 |
| 3.8 | 0.007 | 0.204 | 0.010 | 0.032 | 0.012 | 39.3 | 0.507 |
| 4.0 | 0.008 | 0.259 | 0.014 | 0.043 | 0.016 | 44.1 | 0.57 |
| 4.2 | 0.008 | 0.279 | 0.015 | 0.049 | 0.017 | 44.2 | 0.565 |
| 4.4 | 0.005 | 0.207 | 0.010 | 0.038 | 0.012 | 38.7 | 0.489 |
| 4.6 | 0.004 | 0.167 | 0.008 | 0.034 | 0.010 | 35.2 | 0.459 |
| 4.8 | 0.005 | 0.175 | 0.013 | 0.038 | 0.009 | 39 | 0.559 |
| 5.0 | 0.008 | 0.215 | 0.023 | 0.044 | 0.012 | 46.6 | 0.738 |
| 5.2 | 0.009 | 0.210 | 0.030 | 0.039 | 0.012 | 52 | 0.901 |
| 5.4 | 0.008 | 0.162 | 0.035 | 0.024 | 0.009 | 56.3 | 1.06 |
| 5.6 | 0.008 | 0.186 | 0.048 | 0.026 | 0.010 | 64.8 | 1.3 |
| 5.8 | 0.008 | 0.230 | 0.065 | 0.031 | 0.012 | 75.3 | 1.56 |
| 6.0 | 0.008 | 0.237 | 0.074 | 0.030 | 0.011 | 80 | 1.69 |
| 6.2 | 0.006 | 0.220 | 0.074 | 0.027 | 0.010 | 72.9 | 1.56 |
| 6.4 | 0.003 | 0.143 | 0.051 | 0.016 | 0.006 | 54.6 | 1.19 |
| 6.6 | 0.001 | 0.074 | 0.030 | 0.007 | 0.003 | 33.3 | 0.74 |
| 6.8 | 0.000 | 0.029 | 0.013 | 0.002 | 0.001 | 16.5 | 0.376 |
| 7.0 | 0.000 | 0.007 | 0.003 | 0.000 | 0.000 | 6.38 | 0.149 |
| 7.2 | 0.000 | 0.001 | 0.000 | 0.000 | 0.000 | 1.79 | 0.0424 |
| 16.8 | 0.001 | 0.000 | 0.000 | 0.000 | 0.000 | 31.3 | 0.611 |
| 17.0 | 0.032 | 0.000 | 0.000 | 0.001 | 0.002 | 135 | 2.64 |
| 17.2 | 0.280 | 0.000 | 0.002 | 0.008 | 0.015 | 350 | 6.84 |
| 17.4 | 0.641 | 0.000 | 0.006 | 0.021 | 0.030 | 580 | 11.3 |
| 17.6 | 0.687 | 0.001 | 0.008 | 0.030 | 0.026 | 680 | 13.3 |
| 17.8 | 0.588 | 0.001 | 0.008 | 0.035 | 0.015 | 632 | 12.3 |
| 18.0 | 0.463 | 0.001 | 0.008 | 0.032 | 0.008 | 510 | 9.97 |
| 18.2 | 0.311 | 0.001 | 0.009 | 0.022 | 0.004 | 376 | 7.35 |
| 18.4 | 0.207 | 0.001 | 0.008 | 0.014 | 0.003 | 272 | 5.35 |
| 18.6 | 0.171 | 0.001 | 0.010 | 0.011 | 0.002 | 221 | 4.35 |
| 18.8 | 0.177 | 0.001 | 0.013 | 0.010 | 0.002 | 205 | 4.07 |
| 19.0 | 0.177 | 0.001 | 0.016 | 0.009 | 0.002 | 195 | 3.88 |
| 19.2 | 0.149 | 0.001 | 0.016 | 0.007 | 0.001 | 172 | 3.44 |
| 19.4 | 0.115 | 0.001 | 0.014 | 0.004 | 0.001 | 141 | 2.83 |
| 19.6 | 0.090 | 0.000 | 0.012 | 0.003 | 0.000 | 110 | 2.22 |
| 19.8 | 0.067 | 0.000 | 0.010 | 0.002 | 0.000 | 82.1 | 1.67 |
| 20.0 | 0.046 | 0.000 | 0.008 | 0.001 | 0.000 | 55 | 1.12 |
| 20.2 | 0.020 | 0.000 | 0.004 | 0.000 | 0.000 | 29.7 | 0.607 |
| 20.4 | 0.004 | 0.000 | 0.001 | 0.000 | 0.000 | 11.6 | 0.237 |

The peaks at 1.5 keV are below. A peak's place in LAK is the energy that has the same share of the electrons above it.

| Phase | Binding energy (eV) | In LAK (eV) | Height (b/eV per atom) | Made of |
| --- | --- | --- | --- | --- |
| Al2O3 | 1.4 ± <0.1 | 1.4 | 59.4 | O p 81% |
| Al2O3 | 4.1 ± <0.1 | 4.1 | 45.1 | O p 45%, Al s 20%, O s 19%, Al p 16% |
| Al2O3 | 6.0 ± 0.1 | 5.9 | 80 | Al s 61%, O p 23%, O s 10% |
| Al2O3 | 17.6 ± 0.5 | 18.1 | 680 | O s 99% |

### GaBr3, a competing phase

In r²SCAN, on a 5×4×3 mesh, the highest filled level is at -0.5830 eV. The settings and the last cycles are below, and then, as a sample of VASP's projections, those of the highest filled band at the first k-point. The atoms are 4 Ga, 12 Br, in that order.

```
ENCUT = 500
ISMEAR = 0
SIGMA = 0.03
METAGGA = R2SCAN
LORBIT = 1
RWIGS = 1.22 1.2

       N       E                     dE             d eps       ncg     rms          rms(c)
DAV:  12    -0.219853042617E+03    0.41518E-04   -0.24794E-06  2428   0.227E-02    0.289E-03
DAV:  13    -0.219853045811E+03   -0.31945E-05   -0.20462E-06  2433   0.100E-02
   1 F= -.21985305E+03 E0= -.21985305E+03  d E =-.369577E-17

band    68 # energy   -0.58467421 # occ.  2.00000000
ion      s     py     pz     px    dxy    dyz    dz2    dxz  x2-y2    tot
    1  0.000  0.000  0.000  0.000  0.000  0.000  0.001  0.001  0.000  0.003
    2  0.000  0.000  0.000  0.000  0.000  0.000  0.001  0.001  0.000  0.003
    3  0.000  0.000  0.000  0.000  0.000  0.000  0.001  0.001  0.000  0.003
    4  0.000  0.000  0.000  0.000  0.000  0.000  0.001  0.001  0.000  0.003
    5  0.000  0.050  0.010  0.000  0.000  0.000  0.000  0.000  0.000  0.060
    6  0.000  0.050  0.010  0.000  0.000  0.000  0.000  0.000  0.000  0.060
    7  0.000  0.050  0.010  0.000  0.000  0.000  0.000  0.000  0.000  0.060
    8  0.000  0.050  0.010  0.000  0.000  0.000  0.000  0.000  0.000  0.060
    9  0.000  0.044  0.005  0.036  0.000  0.000  0.000  0.000  0.000  0.086
   10  0.000  0.044  0.005  0.036  0.000  0.000  0.000  0.000  0.000  0.086
   11  0.000  0.044  0.005  0.036  0.000  0.000  0.000  0.000  0.000  0.086
   12  0.000  0.044  0.005  0.036  0.000  0.000  0.000  0.000  0.000  0.086
   13  0.000  0.006  0.005  0.002  0.000  0.000  0.000  0.000  0.000  0.012
   14  0.000  0.006  0.005  0.002  0.000  0.000  0.000  0.000  0.000  0.012
   15  0.000  0.006  0.005  0.002  0.000  0.000  0.000  0.000  0.000  0.012
   16  0.000  0.006  0.005  0.002  0.000  0.000  0.000  0.000  0.000  0.012
tot    0.000  0.399  0.082  0.155  0.000  0.000  0.004  0.003  0.002  0.645
```

In LAK, on a 5×4×3 mesh, the highest filled level is at -0.5346 eV. The settings and the last cycles are below, and then, as a sample of VASP's projections, those of the highest filled band at the first k-point. The atoms are 4 Ga, 12 Br, in that order.

```
ENCUT = 500
ISMEAR = 0
SIGMA = 0.03
METAGGA = LAK
LORBIT = 1
RWIGS = 1.22 1.2

       N       E                     dE             d eps       ncg     rms          rms(c)
DAV:  15     0.248766682157E+03    0.11706E-03   -0.68904E-06  2254   0.174E-02    0.965E-03
DAV:  16     0.248766694715E+03    0.12559E-04   -0.43422E-06  2182   0.135E-02
   1 F= 0.24876669E+03 E0= 0.24876669E+03  d E =-.770294E-19

band    68 # energy   -0.53460265 # occ.  2.00000000
ion      s     py     pz     px    dxy    dyz    dz2    dxz  x2-y2    tot
    1  0.000  0.000  0.000  0.000  0.000  0.000  0.001  0.001  0.000  0.003
    2  0.000  0.000  0.000  0.000  0.000  0.000  0.001  0.001  0.000  0.003
    3  0.000  0.000  0.000  0.000  0.000  0.000  0.001  0.001  0.000  0.003
    4  0.000  0.000  0.000  0.000  0.000  0.000  0.001  0.001  0.000  0.003
    5  0.000  0.050  0.010  0.000  0.000  0.000  0.000  0.000  0.000  0.061
    6  0.000  0.050  0.010  0.000  0.000  0.000  0.000  0.000  0.000  0.061
    7  0.000  0.050  0.010  0.000  0.000  0.000  0.000  0.000  0.000  0.061
    8  0.000  0.050  0.010  0.000  0.000  0.000  0.000  0.000  0.000  0.061
    9  0.000  0.045  0.005  0.035  0.000  0.000  0.000  0.000  0.000  0.085
   10  0.000  0.045  0.005  0.035  0.000  0.000  0.000  0.000  0.000  0.085
   11  0.000  0.045  0.005  0.035  0.000  0.000  0.000  0.000  0.000  0.085
   12  0.000  0.045  0.005  0.035  0.000  0.000  0.000  0.000  0.000  0.085
   13  0.000  0.006  0.004  0.002  0.000  0.000  0.000  0.000  0.000  0.012
   14  0.000  0.006  0.004  0.002  0.000  0.000  0.000  0.000  0.000  0.012
   15  0.000  0.006  0.004  0.002  0.000  0.000  0.000  0.000  0.000  0.012
   16  0.000  0.006  0.004  0.002  0.000  0.000  0.000  0.000  0.000  0.012
tot    0.000  0.404  0.079  0.150  0.000  0.001  0.004  0.003  0.002  0.642
```

The filled states of r²SCAN, per eV and atom, summed from VASP's projections with a Gaussian of standard deviation 0.15 eV, and the two spectra in barns per eV and atom, are below. Rows with next to no filled states are left out.

| Binding energy (eV) | Ga s | Ga p | Ga d | Br s | Br p | Br d | At 1.5 keV | At 6 keV |
| --- | --- | --- | --- | --- | --- | --- | --- | --- |
| -0.4 | 0.000 | 0.000 | 0.000 | 0.000 | 0.004 | 0.000 | 86.2 | 2.31 |
| -0.2 | 0.000 | 0.000 | 0.001 | 0.000 | 0.104 | 0.000 | 320 | 8.58 |
| 0.0 | 0.000 | 0.002 | 0.007 | 0.001 | 0.576 | 0.001 | 734 | 19.7 |
| 0.2 | 0.001 | 0.004 | 0.012 | 0.001 | 1.038 | 0.001 | 1120 | 30.2 |
| 0.4 | 0.002 | 0.006 | 0.012 | 0.002 | 1.078 | 0.001 | 1280 | 34.4 |
| 0.6 | 0.002 | 0.007 | 0.011 | 0.003 | 0.945 | 0.001 | 1240 | 33.3 |
| 0.8 | 0.003 | 0.009 | 0.013 | 0.004 | 0.862 | 0.001 | 1150 | 30.9 |
| 1.0 | 0.003 | 0.010 | 0.013 | 0.004 | 0.854 | 0.001 | 1030 | 27.7 |
| 1.2 | 0.002 | 0.010 | 0.011 | 0.004 | 0.655 | 0.001 | 837 | 22.5 |
| 1.4 | 0.001 | 0.009 | 0.008 | 0.004 | 0.403 | 0.000 | 628 | 16.9 |
| 1.6 | 0.001 | 0.011 | 0.007 | 0.003 | 0.321 | 0.000 | 531 | 14.3 |
| 1.8 | 0.001 | 0.020 | 0.007 | 0.003 | 0.376 | 0.001 | 601 | 16.1 |
| 2.0 | 0.002 | 0.052 | 0.012 | 0.005 | 0.586 | 0.002 | 763 | 20.4 |
| 2.2 | 0.003 | 0.083 | 0.015 | 0.007 | 0.731 | 0.003 | 829 | 22.2 |
| 2.4 | 0.002 | 0.071 | 0.010 | 0.006 | 0.503 | 0.003 | 696 | 18.6 |
| 2.6 | 0.001 | 0.039 | 0.004 | 0.004 | 0.238 | 0.002 | 528 | 14.3 |
| 2.8 | 0.003 | 0.051 | 0.003 | 0.007 | 0.296 | 0.002 | 523 | 14.3 |
| 3.0 | 0.008 | 0.081 | 0.005 | 0.010 | 0.483 | 0.004 | 621 | 17 |
| 3.2 | 0.010 | 0.086 | 0.006 | 0.008 | 0.526 | 0.004 | 610 | 16.6 |
| 3.4 | 0.005 | 0.048 | 0.004 | 0.003 | 0.299 | 0.002 | 418 | 11.4 |
| 3.6 | 0.001 | 0.008 | 0.001 | 0.000 | 0.050 | 0.000 | 184 | 4.97 |
| 3.8 | 0.000 | 0.000 | 0.000 | 0.000 | 0.002 | 0.000 | 48.5 | 1.31 |
| 5.0 | 0.002 | 0.000 | 0.000 | 0.001 | 0.002 | 0.000 | 73.6 | 3.08 |
| 5.2 | 0.043 | 0.001 | 0.000 | 0.014 | 0.051 | 0.001 | 244 | 10.2 |
| 5.4 | 0.208 | 0.002 | 0.002 | 0.060 | 0.241 | 0.005 | 465 | 19.4 |
| 5.6 | 0.275 | 0.002 | 0.001 | 0.062 | 0.297 | 0.008 | 513 | 21.4 |
| 5.8 | 0.106 | 0.000 | 0.000 | 0.019 | 0.109 | 0.003 | 330 | 13.8 |
| 6.0 | 0.009 | 0.000 | 0.000 | 0.002 | 0.010 | 0.000 | 123 | 5.14 |
| 12.6 | 0.000 | 0.000 | 0.000 | 0.001 | 0.000 | 0.000 | 85.8 | 3.59 |
| 12.8 | 0.000 | 0.001 | 0.016 | 0.033 | 0.000 | 0.000 | 407 | 16.9 |
| 13.0 | 0.002 | 0.007 | 0.208 | 0.416 | 0.000 | 0.000 | 1090 | 45.1 |
| 13.2 | 0.010 | 0.018 | 0.588 | 1.102 | 0.001 | 0.000 | 1730 | 69.9 |
| 13.4 | 0.016 | 0.010 | 0.512 | 0.812 | 0.002 | 0.000 | 1760 | 67.3 |
| 13.6 | 0.008 | 0.004 | 0.430 | 0.398 | 0.001 | 0.000 | 1370 | 45.6 |
| 13.8 | 0.001 | 0.002 | 0.354 | 0.218 | 0.000 | 0.000 | 1210 | 26.2 |
| 14.0 | 0.000 | 0.000 | 0.590 | 0.042 | 0.000 | 0.000 | 1810 | 18 |
| 14.2 | 0.001 | 0.000 | 2.638 | 0.017 | 0.001 | 0.000 | 2910 | 21.3 |
| 14.4 | 0.003 | 0.001 | 2.626 | 0.078 | 0.004 | 0.001 | 3440 | 32.5 |
| 14.6 | 0.015 | 0.006 | 1.668 | 0.438 | 0.014 | 0.002 | 3230 | 46.8 |
| 14.8 | 0.020 | 0.007 | 1.533 | 0.587 | 0.017 | 0.002 | 2690 | 55.2 |
| 15.0 | 0.012 | 0.006 | 0.583 | 0.521 | 0.008 | 0.001 | 1970 | 53.7 |
| 15.2 | 0.012 | 0.007 | 0.377 | 0.620 | 0.006 | 0.001 | 1260 | 43 |
| 15.4 | 0.004 | 0.002 | 0.094 | 0.173 | 0.002 | 0.000 | 628 | 24 |
| 15.6 | 0.000 | 0.000 | 0.004 | 0.009 | 0.000 | 0.000 | 200 | 7.98 |

The peaks at 1.5 keV are below. A peak's place in LAK is the energy that has the same share of the electrons above it.

| Phase | Binding energy (eV) | In LAK (eV) | Height (b/eV per atom) | Made of |
| --- | --- | --- | --- | --- |
| GaBr3 | 0.4 ± <0.1 | 0.4 | 1280 | Br p 98% |
| GaBr3 | 2.2 ± <0.1 | 2.2 | 829 | Br p 90% |
| GaBr3 | 3.1 ± <0.1 | 3.1 | 639 | Br p 86% |
| GaBr3 | 5.5 ± 0.1 | 5.4 | 523 | Br p 50%, Ga s 36%, Br s 13% |
| GaBr3 | 13.3 ± <0.1 | 13.3 | 1830 | Br s 62%, Ga d 37% |
| GaBr3 | 14.4 ± <0.1 | 14.4 | 3440 | Ga d 92% |

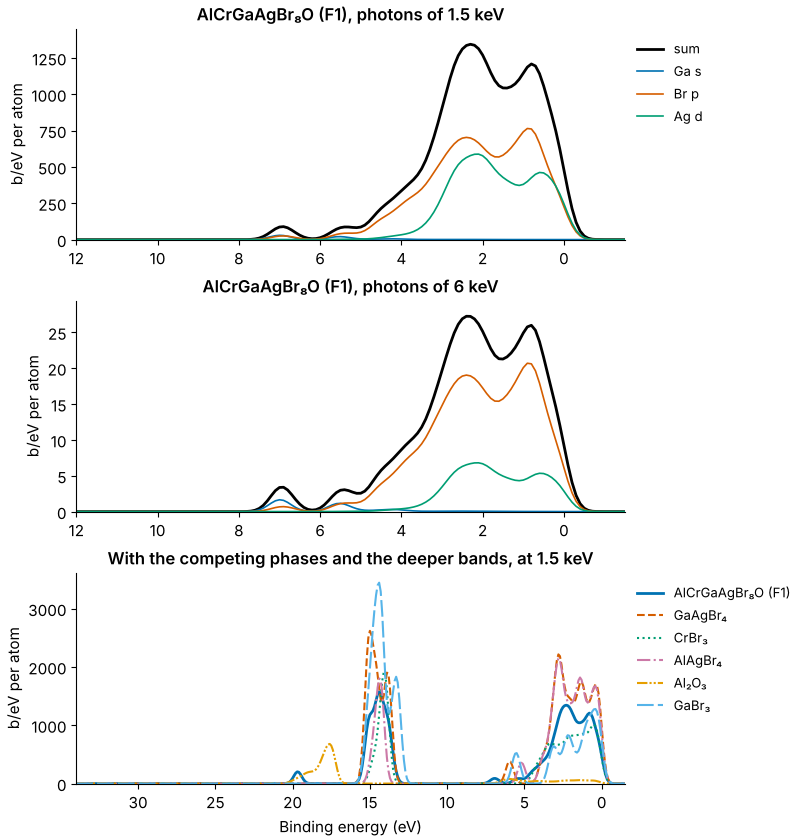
The valence photoemission of AlCrGaAgBr8O (F1) in r²SCAN+U without spin–orbit coupling, by orbital at two photon energies, and beside its competing phases. Each crystal's energies are counted from its own valence top, or Fermi level if it has no gap, and lines are drawn 0.6 eV wide. The first two panels are scaled to the upper band, so a deeper peak may run off them.

### Wall times

Each is the whole time from the start to the converged result. Like runs can differ several times over from one machine to another.

```
VASP, r²SCAN+U, valence states, AlCrGaAgBr8O (F1-7), 52 atoms, 500 eV, 3×2×2 k-points: 50.9 min on 16 virtual CPU cores (AMD EPYC)
VASP, LAK+U, valence states, AlCrGaAgBr8O (F1-7), 52 atoms, 500 eV, 3×2×2 k-points: 61.4 min on 16 virtual CPU cores (AMD EPYC)
VASP, r²SCAN+U, valence states, AlCrGaAgBr8O (F1-3), 52 atoms, 500 eV, 3×2×2 k-points: 53.0 min on 16 virtual CPU cores (AMD EPYC)
VASP, LAK+U, valence states, AlCrGaAgBr8O (F1-3), 52 atoms, 500 eV, 3×2×2 k-points: 34.5 min on 16 virtual CPU cores (AMD EPYC)
VASP, r²SCAN, valence states, GaAgBr4, 12 atoms, 500 eV, 5×5×3 k-points: 1.4 min on 16 virtual CPU cores (AMD EPYC)
VASP, LAK, valence states, GaAgBr4, 12 atoms, 500 eV, 5×5×3 k-points: 0.87 min on 16 virtual CPU cores (AMD EPYC)
VASP, r²SCAN+U, valence states, CrBr3, 8 atoms, 500 eV, 6×5×5 k-points: 3.4 min on 16 virtual CPU cores (AMD EPYC)
VASP, LAK+U, valence states, CrBr3, 8 atoms, 500 eV, 6×5×5 k-points: 5.3 min on 16 virtual CPU cores (AMD EPYC)
VASP, r²SCAN, valence states, AlAgBr4, 12 atoms, 500 eV, 5×5×3 k-points: 0.63 min on 16 virtual CPU cores (AMD EPYC)
VASP, LAK, valence states, AlAgBr4, 12 atoms, 500 eV, 5×5×3 k-points: 1.0 min on 16 virtual CPU cores (AMD EPYC)
VASP, r²SCAN, valence states, Al2O3, 10 atoms, 500 eV, 8×7×6 k-points: 1.2 min on 16 virtual CPU cores (AMD EPYC)
VASP, LAK, valence states, Al2O3, 10 atoms, 500 eV, 8×7×6 k-points: 1.4 min on 16 virtual CPU cores (Intel(R) Xeon(R) Processor)
VASP, r²SCAN, valence states, GaBr3, 16 atoms, 500 eV, 5×4×3 k-points: 2.2 min on 16 virtual CPU cores (AMD EPYC)
VASP, LAK, valence states, GaBr3, 16 atoms, 500 eV, 5×4×3 k-points: 2.4 min on 16 virtual CPU cores (AMD EPYC)
```

## Surface energies, cleavage and equilibrium shape of AlCrGaAgBr₈O, polymorph F1

### Set-up

The slabs are cut from F1-7, the ordering of polymorph F1 that stands for the most weight at 300 K, 50%. All the spins start parallel. No other order or filling of the orbitals was tried in the slabs. U is 2.3 eV on Cr, as calculated for this crystal. The crystal's cell and atoms were relaxed without U, and are kept. Miller indices refer to the conventional P-1 cell with a = 9.284, b = 13.245 and c = 13.277 Å, α = 70.3°, β = 88.1° and γ = 84.3°.

A face's energy γ is what it costs to make a unit of its area, found from a slab with two faces: γ = (E_slab − N e_crystal)/2A, where the slab has N atoms and A is the area of one side. It sets which faces a crystal shows, where it cleaves, and how much small particles or thin films pay for their surface.

The many faces and cuts are ranked first in PET-OMat, an open machine-learned potential trained on PBE and PBE+U, with the D3 dispersion correction added. D3 alone treats Cr as Cu. The faces tried are the lattice's densest planes and those whose planes of atoms lie furthest apart. Each is cut between every two planes of atoms, through a plane whose atoms can be shared between the two sides, and along the path that breaks the weakest bonds, which needn't be flat. Every slab has the crystal's own composition. The lowest cuts are relaxed with their middle held, first in their own symmetry and then after a random shake of 0.1 Å.

### The ranking in PET-OMat

| Face | Spacing of lattice planes (Å) | Widest empty space between planes of atoms (Å) | Faces of its kind, with their opposites |
| --- | --- | --- | --- |
| (001) | 12.50 | 2.02 | 2 |
| (010) | 12.41 | 0.55 | 2 |
| (011) | 10.81 | 0.78 | 2 |
| (100) | 9.24 | 0.59 | 2 |
| (110) | 7.77 | 0.95 | 2 |
| (0 1 −1) | 7.62 | 0.56 | 2 |
| (1 0 −1) | 7.43 | 0.60 | 2 |
| (101) | 7.43 | 0.63 | 2 |
| (111) | 7.32 | 0.70 | 2 |
| (1 −1 0) | 7.10 | 1.04 | 2 |
| (−1 1 2) | 5.21 | 0.94 | 2 |
| (421) | 2.25 | 0.93 | 2 |

(421) gave no usable slab, being too large or rejected as below.

For the cuts that were relaxed the program returned the following, with energies in J/m². Each relaxation has at most 90 steps, and a shake is kept only if it gains over 0.02 J/m² and 4%. A result is rejected if an atom moves over 3 Å, atoms come too close, the slab swells by 2.4 Å or its surface energy falls below −0.03 J/m², which may also drop a real reconstruction. Broken bonds are counted for one surface cell, whose area is given. A bond's cutoff is put in the widest gap among that pair's distances in the crystal, between 1.15 and 1.4 times the shortest, which gives 3.33 Å for Ag–Br, 2.23 Å for Al–O, 2.87 Å for Al–Br, 3.14 Å for Cr–Br, 2.89 Å for Ga–Br, 2.35 Å for Ga–O and 2.48 Å for Cr–O.

| Face | Atoms | Area (Å²) | Like sides | Broken bonds | Largest move (Å) | As cut | Relaxed | Shaken |
| --- | --- | --- | --- | --- | --- | --- | --- | --- |
| (001) | 52 | 122.3 | yes | none | 0.14 | 0.084 | 0.080 | 0.080 |
| (110) | 104 | 196.8 | yes | none | 0.24 | 0.084 | 0.082 | 0.082 |
| (111) | 104 | 208.8 | yes | none | 0.39 | 0.118 | 0.113 | 0.113 |
| (1 0 −1) | 104 | 205.8 | yes | 2 Ag–Br | 0.39 | 0.155 | 0.141 | 0.141 |
| (−1 1 2) | 104 | 293.2 | yes | 4 Ag–Br | 0.32 | 0.172 | 0.155 | 0.155 |
| (010) | 52 | 123.2 | yes | 2 Ag–Br | 0.35 | 0.189 | 0.166 | 0.166 |
| (011) | 52 | 141.5 | yes | 2 Ag–Br | 0.48 | 0.174 | 0.166 | 0.166 |
| (010) | 52 | 123.2 | yes | 2 Ag–Br | 0.35 | 0.192 | 0.168 | 0.168 |
| (011) | 52 | 141.5 | yes | 2 Ag–Br | 0.36 | 0.178 | 0.170 | 0.170 |
| (110) | 104 | 196.8 | no | 1 Ag–Br, 1 Ga–Br | 1.74 | 0.231 | 0.215 | 0.190 |
| (1 −1 0) | 104 | 215.5 | yes | 4 Ag–Br | 0.60 | 0.222 | 0.196 | 0.196 |
| (1 −1 0) | 104 | 215.5 | yes | 4 Ag–Br, 4 Cr–Br | 0.56 | 0.298 | 0.231 | 0.231 |
| (010) | 52 | 123.2 | no | 2 Ag–Br, 2 Cr–Br, 1 Ga–O | 2.97 | 0.417 | 0.235 | 0.235 |
| (010) | 52 | 123.2 | no | 2 Ag–Br, 2 Cr–Br, 1 Ga–O | 1.89 | 0.419 | 0.248 (cut to 40 steps, as more were rejected) | rejected |
| (011) | 52 | 141.5 | yes | 2 Ga–Br | 1.94 | 0.401 | 0.265 (cut to 40 steps, as more were rejected) | rejected |
| (010) | 52 | 123.2 | no | 2 Ag–Br, 2 Cr–Br, 1 Al–O | 2.89 | 0.470 | 0.269 | 0.269 |
| (011) | 52 | 141.5 | yes | 2 Al–Br | 2.27 | 0.447 | 0.274 (cut to 40 steps, as more were rejected) | rejected |
| (001) | 52 | 122.3 | no | 1 Ag–Br, 2 Ga–Br | 0.97 | 0.457 | 0.289 | 0.289 |
| (001) | 52 | 122.3 | no | 2 Ga–Br, 1 Ag–Br | 0.95 | 0.459 | 0.289 | 0.289 |
| (001) | 52 | 122.3 | yes | 4 Cr–Br | 0.61 | 0.399 | 0.310 | 0.310 |
| (0 1 −1) | 104 | 200.7 | no | 1 Al–Br, 1 Ga–Br, 4 Cr–Br, 4 Ag–Br, 1 Ga–O | 2.56 | 0.685 | 0.346 | 0.346 |
| (010) | 52 | 123.2 | no | 2 Ga–Br, 4 Ag–Br | 2.77 | 0.552 | 0.346 (cut to 40 steps, as more were rejected) | rejected |
| (0 1 −1) | 104 | 200.7 | no | 1 Ga–Br, 4 Ag–Br, 1 Ga–O, 4 Cr–Br, 1 Al–Br | 2.56 | 0.688 | 0.347 | 0.347 |
| (011) | 52 | 141.5 | no | 1 Ga–O, 1 Cr–Br, 2 Ga–Br, 1 Ag–Br | 2.21 | 0.566 | 0.347 | 0.347 |
| (101) | 104 | 205.9 | no | 3 Ag–Br, 1 Al–Br, 2 Ga–Br, 4 Cr–Br, 1 Cr–O | 2.23 | 0.662 | 0.607 | 0.348 |
| (101) | 104 | 205.9 | no | 3 Ag–Br, 1 Al–Br, 2 Ga–Br, 4 Cr–Br, 1 Cr–O | 2.17 | 0.660 | 0.604 | 0.352 |
| (111) | 104 | 208.8 | no | 6 Cr–Br, 1 Ga–Br, 1 Al–Br | 1.96 | 0.597 | 0.367 | 0.358 |
| (1 0 −1) | 104 | 205.8 | no | 2 Ga–Br, 4 Ag–Br, 2 Cr–Br | 2.38 | 0.612 | 0.368 (cut to 40 steps, as more were rejected) | rejected |
| (−1 1 2) | 104 | 293.2 | no | 8 Ag–Br, 2 Ga–Br, 2 Al–Br, 8 Cr–Br, 4 Cr–O | 2.87 | 0.756 | 0.397 | 0.378 |
| (101) | 104 | 205.9 | no | 4 Ag–Br, 4 Cr–Br, 2 Cr–O, 2 Al–Br, 2 Ga–Br | 2.99 | 0.841 | 0.402 | rejected |
| (100) | 52 | 165.5 | no | 2 Ga–Br, 1 Ga–O, 2 Ag–Br, 3 Cr–Br | 2.32 | 0.627 | 0.409 | rejected |
| (100) | 52 | 165.5 | no | 1 Ga–O, 3 Cr–Br, 2 Ag–Br, 2 Ga–Br | 2.28 | 0.629 | 0.412 | rejected |
| (100) | 104 | 331.1 | no | 5 Ga–Br, 1 Ga–O, 6 Cr–Br, 6 Ag–Br | 2.49 | 0.660 | 0.443 | 0.443 |
| (100) | 104 | 331.1 | no | 5 Ga–Br, 1 Ga–O, 6 Ag–Br, 6 Cr–Br | 2.41 | 0.659 | 0.444 | 0.444 |
| (−1 1 2) | 104 | 293.2 | no | 3 Ga–Br, 2 Ag–Br, 3 Al–Br | 2.92 | 0.655 | 0.449 | rejected |
| (110) | 104 | 196.8 | yes | 8 Cr–Br, 2 Ga–O, 2 Al–O, 4 Ag–Br | 1.53 | 0.779 | 0.493 (cut to 40 steps, as more were rejected) | rejected |
| (100) | 52 | 165.5 | yes | 4 Ga–Br, 4 Cr–Br, 2 Ga–O | 1.33 | 0.901 | 0.513 (cut to 15 steps, as more were rejected) | rejected |
| (0 1 −1) | 104 | 200.7 | no | 4 Al–Br, 4 Ag–Br, 2 Cr–Br, 2 Ga–Br, 2 Cr–O | 1.24 | 0.907 | 0.689 | 0.544 |
| (011) | 52 | 141.5 | yes | 4 Ga–Br, 2 Ga–O | 2.40 | 0.713 | 0.567 | 0.567 |
| (111) | 104 | 208.8 | yes | 8 Cr–Br, 2 Al–Br, 2 Ga–Br | 0.73 | 0.764 | 0.568 (cut to 15 steps, as more were rejected) | rejected |
| (1 −1 0) | 104 | 215.5 | no | 4 Cr–Br, 4 Al–Br, 4 Ga–Br | 2.45 | 1.152 | 0.738 | rejected |

A face's best cut is its lowest, though a tie within 5% goes to one with like sides, and then to the one with fewest atoms. The whole ranking took 6 minutes on a machine with 16 CPU cores.

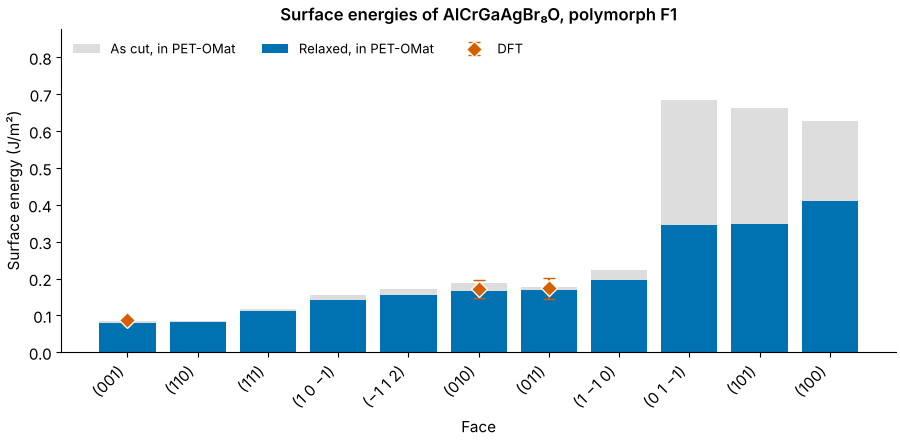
The energy of each face's best cut, before and after relaxing in PET-OMat, and in DFT for the faces that were run there, with their numerical errors where those are larger than the markers.

### The equilibrium shape

By Wulff's construction, the shape of least surface energy for its volume has each face at a distance from the centre in proportion to its γ. A face whose plane lies outside the others' doesn't appear. Where a slab's sides differ, both get their mean energy.

| Face | γ (J/m²) | Share of the area |
| --- | --- | --- |
| (001) | 0.080 | 36% |
| (110) | 0.082 | 33% |
| (111) | 0.113 | 5% |
| (1 0 −1) | 0.141 | 2% |
| (−1 1 2) | 0.155 | 6% |
| (010) | 0.166 | 9% |
| (011) | 0.170 | 4% |
| (1 −1 0) | 0.196 | 6% |
| (0 1 −1) | 0.346 | none |
| (101) | 0.348 | none |
| (100) | 0.409 | none |

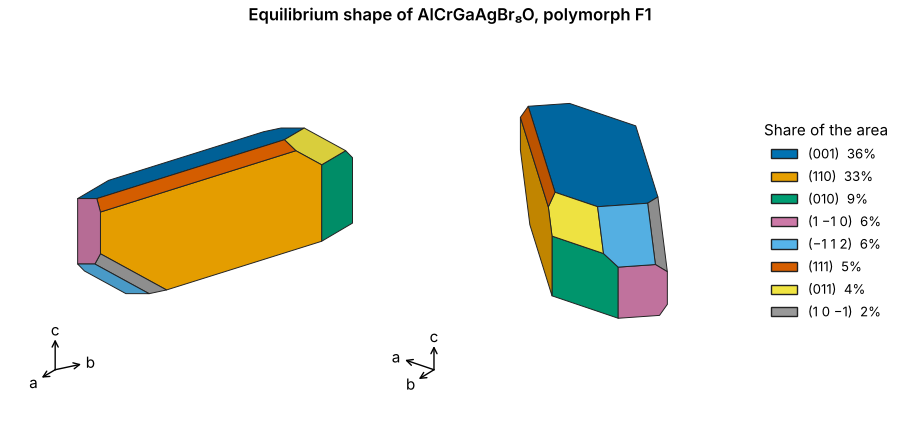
The equilibrium shape by Wulff's construction from PET-OMat's surface energies, seen from two directions. Faces that symmetry makes equal share a colour with their opposites, and the arrows are the cell's edges. It lacks (421), which gave no usable slab.

The mean over the area is Σ share × γ = 0.106 J/m², and the faces' spread about it is 37% of that. With the distances in units of γ, the shape has an area of 0.2644 and a volume of 0.009315, so its shape factor A/V^(2/3) is 5.97, against (36π)^(1/3) = 4.84 for a sphere. The crystal has 29.41 Å³ an atom, so a particle whose volume is that of a cube of side L has a surface energy per atom of 6.60 meV/Å² × 5.97 × 29.41 Å³/L, which is 23 meV for 5 nm, 6 meV for 20 nm and 1 meV for 100 nm.

### Slabs in DFT

The faces (001), (010) and (011) are calculated in r²SCAN+rVV10+U, in VASP with a 600 eV cutoff. Each run starts from PET-OMat's slab. After each DFT point, the next geometry is the least of PET-OMat's energy with its slope corrected to DFT's forces, within 0.2 Å.

#### The (001) face

The slab has 52 atoms in 1 repeat of the crystal, and as cut is 10.5 Å thick between its outermost atoms, with 14.4 Å of vacuum. Its surface cell is 9.284 by 13.245 Å at 84.3°, with an area of 122.34 Å², and its k-mesh is 2×2×1. The cut breaks no bond of the crystal's first shells. For speed the projectors are applied in real space, here and in the crystal's run. A symmetry turns one side into the other, so the slab has no dipole. The 20 atoms nearest the middle are held.

The crystal itself is calculated first, in a cell with the same surface vectors and a 2×2×2 mesh, so that errors of the mesh cancel. VASP printed:

```
  FREE ENERGIE OF THE ION-ELECTRON SYSTEM (eV)
  ---------------------------------------------------
  free  energy   TOTEN  =      -708.09783760 eV

  energy  without entropy=     -708.09783760  energy(sigma->0) =     -708.09783760

 POSITION                                       TOTAL-FORCE (eV/Angst)
 -----------------------------------------------------------------------------------
      0.98360      3.59446      3.23112        -0.013276     -0.035727     -0.121104
      9.61132      9.78170      9.26645         0.014748      0.033770      0.118680
      6.27648     10.16556      3.18233        -0.002983     -0.019014     -0.056768
      5.64265     16.38356      9.31594         0.006397      0.017226      0.054899
      4.71976     15.22412     10.26093         0.008101      0.004051      0.027741
      7.20065     11.32266      2.23568        -0.004085     -0.003142     -0.029442
      5.09426      8.87838      3.13601        -0.008097     -0.012726     -0.032052
      5.50009      4.49397      9.36433         0.009218      0.009444      0.036328
      9.24559      9.42320      7.38901        -0.019174      0.010123     -0.026841
      1.34951      3.94812      5.10955         0.017324     -0.005199      0.024313
      3.94026      2.84587      7.39294        -0.017448      0.022638      0.006986
      6.65710     10.52635      5.10467         0.014616     -0.015389     -0.008229
      9.01918      2.24193      3.12135        -0.004090      0.007004      0.003111
      1.57939     11.13132      9.37290        -0.008593      0.021055      0.006164
      8.65518      8.58735     10.31974         0.009502     -0.001030      0.000768
      1.93741      4.79311      2.17950        -0.004219     -0.044730      0.013610
      8.00034     12.47762      4.17120         0.064096      0.066838     -0.036320
      0.82852      7.16997     11.44154        -0.005956      0.005315     -0.006630
      3.06348     16.14943     11.46629        -0.000723      0.015957     -0.001821
      1.86145      4.27956      7.53092        -0.070243      0.075642      0.144495
      9.76155      6.20839      1.05870         0.012712     -0.000034     -0.001729
      3.92273     14.07009      8.32368        -0.059093     -0.081466      0.045519
      8.73283      9.08857      4.96800         0.063870     -0.081510     -0.139537
      8.85665     10.39591      1.03118        -0.009703     -0.012198     -0.015546
     10.20188     12.96705     10.62839         0.010569      0.006718     -0.003029
      1.34970     11.54212      7.00959         0.067611      0.092284     -0.019183
      4.66589     11.95236      5.36325        -0.106415      0.073555      0.034132
      1.72098     13.58599      1.86403        -0.019081      0.005967      0.005293
      7.56877      3.80637     10.04169        -0.008111     -0.003920      0.006224
      7.25679     14.60217      7.13159         0.109417     -0.069462     -0.028205
     10.57406     15.00308      5.48369        -0.063188     -0.077686      0.023046
      3.02626      9.56711      2.45780        -0.002924     -0.006184     -0.012581
      2.68362      5.92300      4.19408         0.064394      0.070439     -0.044901
      6.10315     13.77844     11.39698        -0.004333      0.006503     -0.009088
      6.99427      9.59790     11.48852         0.010184     -0.013851     -0.004854
      7.15520     10.85247      7.51043        -0.055895      0.077708      0.152397
      5.81855     12.76857      1.09850        -0.006764      0.008318      0.009769
      7.90615      7.45429      8.30729        -0.055058     -0.066964      0.034718
      3.44345      2.52435      4.98596         0.052435     -0.071675     -0.146511
      3.59809      3.78138      1.01071        -0.003998      0.012523     -0.003751
      4.89130      6.34004     10.59094         0.004788      0.003245     -0.006094
      5.33803      4.95310      7.04398         0.058152      0.076953      0.000614
      8.62826      5.35216      5.37947        -0.108632      0.064394      0.022245
      5.70129      7.03004      1.91235        -0.000222     -0.008632      0.003564
      3.65179     10.37519     10.03916         0.005708      0.008479      0.012558
      1.96345      8.01402      7.12377         0.110087     -0.078233     -0.028828
      5.25470      8.42280      5.45733        -0.063104     -0.077271     -0.000863
      6.94439      2.99528      2.45898         0.001369     -0.006762     -0.003750
      3.78279     12.29520      2.92583        -0.004605      0.006714     -0.002392
      8.13738     14.25654      9.56953         0.008976     -0.005733      0.004287
      7.78085      5.71596      2.93997        -0.001100      0.001389     -0.007318
      2.81252      7.65498      9.56332         0.006837     -0.005715      0.005906
 -----------------------------------------------------------------------------------
    total drift:                               -0.059149      0.017473     -0.009838
```

Its 52 atoms have −708.0978 eV, or −13.61727 eV each, and its largest force is 0.180 eV/Å. Those leftover forces are taken off the slab's, and the work that they do is added back to its energy, so that only the face moves the atoms.

The slab's point 1:

```
       N       E                     dE             d eps       ncg     rms          rms(c)
DAV:   1    -0.706834576797E+03   -0.70683E+03   -0.10297E+01  7400   0.167E+01    0.443E+00
DAV:   2    -0.706758981911E+03    0.75595E-01   -0.11947E+00  8768   0.108E+01    0.382E+00
DAV:   3    -0.706764044769E+03   -0.50629E-02   -0.31414E-01  8480   0.390E+00    0.370E+00
DAV:   4    -0.706770422667E+03   -0.63779E-02   -0.74127E-02  8872   0.158E+00    0.353E+00
DAV:   5    -0.706769483135E+03    0.93953E-03   -0.43192E-02  8768   0.120E+00    0.262E+00
DAV:   6    -0.706770878184E+03   -0.13950E-02   -0.46636E-02  8648   0.829E-01    0.649E-01
DAV:   7    -0.706772325685E+03   -0.14475E-02   -0.24141E-02  8800   0.862E-01    0.497E-01
DAV:   8    -0.706772966132E+03   -0.64045E-03   -0.14350E-02  8712   0.374E-01    0.515E-01
DAV:   9    -0.706773180503E+03   -0.21437E-03   -0.82911E-03  8528   0.329E-01    0.334E-01
DAV:  10    -0.706773002660E+03    0.17784E-03   -0.51249E-03  7944   0.283E-01    0.342E-01
DAV:  11    -0.706771943517E+03    0.10591E-02   -0.37172E-03  7672   0.237E-01    0.620E-01
DAV:  12    -0.706773755804E+03   -0.18123E-02   -0.18458E-03  7632   0.252E-01    0.862E-01
DAV:  13    -0.706773803132E+03   -0.47328E-04   -0.10569E-03  8192   0.963E-02    0.980E-01
DAV:  14    -0.706773782807E+03    0.20325E-04   -0.54776E-04  7656   0.939E-02    0.979E-01
DAV:  15    -0.706773854950E+03   -0.72143E-04   -0.26939E-04  5816   0.548E-02    0.111E+00
DAV:  16    -0.706773691210E+03    0.16374E-03   -0.19548E-04  5536   0.594E-02    0.965E-01
DAV:  17    -0.706773280696E+03    0.41051E-03   -0.19504E-04  4952   0.511E-02    0.614E-01
DAV:  18    -0.706773118397E+03    0.16230E-03   -0.12822E-04  4696   0.530E-02    0.480E-01
DAV:  19    -0.706772794498E+03    0.32390E-03   -0.10415E-04  4280   0.477E-02    0.227E-01
DAV:  20    -0.706772732661E+03    0.61837E-04   -0.66033E-05  4248   0.484E-02    0.186E-01
DAV:  21    -0.706772660812E+03    0.71850E-04   -0.39821E-05  4016   0.388E-02    0.147E-01
DAV:  22    -0.706772478152E+03    0.18266E-03   -0.30883E-05  4008   0.474E-02    0.233E-02
DAV:  23    -0.706772482570E+03   -0.44177E-05   -0.22692E-05  3896   0.313E-02
   1 F= -.70677248E+03 E0= -.70677248E+03  d E =-.342086E-32  mag=    12.0000

  FREE ENERGIE OF THE ION-ELECTRON SYSTEM (eV)
  ---------------------------------------------------
  free  energy   TOTEN  =      -706.77248257 eV

  energy  without entropy=     -706.77248257  energy(sigma->0) =     -706.77248257

 POSITION                                       TOTAL-FORCE (eV/Angst)
 -----------------------------------------------------------------------------------
      6.26659     10.17705      9.37726        -0.009783     -0.027216     -0.053220
      0.98061      3.59944      9.42345        -0.024575     -0.040626     -0.110686
      9.61706      9.77357     15.45280         0.024575      0.040626      0.110686
      4.33109      3.19596     15.49900         0.009783      0.027216      0.053220
      7.16884     11.34505      8.41895        -0.001646     -0.008200     -0.090454
      5.07783      8.89597      9.32572        -0.003872      0.000916     -0.048302
      5.51985      4.47705     15.55054         0.003872     -0.000916      0.048302
      3.42883      2.02796     16.45730         0.001646      0.008200      0.090454
      6.65726     10.52674     11.29399         0.012191      0.002341     -0.033056
      1.35080      3.94897     11.29840         0.027440     -0.000259     -0.004591
      9.24688      9.42404     13.57786        -0.027440      0.000259      0.004591
      3.94042      2.84627     13.58226        -0.012191     -0.002341      0.033056
      1.90995      4.81059      8.35979        -0.004779     -0.037945     -0.078590
      8.99575      2.26500      9.31391         0.005268      0.016348     -0.030799
      1.60192     11.10801     15.56234        -0.005268     -0.016348      0.030799
      8.68773      8.56242     16.51646         0.004779      0.037945      0.078590
      3.51946      3.81093      7.10398        -0.043958      0.044966      0.052374
      8.76289     10.41850      7.12760        -0.039607      0.029612      0.051087
      9.68157      6.19728      7.26474         0.031541     -0.018157      0.044858
      5.73298     12.77283      7.32007         0.021669     -0.023751      0.024957
      0.39392      0.48984      7.97153        -0.013158      0.007173      0.039764
      5.70118      7.10557      8.01513        -0.000590      0.003216      0.018989
      2.98809      9.59286      8.71497         0.012811     -0.005635      0.003459
      6.89970      3.02953      8.72880         0.026445     -0.017778     -0.003009
      7.99919     12.47942     10.36189         0.060364      0.063360     -0.101205
      2.68758      5.92086     10.38152         0.069756      0.073241     -0.099432
      8.73453      9.09101     11.15667         0.046555     -0.080789     -0.150522
      3.44296      2.52245     11.17589         0.040499     -0.080365     -0.153595
      4.66494     11.95075     11.55396        -0.120731      0.097895      0.086484
      8.63124      5.35558     11.56598        -0.118331      0.079643      0.093061
      5.25717      8.42136     11.64480        -0.053150     -0.111071     -0.041553
      9.24947      1.82784     11.67518        -0.054996     -0.105541     -0.057632
      1.34821     11.54517     13.20107         0.054996      0.105541      0.057632
      5.34050      4.95166     13.23145         0.053150      0.111071      0.041553
      1.96643      8.01744     13.31027         0.118331     -0.079643     -0.093061
      5.93274      1.42226     13.32230         0.120731     -0.097895     -0.086484
      7.15472     10.85056     13.70036        -0.040499      0.080365      0.153595
      1.86315      4.28200     13.71959        -0.046555      0.080789      0.150522
      7.91010      7.45215     14.49473        -0.069756     -0.073241      0.099432
      2.59848      0.89359     14.51437        -0.060364     -0.063360      0.101205
      3.69798     10.34348     16.14745        -0.026445      0.017778      0.003009
      7.60958      3.78016     16.16129        -0.012811      0.005635     -0.003459
      4.89649      6.26744     16.86112         0.000590     -0.003216     -0.018989
     10.20376     12.88317     16.90472         0.013158     -0.007173     -0.039764
      4.86469      0.60018     17.55618        -0.021669      0.023751     -0.024957
      0.91610      7.17573     17.61151        -0.031541      0.018157     -0.044858
      1.83479      2.95451     17.74865         0.039607     -0.029612     -0.051087
      7.07822      9.56208     17.77227         0.043958     -0.044966     -0.052374
      3.70381     12.35879      9.16761         0.007166      0.009316     -0.009378
      7.72023      5.79338      9.17483         0.005725      0.007386     -0.009445
      2.87745      7.57963     15.70142        -0.005725     -0.007386      0.009445
      6.89386      1.01422     15.70865        -0.007166     -0.009316      0.009378
 -----------------------------------------------------------------------------------
    total drift:                               -0.000145      0.001836      0.000999
```

The slab's point 2, which is its lowest:

```
       N       E                     dE             d eps       ncg     rms          rms(c)
DAV:   1    -0.705478027632E+03   -0.70548E+03   -0.38028E+01  5256   0.277E+01    0.275E+00
DAV:   2    -0.706619030428E+03   -0.11410E+01   -0.10760E+01  7528   0.141E+01    0.446E-01
DAV:   3    -0.706770447029E+03   -0.15142E+00   -0.14560E+00  8856   0.633E+00    0.557E-01
DAV:   4    -0.706780245441E+03   -0.97984E-02   -0.12368E-01  8432   0.183E+00    0.562E-01
DAV:   5    -0.706778255168E+03    0.19903E-02   -0.14717E-02  8368   0.779E-01    0.452E-01
DAV:   6    -0.706775495706E+03    0.27595E-02   -0.53212E-03  8360   0.426E-01    0.253E-01
DAV:   7    -0.706775793078E+03   -0.29737E-03   -0.91707E-03  8184   0.464E-01    0.109E-01
DAV:   8    -0.706775597224E+03    0.19585E-03   -0.36972E-03  7624   0.371E-01    0.535E-02
DAV:   9    -0.706775690172E+03   -0.92948E-04   -0.68432E-04  6896   0.133E-01    0.550E-02
DAV:  10    -0.706775637040E+03    0.53132E-04   -0.28643E-04  6488   0.111E-01    0.241E-02
DAV:  11    -0.706775646035E+03   -0.89951E-05   -0.13527E-04  6032   0.758E-02
   1 F= -.70677565E+03 E0= -.70677565E+03  d E =-.219963E-29  mag=    12.0000

  FREE ENERGIE OF THE ION-ELECTRON SYSTEM (eV)
  ---------------------------------------------------
  free  energy   TOTEN  =      -706.77564603 eV

  energy  without entropy=     -706.77564603  energy(sigma->0) =     -706.77564603

 POSITION                                       TOTAL-FORCE (eV/Angst)
 -----------------------------------------------------------------------------------
      6.26934     10.17696      9.37606        -0.007219     -0.016442     -0.054622
      0.98153      3.60346      9.42257        -0.017820     -0.035257     -0.121191
      9.61615      9.76955     15.45368         0.017820      0.035257      0.121191
      4.32834      3.19605     15.50020         0.007219      0.016442      0.054622
      7.17240     11.34470      8.41847        -0.000726     -0.000979     -0.028222
      5.07867      8.89859      9.32629        -0.007617     -0.010156     -0.030579
      5.51901      4.47443     15.54996         0.007617      0.010156      0.030579
      3.42528      2.02831     16.45778         0.000726      0.000979      0.028222
      6.65726     10.52674     11.29399         0.022232      0.007970     -0.029025
      1.35080      3.94897     11.29840         0.036855      0.016067     -0.004503
      9.24688      9.42404     13.57786        -0.036855     -0.016067      0.004503
      3.94042      2.84627     13.58226        -0.022232     -0.007970      0.029025
      1.90834      4.81409      8.35615        -0.006339     -0.020456      0.019909
      8.99956      2.26934      9.31261         0.003649     -0.009854      0.003640
      1.59812     11.10367     15.56365        -0.003649      0.009854     -0.003640
      8.68934      8.55892     16.52010         0.006339      0.020456     -0.019909
      3.52581      3.81843      7.11766        -0.001577      0.013288     -0.009813
      8.78956     10.43814      7.15142        -0.009591     -0.019909     -0.003658
      9.69062      6.21976      7.28066         0.004223      0.006329     -0.000047
      5.74112     12.75994      7.30415        -0.000995      0.005165      0.018893
      0.39973      0.48293      7.99067        -0.018582     -0.002334     -0.008334
      5.70568      7.10965      8.01730        -0.014035     -0.005114      0.009554
      2.98860      9.59720      8.72718         0.006225     -0.013101     -0.013890
      6.90966      3.03385      8.71739        -0.003187     -0.003051     -0.005728
      7.99919     12.47942     10.36189         0.049541      0.076818     -0.085626
      2.68758      5.92086     10.38152         0.074197      0.075121     -0.082641
      8.73453      9.09101     11.15667         0.047342     -0.079943     -0.147988
      3.44296      2.52245     11.17589         0.042110     -0.080920     -0.152612
      4.66494     11.95075     11.55396        -0.113837      0.094435      0.095038
      8.63124      5.35558     11.56598        -0.118647      0.076072      0.105909
      5.25717      8.42136     11.64480        -0.047122     -0.108668     -0.038272
      9.24947      1.82784     11.67518        -0.056355     -0.091864     -0.064379
      1.34821     11.54517     13.20107         0.056355      0.091864      0.064379
      5.34050      4.95166     13.23145         0.047122      0.108668      0.038272
      1.96643      8.01744     13.31027         0.118647     -0.076072     -0.105909
      5.93274      1.42226     13.32230         0.113837     -0.094435     -0.095038
      7.15472     10.85056     13.70036        -0.042110      0.080920      0.152612
      1.86315      4.28200     13.71959        -0.047342      0.079943      0.147988
      7.91010      7.45215     14.49473        -0.074197     -0.075121      0.082641
      2.59848      0.89359     14.51437        -0.049541     -0.076818      0.085626
      3.68802     10.33916     16.15886         0.003187      0.003051      0.005728
      7.60907      3.77581     16.14907        -0.006225      0.013101      0.013890
      4.89199      6.26336     16.85895         0.014035      0.005114     -0.009554
     10.19794     12.89008     16.88558         0.018582      0.002334      0.008334
      4.85656      0.61307     17.57210         0.000995     -0.005165     -0.018893
      0.90706      7.15325     17.59559        -0.004223     -0.006329      0.000047
      1.80812      2.93487     17.72483         0.009591      0.019909      0.003658
      7.07187      9.55459     17.75859         0.001577     -0.013288      0.009813
      3.73033     12.36925      9.16294        -0.038428     -0.007235      0.004492
      7.72663      5.80383      9.17781        -0.014375     -0.007807     -0.008903
      2.87104      7.56918     15.69844         0.014375      0.007807      0.008903
      6.86735      1.00376     15.71331         0.038428      0.007235     -0.004492
 -----------------------------------------------------------------------------------
    total drift:                                0.001860      0.003219     -0.005036

 magnetization (x)

# of ion       s       p       d       f       tot
--------------------------------------------------
    1       -0.000   0.002   0.002   0.000   0.004
    2       -0.000   0.004   0.002   0.000   0.006
    3       -0.000   0.004   0.002   0.000   0.006
    4       -0.000   0.002   0.002   0.000   0.004
    5        0.002   0.000   0.000   0.000   0.002
    6        0.002   0.000   0.000   0.000   0.002
    7        0.002   0.000   0.000   0.000   0.002
    8        0.002   0.000   0.000   0.000   0.002
    9        0.014   0.018   2.773   0.000   2.805
   10        0.014   0.018   2.766   0.000   2.798
   11        0.014   0.018   2.766   0.000   2.798
   12        0.014   0.018   2.773   0.000   2.805
   13        0.004   0.001   0.000   0.000   0.005
   14        0.004   0.000   0.000   0.000   0.005
   15        0.004   0.000   0.000   0.000   0.005
   16        0.004   0.001   0.000   0.000   0.005
   17        0.000   0.001   0.000   0.000   0.001
   18        0.000   0.000   0.000   0.000   0.000
   19        0.000   0.003   0.000   0.000   0.003
   20        0.000   0.001   0.000   0.000   0.001
   21        0.000   0.001  -0.000   0.000   0.001
   22       -0.000  -0.000  -0.000   0.000  -0.000
   23        0.000   0.001   0.000   0.000   0.001
   24        0.000   0.002   0.000   0.000   0.002
   25       -0.000  -0.026   0.001   0.000  -0.024
   26       -0.000  -0.028   0.001   0.000  -0.027
   27        0.000  -0.035   0.003   0.000  -0.031
   28        0.000  -0.036   0.004   0.000  -0.032
   29        0.001  -0.026   0.002   0.000  -0.023
   30        0.001  -0.026   0.002   0.000  -0.023
   31        0.000  -0.027   0.001   0.000  -0.025
   32        0.000  -0.029   0.001   0.000  -0.027
   33        0.000  -0.029   0.001   0.000  -0.027
   34        0.000  -0.027   0.001   0.000  -0.025
   35        0.001  -0.026   0.002   0.000  -0.023
   36        0.001  -0.026   0.002   0.000  -0.023
   37        0.000  -0.036   0.004   0.000  -0.032
   38        0.000  -0.035   0.003   0.000  -0.031
   39       -0.000  -0.028   0.001   0.000  -0.027
   40       -0.000  -0.026   0.001   0.000  -0.024
   41        0.000   0.002   0.000   0.000   0.002
   42        0.000   0.001   0.000   0.000   0.001
   43       -0.000  -0.000  -0.000   0.000  -0.000
   44        0.000   0.001  -0.000   0.000   0.001
   45        0.000   0.001   0.000   0.000   0.001
   46        0.000   0.003   0.000   0.000   0.003
   47        0.000   0.000   0.000   0.000   0.000
   48        0.000   0.001   0.000   0.000   0.001
   49        0.001   0.000  -0.003   0.000  -0.002
   50        0.001   0.000  -0.003   0.000  -0.001
   51        0.001   0.000  -0.003   0.000  -0.001
   52        0.001   0.000  -0.003   0.000  -0.002
--------------------------------------------------
tot          0.083  -0.355  11.108   0.001  10.837
```

The whole job in r²SCAN+rVV10+U, with the crystal's run, took 201 minutes on a machine with 16 CPU cores. For each point the relaxation's driver returned the following. Its force is the largest on a free atom, after the crystal's are taken off.

| Point | Energy (eV) | Work added back (eV) | Largest force (eV/Å) | Surface energy (J/m²) | Expected further fall (J/m²) | Electronic cycles |
| --- | --- | --- | --- | --- | --- | --- |
| 1 | −706.7725 | −0.0031 | 0.092 | 0.0866 | 0.0003 | 23 |
| 2 | −706.7756 | −0.0050 | 0.037 | 0.0862 | 0.0003 | 11 |

At the lowest point, γ = (E_slab + W − N e_crystal)/2A = (−706.7756 + (−0.0050) − 52 × (−13.61727))/(2 × 122.34) = 0.00538 eV/Å², or 0.086 J/m². PET-OMat gave 0.080. The largest force on a held atom is 0.18 eV/Å. The relaxation ends here, since the forces on free atoms are under 0.04 eV/Å.

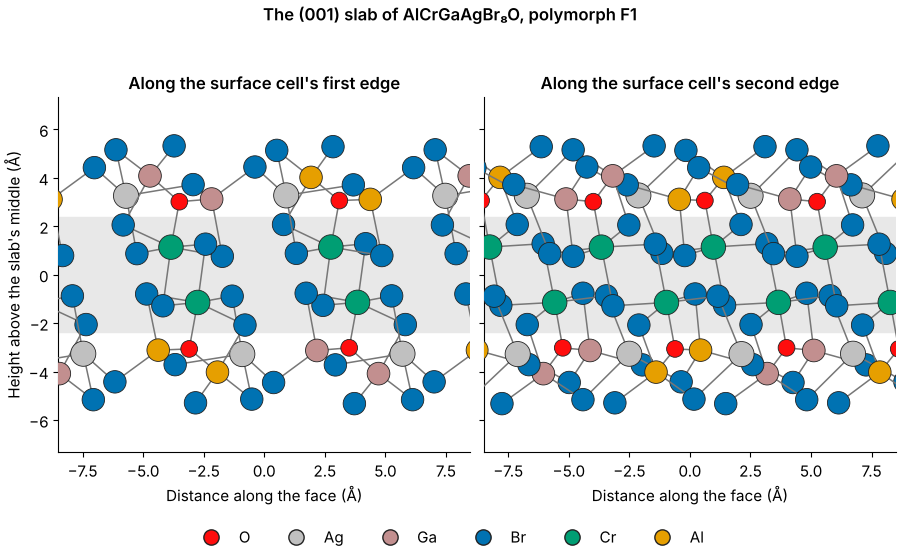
The (001) slab at its lowest point in DFT, seen edge on from two directions, with vacuum above and below. The grey band spans the atoms that were held where the crystal has them.

To test the thickness, the same cut is relaxed in PET-OMat with more repeats and a deeper skin of free atoms, in the cut's own symmetry. It returned:

| Atoms | Thickness (Å) | Energy (eV) | Crystal's energy per atom (eV) | γ (J/m²) |
| --- | --- | --- | --- | --- |
| 52 | 10.48 | −201.2667 | −3.894123 | 0.0804 |
| 104 | 22.98 | −403.7736 | −3.894123 | 0.0796 |
| 156 | 35.48 | −606.2714 | −3.894123 | 0.0793 |

To test the mesh, the first point is run again on 3×3×1, with the crystal on 3×3×2. The crystal's energy and then the slab's:

```
  FREE ENERGIE OF THE ION-ELECTRON SYSTEM (eV)
  ---------------------------------------------------
  free  energy   TOTEN  =      -708.09799543 eV

  energy  without entropy=     -708.09799543  energy(sigma->0) =     -708.09799543

  FREE ENERGIE OF THE ION-ELECTRON SYSTEM (eV)
  ---------------------------------------------------
  free  energy   TOTEN  =      -706.77383753 eV

  energy  without entropy=     -706.77383753  energy(sigma->0) =     -706.77383753
```

With −0.0029 eV of work added back, they give 0.0865 J/m² against 0.0866, a change of −0.0001.

Once relaxed it has Br outermost. The atom that moved most is Br 48, by 0.12 Å. The atoms are numbered in the order of VASP's output. In the table x and y lie in the face and z is the height above the slab's middle, all in Å. The move is from the atom's place in the crystal, and a positive outward move is away from the middle. Neighbours are counted out to the bonds' cutoffs.

| Atom | x | y | z | Move | Outward | Neighbours in the crystal, as cut and relaxed |
| --- | --- | --- | --- | --- | --- | --- |
| O 1 | 6.269 | 10.177 | −3.063 | 0.014 | −0.004 | 3, 3, 3 |
| O 2 | 0.982 | 3.603 | −3.016 | 0.009 | −0.002 | 3, 3, 3 |
| O 3 | 9.616 | 9.770 | 3.015 | 0.013 | −0.002 | 3, 3, 3 |
| O 4 | 4.328 | 3.196 | 3.061 | 0.014 | −0.005 | 3, 3, 3 |
| Al 5 | 7.172 | 11.345 | −4.020 | 0.036 | +0.007 | 4, 4, 4 |
| Al 6 | 5.079 | 8.899 | −3.113 | 0.026 | −0.001 | 4, 4, 4 |
| Al 7 | 5.519 | 4.474 | 3.111 | 0.027 | −0.004 | 4, 4, 4 |
| Al 8 | 3.425 | 2.028 | 4.019 | 0.034 | +0.008 | 4, 4, 4 |
| Cr 9 | 6.657 | 10.527 | −1.145 | held |  | 6, 6, 6 |
| Cr 10 | 1.351 | 3.949 | −1.141 | held |  | 6, 6, 6 |
| Cr 11 | 9.247 | 9.424 | 1.139 | held |  | 6, 6, 6 |
| Cr 12 | 3.940 | 2.846 | 1.143 | held |  | 6, 6, 6 |
| Ga 13 | 1.908 | 4.814 | −4.083 | 0.038 | +0.013 | 4, 4, 4 |
| Ga 14 | 9.000 | 2.269 | −3.126 | 0.034 | −0.002 | 4, 4, 4 |
| Ga 15 | 1.598 | 11.104 | 3.125 | 0.033 | +0.001 | 4, 4, 4 |
| Ga 16 | 8.689 | 8.559 | 4.081 | 0.046 | +0.011 | 4, 4, 4 |
| Br 17 | 3.526 | 3.818 | −5.321 | 0.116 | +0.082 | 1, 1, 1 |
| Br 18 | 8.790 | 10.438 | −5.287 | 0.105 | +0.069 | 1, 1, 1 |
| Br 19 | 9.691 | 6.220 | −5.158 | 0.079 | −0.033 | 2, 2, 2 |
| Br 20 | 5.741 | 12.760 | −5.135 | 0.080 | −0.016 | 2, 2, 2 |
| Br 21 | 0.400 | 0.483 | −4.448 | 0.098 | +0.063 | 2, 2, 2 |
| Br 22 | 5.706 | 7.110 | −4.422 | 0.116 | +0.084 | 2, 2, 2 |
| Br 23 | 2.989 | 9.597 | −3.712 | 0.093 | −0.080 | 2, 2, 2 |
| Br 24 | 6.910 | 3.034 | −3.722 | 0.086 | −0.069 | 2, 2, 2 |
| Br 25 | 7.999 | 12.479 | −2.077 | held |  | 2, 2, 2 |
| Br 26 | 2.688 | 5.921 | −2.057 | held |  | 2, 2, 2 |
| Br 27 | 8.735 | 9.091 | −1.282 | held |  | 2, 2, 2 |
| Br 28 | 3.443 | 2.522 | −1.263 | held |  | 2, 2, 2 |
| Br 29 | 4.665 | 11.951 | −0.885 | held |  | 2, 2, 2 |
| Br 30 | 8.631 | 5.356 | −0.873 | held |  | 2, 2, 2 |
| Br 31 | 5.257 | 8.421 | −0.794 | held |  | 2, 2, 2 |
| Br 32 | 9.249 | 1.828 | −0.764 | held |  | 2, 2, 2 |
| Br 33 | 1.348 | 11.545 | 0.762 | held |  | 2, 2, 2 |
| Br 34 | 5.340 | 4.952 | 0.793 | held |  | 2, 2, 2 |
| Br 35 | 1.966 | 8.017 | 0.871 | held |  | 2, 2, 2 |
| Br 36 | 5.933 | 1.422 | 0.883 | held |  | 2, 2, 2 |
| Br 37 | 7.155 | 10.851 | 1.261 | held |  | 2, 2, 2 |
| Br 38 | 1.863 | 4.282 | 1.281 | held |  | 2, 2, 2 |
| Br 39 | 7.910 | 7.452 | 2.056 | held |  | 2, 2, 2 |
| Br 40 | 2.598 | 0.894 | 2.075 | held |  | 2, 2, 2 |
| Br 41 | 3.688 | 10.339 | 3.720 | 0.086 | −0.070 | 2, 2, 2 |
| Br 42 | 7.609 | 3.776 | 3.710 | 0.096 | −0.082 | 2, 2, 2 |
| Br 43 | 4.892 | 6.263 | 4.420 | 0.110 | +0.079 | 2, 2, 2 |
| Br 44 | 10.198 | 12.890 | 4.447 | 0.103 | +0.068 | 2, 2, 2 |
| Br 45 | 4.857 | 0.613 | 5.133 | 0.079 | −0.014 | 2, 2, 2 |
| Br 46 | 0.907 | 7.153 | 5.157 | 0.088 | −0.035 | 2, 2, 2 |
| Br 47 | 1.808 | 2.935 | 5.286 | 0.103 | +0.069 | 1, 1, 1 |
| Br 48 | 7.072 | 9.555 | 5.320 | 0.120 | +0.081 | 1, 1, 1 |
| Ag 49 | 3.730 | 12.369 | −3.276 | 0.103 | −0.048 | 4, 4, 4 |
| Ag 50 | 7.727 | 5.804 | −3.261 | 0.114 | −0.049 | 4, 4, 4 |
| Ag 51 | 2.871 | 7.569 | 3.260 | 0.117 | −0.054 | 4, 4, 4 |
| Ag 52 | 6.867 | 1.004 | 3.274 | 0.102 | −0.046 | 4, 4, 4 |

These are the cut slab's bonds that have an atom within 2 Å of the outermost ones, with the same pairs of atoms after relaxing.

| Bond | Count | Mean and range as cut (Å) | Relaxed (Å) |
| --- | --- | --- | --- |
| Ag–Br | 12 | 2.771 (2.65 to 2.89) | 2.781 (2.66 to 2.92) |
| Al–O | 2 | 1.758 (1.76) | 1.760 (1.76) |
| Al–Br | 10 | 2.304 (2.25 to 2.39) | 2.306 (2.25 to 2.40) |
| Ga–Br | 10 | 2.329 (2.27 to 2.43) | 2.331 (2.27 to 2.44) |
| Ga–O | 2 | 1.858 (1.86) | 1.861 (1.86) |

The surface stress f is the face's pull on the crystal along it. VASP printed these stresses for the slab's lowest point and then for the crystal, where a negative one is tension. x and y are those of the coordinates above, in which the surface cell's edges are (9.284, 0.000) and (1.323, 13.178) Å.

```
  Direction    XX          YY          ZZ          XY          YZ          ZX
  in kB      -0.26790    -0.43472     0.37079     0.64075     0.16755     0.13684

  Direction    XX          YY          ZZ          XY          YZ          ZX
  in kB       0.63280     0.38443     0.49211     0.05843     0.13712     0.07584
```

With the slab's cell of 3043.7 Å³, and the 1529.2 Å³ that its atoms fill in the crystal, f = −0.01 (σ_slab V_slab − σ_crystal V_crystal)/2A in N/m. So f_xx = −0.01 × (−0.268 × 3043.7 − (0.633) × 1529.2)/(2 × 122.34) = 0.07 N/m, and likewise f_yy = 0.08 and f_xy = −0.08. Its principal values are 0.00 and 0.15 N/m. A positive value means that the face would shrink, and each is the mean of the slab's two sides.

At point 1, one step from the lowest, the slab's stress was:

```
  Direction    XX          YY          ZZ          XY          YZ          ZX
  in kB      -0.81880    -0.74062    -0.09624     0.80645     0.00054     0.09866
```

That step changes a principal value by at most 0.07 N/m.

At the starting geometry the slab's stress and the crystal's on the finer mesh were:

```
  Direction    XX          YY          ZZ          XY          YZ          ZX
  in kB      -0.83249    -0.75369    -0.09364     0.80851    -0.00017     0.09832

  Direction    XX          YY          ZZ          XY          YZ          ZX
  in kB       0.67774     0.43004     0.53281     0.06112     0.13540     0.07266
```

There f_xx, f_yy and f_xy are 0.14, 0.12 and −0.10 N/m on the usual mesh, and 0.15, 0.12 and −0.10 on the finer. The largest change of a principal value is 0.00 N/m.

The error bar of this face's principal stresses, in N/m, is 0.075 for the last step and 0.005 for the mesh, which combine as √(0.075² + 0.005²) = 0.075. It leaves out the thickness and the held atoms.

By Tersoff and Hamann's rule, an STM's current follows the density of the states between the Fermi level and the bias, at the tip. The tip is set to follow the density that those states have on average 2.5 Å above the outermost atom, or 8 times their largest near 5 Å if that is more. From VASP's partial densities the program returned:

| States | Window on the slab's zero (eV) | Levels in it | Density followed (e/Å³) | Lowest and highest tip (Å) | Corrugation (Å) |
| --- | --- | --- | --- | --- | --- |
| filled | −4.00 to −3.49 | 71 | 3.13e−05 | −0.84 and 2.99 | 3.83 |
| empty | −1.51 to −1.00 | 16 | 3.74e−06 | −1.30 and 2.28 | at least 3.58 |

The tip is kept between −2.0 and 5 Å. An image that rests on few levels depends on the k-mesh. A crystal with a gap would have to be doped, or be a thin film on a conductor, to be imaged.

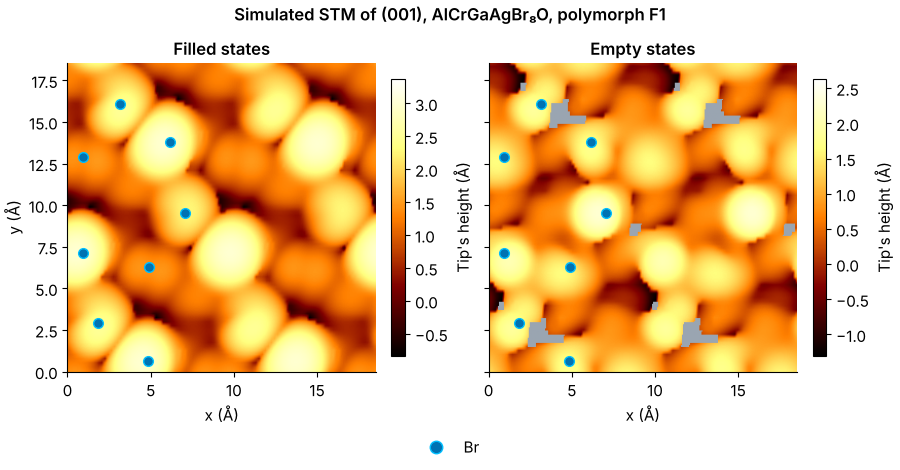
The (001) slab's upper side in a simulated constant-current STM, from its filled and empty states within 0.5 eV of the gap. Heights are from the outermost atom, and the atoms within 1.2 Å of that are marked in the left half. In the grey areas the tip came within 1.5 Å of an atom, or within 0.15 Å of its lowest allowed height, before it reached that current, and gaps of under about 1 Å between such areas are grey too.

#### The (010) face

The slab has 52 atoms in 1 repeat of the crystal, and as cut is 14.9 Å thick between its outermost atoms, with 14.4 Å of vacuum. Its surface cell is 9.284 by 13.277 Å at 91.9°, with an area of 123.19 Å², and its k-mesh is 2×2×1. The cut breaks 2 Ag–Br bonds in each surface cell. For speed the projectors are applied in real space, here and in the crystal's run. A symmetry turns one side into the other, so the slab has no dipole. The 26 atoms nearest the middle are held.

The crystal itself is calculated first, in a cell with the same surface vectors and a 2×2×2 mesh, so that errors of the mesh cancel. VASP printed:

```
  FREE ENERGIE OF THE ION-ELECTRON SYSTEM (eV)
  ---------------------------------------------------
  free  energy   TOTEN  =      -708.09717522 eV

  energy  without entropy=     -708.09717522  energy(sigma->0) =     -708.09717522

 POSITION                                       TOTAL-FORCE (eV/Angst)
 -----------------------------------------------------------------------------------
      2.75658      1.66455     11.20491        -0.015706      0.125081      0.008822
      0.34078     11.59689      2.59317         0.014078     -0.121409     -0.006578
      6.72636      3.92913      4.99773        -0.003973      0.061488      0.003220
      5.65593      9.33343      8.79509         0.005074     -0.056357      0.000287
      4.73304      8.83263      7.38565         0.005286     -0.031444     -0.009629
      7.65053      4.43228      6.40552        -0.006927      0.031768      0.012955
      5.54414      4.40499      3.80084        -0.008013      0.029480      0.003527
      6.83646      8.85512      9.99272         0.012118     -0.032516      0.002592
      0.41165      0.21599      2.88591        -0.017483      0.022077      0.020522
      3.12249     -0.22358     10.90728         0.016924     -0.019518     -0.011255
      5.71324     -2.00425      9.10229        -0.015561     -0.012872      0.015872
      7.10699      1.99727      4.69207         0.011220      0.016087     -0.009139
      1.50833      2.22211      9.96777         0.014041      0.027785      0.010971
      1.59267     11.04343      3.82868         0.024657     -0.030897     -0.004215
      8.66846     11.00580      1.11448        -0.023471     -0.032568      0.008766
      2.38730      6.67776      0.27396        -0.005687      0.031909     -0.038845
      8.45023      2.22132      6.84350         0.056755      0.032033      0.084667
      2.16490      5.99994     11.81583        -0.002268      0.013919     -0.005046
      3.07676      7.38656      7.85248        -0.002071      0.004972     -0.007153
      3.63443     -2.61564     10.40640        -0.054314     -0.153208      0.018003
      0.92762      7.25824      1.98342         0.002936     -0.018138     -0.001916
      4.37261     -2.22479      6.94913        -0.048422     -0.018679     -0.086270
      9.18272      2.60879      3.38366         0.060180      0.159361     -0.030356
      9.30654      5.87803      5.93704         0.000754      0.006086      0.012964
      0.93134      9.24442      5.13625        -0.002830     -0.010139      0.006292
      1.79959     -0.13813      5.00921         0.066960     -0.005814      0.084494
      5.11578      1.27486      5.94845        -0.107543     -0.028312      0.060538
      2.17087      4.02235      8.66223        -0.009767      0.001002     -0.003474
      8.90515      8.44798      9.11759         0.004082      0.002195     -0.011483
      7.70667     -1.28059      7.85061         0.121153      0.051407     -0.053531
      1.74012      0.13701      8.78159        -0.066536      0.006515     -0.085805
      3.47615      4.81255      4.67732        -0.012190      0.004362      0.011423
      3.13351      4.40074      0.66177         0.047858      0.005247      0.091861
      6.11644      8.24800      5.64244        -0.005528      0.004139      0.000167
      7.00755      9.56556      1.67389        -0.005650     -0.004100     -0.022114
      7.60509     -0.37832      4.19142        -0.047946     -0.175674      0.025273
      6.26843      5.01791      8.14933        -0.007206     -0.015708     -0.001375
      8.35603      0.01216      0.72297        -0.066767     -0.015243     -0.087463
      5.21643      0.37093      9.60767         0.059566      0.160429     -0.030114
      5.37107      3.69327     12.12657         0.003446     -0.003178      0.019998
      6.22768      7.07983     11.31972         0.008157     -0.001252      0.007609
      7.11101     -2.38315     11.20434         0.062600     -0.032762      0.081389
     10.40125     -0.94929     12.13916        -0.108894     -0.050903      0.064852
      6.15117      6.17826      2.47071         0.010623     -0.003208     -0.006938
      3.66508     10.66975      2.89273        -0.007539     -0.001898      0.003268
      2.41334      0.93902      1.64762         0.097190      0.048299     -0.057358
      5.70459      2.37143      2.59224        -0.062934      0.025388     -0.083746
      8.71738      2.59305     10.89979         0.008411      0.003092     -0.006728
      4.23268      3.45564      7.08985        -0.003772      0.002866      0.006504
      8.15066      9.80880      6.70642         0.004668     -0.002311     -0.007292
      8.23074      5.65155      0.88787        -0.001799      0.004054      0.006805
      2.82580     12.03139      0.49025         0.002063     -0.002936     -0.005820
 -----------------------------------------------------------------------------------
    total drift:                                0.031962     -0.067302     -0.051429
```

Its 52 atoms have −708.0972 eV, or −13.61725 eV each, and its largest force is 0.184 eV/Å. Those leftover forces are taken off the slab's, and the work that they do is added back to its energy, so that only the face moves the atoms.

The slab's point 1:

```
       N       E                     dE             d eps       ncg     rms          rms(c)
DAV:   1    -0.705477225540E+03   -0.70548E+03   -0.10372E+01  7560   0.175E+01    0.435E+00
DAV:   2    -0.705436432235E+03    0.40793E-01   -0.11510E+00  8784   0.922E+00    0.385E+00
DAV:   3    -0.705440576578E+03   -0.41443E-02   -0.26590E-01  8688   0.332E+00    0.375E+00
DAV:   4    -0.705444953234E+03   -0.43767E-02   -0.65394E-02  8840   0.149E+00    0.356E+00
DAV:   5    -0.705443609412E+03    0.13438E-02   -0.50544E-02  8536   0.939E-01    0.219E+00
DAV:   6    -0.705445988732E+03   -0.23793E-02   -0.47068E-02  8720   0.866E-01    0.739E-01
DAV:   7    -0.705447499252E+03   -0.15105E-02   -0.20768E-02  8776   0.581E-01    0.793E-01
DAV:   8    -0.705448837857E+03   -0.13386E-02   -0.80327E-03  8640   0.304E-01    0.165E+00
DAV:   9    -0.705448499295E+03    0.33856E-03   -0.76708E-03  8040   0.399E-01    0.110E+00
DAV:  10    -0.705448842333E+03   -0.34304E-03   -0.47249E-03  8432   0.204E-01    0.125E+00
DAV:  11    -0.705449064423E+03   -0.22209E-03   -0.24695E-03  8168   0.159E-01    0.147E+00
DAV:  12    -0.705449253923E+03   -0.18950E-03   -0.13609E-03  6984   0.110E-01    0.167E+00
DAV:  13    -0.705449232258E+03    0.21665E-04   -0.93386E-04  6888   0.924E-02    0.169E+00
DAV:  14    -0.705448881443E+03    0.35081E-03   -0.86511E-04  6744   0.107E-01    0.137E+00
DAV:  15    -0.705448711760E+03    0.16968E-03   -0.68489E-04  7432   0.853E-02    0.124E+00
DAV:  16    -0.705448563253E+03    0.14851E-03   -0.42780E-04  5960   0.670E-02    0.116E+00
DAV:  17    -0.705448441268E+03    0.12199E-03   -0.28821E-04  5336   0.597E-02    0.107E+00
DAV:  18    -0.705448149344E+03    0.29192E-03   -0.24564E-04  4760   0.550E-02    0.842E-01
DAV:  19    -0.705447792751E+03    0.35659E-03   -0.24933E-04  5216   0.578E-02    0.532E-01
DAV:  20    -0.705447624535E+03    0.16822E-03   -0.16225E-04  4672   0.531E-02    0.410E-01
DAV:  21    -0.705447479928E+03    0.14461E-03   -0.10239E-04  4384   0.488E-02    0.305E-01
DAV:  22    -0.705447284507E+03    0.19542E-03   -0.89561E-05  4432   0.533E-02    0.131E-01
DAV:  23    -0.705447115390E+03    0.16912E-03   -0.11519E-04  5024   0.537E-02    0.385E-02
DAV:  24    -0.705447133133E+03   -0.17744E-04   -0.49870E-05  4296   0.529E-02    0.181E-02
DAV:  25    -0.705447161891E+03   -0.28758E-04   -0.30381E-05  3888   0.444E-02    0.189E-02
DAV:  26    -0.705447157863E+03    0.40287E-05   -0.21624E-05  3872   0.430E-02
   1 F= -.70544716E+03 E0= -.70544716E+03  d E =-.151368E-12  mag=    12.0000

  FREE ENERGIE OF THE ION-ELECTRON SYSTEM (eV)
  ---------------------------------------------------
  free  energy   TOTEN  =      -705.44715786 eV

  energy  without entropy=     -705.44715786  energy(sigma->0) =     -705.44715786

 POSITION                                       TOTAL-FORCE (eV/Angst)
 -----------------------------------------------------------------------------------
      5.68380      9.34500     10.32987         0.016444     -0.066504     -0.003402
      2.75729      1.66480     12.76069        -0.024925      0.031833      0.098723
      1.66458      7.17200     16.56207         0.024925     -0.031833     -0.098723
      7.58529     12.76150     18.99290        -0.016444      0.066504      0.003402
      4.80278      8.84525      8.89013         0.040161     -0.031210     -0.054765
      6.83746      8.85604     11.55076         0.004419     -0.066817      0.255285
      6.43163     13.25047     17.77201        -0.004419      0.066817     -0.255285
      8.46630     13.26126     20.43263        -0.040161      0.031210      0.054765
      5.26607     11.28519     10.65475        -0.008886      0.006477     -0.037198
      2.68650     13.04604     12.46551        -0.242359      0.248032     -0.084782
      1.29876      9.06046     16.85726         0.242359     -0.248032      0.084782
      8.00301     10.82132     18.66802         0.008886     -0.006477      0.037198
      1.53477      2.29147     11.50635         0.027394     -0.014537     -0.002276
      3.71226      2.25438     14.24113        -0.058699      0.072572     -0.158755
      0.70961      6.58242     15.08164         0.058699     -0.072572      0.158755
      2.88710      6.54532     17.81642        -0.027394      0.014537      0.002276
      6.36164      8.23526      7.26275        -0.068647      0.037142      0.040722
      3.94927     11.02848      8.45981        -0.031005     -0.032417     -0.033263
      7.22092     12.13113      9.36346         0.109712     -0.002562     -0.057782
      3.16438      7.33990      9.17697         0.040913      0.045840     -0.004708
      2.37198      3.90921     10.14366        -0.071440     -0.043660      0.053939
      1.69568      0.11482     10.38472        -0.045768      0.012420     -0.069106
      8.96556      8.43543     10.74706        -0.050641      0.004362      0.029196
      5.19141      0.37761     11.13084         0.031750      0.114928     -0.007118
      3.19885     10.65361     11.96619         0.050878     -0.231199     -0.073158
      8.71745      2.59262     12.45835         0.189288     -0.009891     -0.026396
      6.67621     10.88854     12.76087         0.064845     -0.000305     -0.079719
      6.22955      7.08176     12.87933         0.057311      0.040712     -0.180386
      2.16803      6.00182     13.37103        -0.006465      0.006102     -0.040347
      5.37306      3.69483     13.68116         0.009933     -0.020364      0.066793
      0.68313     12.32167     13.70059        -0.105427     -0.107631      0.143519
      4.02328     13.24754     14.63079         0.113339     -0.030521      0.090371
     -0.03802      8.85897     14.69198        -0.113339      0.030521     -0.090371
      3.30214      9.78483     15.62218         0.105427      0.107631     -0.143519
      8.33263      5.14197     15.64160        -0.009933      0.020364     -0.066793
      2.25384      2.83497     15.95174         0.006465     -0.006102      0.040347
      7.47614      1.75504     16.44344        -0.057311     -0.040712      0.180386
      6.59288     11.21797     16.56189        -0.064845      0.000305      0.079719
      4.98824      6.24417     16.86441        -0.189288      0.009891      0.026396
      0.78641     11.45290     17.35658        -0.050878      0.231199      0.073158
      8.51428      8.45918     18.19193        -0.031750     -0.114928      0.007118
      4.74013      0.40136     18.57571         0.050641     -0.004362     -0.029196
      2.72619      8.72198     18.93804         0.045768     -0.012420      0.069106
      2.04989      4.92758     19.17910         0.071440      0.043660     -0.053939
      1.25749      1.49690     20.14580        -0.040913     -0.045840      0.004708
      6.04817      9.97538     19.95931        -0.109712      0.002562      0.057782
      0.03599     11.07802     20.86296         0.031005      0.032417      0.033263
      7.34405      0.60154     22.06002         0.068647     -0.037142     -0.040722
      8.07685      9.80538      8.60344        -0.044095      0.014681      0.010832
      4.15038      7.60832     14.46258        -0.038497     -0.044435      0.076198
      0.27149      1.22848     14.86019         0.038497      0.044435     -0.076198
      5.19224     12.30112     20.71933         0.044095     -0.014681     -0.010832
 -----------------------------------------------------------------------------------
    total drift:                               -0.000792     -0.001608      0.000741
```

The slab's point 2, which is its lowest:

```
       N       E                     dE             d eps       ncg     rms          rms(c)
DAV:   1    -0.702587142388E+03   -0.70259E+03   -0.91444E+01  4960   0.397E+01    0.397E+00
DAV:   2    -0.705202084416E+03   -0.26149E+01   -0.25922E+01  7696   0.209E+01    0.697E-01
DAV:   3    -0.705444000829E+03   -0.24192E+00   -0.22551E+00  8568   0.839E+00    0.798E-01
DAV:   4    -0.705461375382E+03   -0.17375E-01   -0.22966E-01  8568   0.283E+00    0.814E-01
DAV:   5    -0.705454183567E+03    0.71918E-02   -0.32504E-02  8352   0.113E+00    0.586E-01
DAV:   6    -0.705450957000E+03    0.32266E-02   -0.41463E-02  7696   0.938E-01    0.175E-01
DAV:   7    -0.705452695512E+03   -0.17385E-02   -0.14161E-02  8344   0.567E-01    0.167E-01
DAV:   8    -0.705452231927E+03    0.46359E-03   -0.14012E-03  8168   0.228E-01    0.103E-01
DAV:   9    -0.705452137272E+03    0.94655E-04   -0.23405E-03  7688   0.190E-01    0.524E-02
DAV:  10    -0.705452161407E+03   -0.24134E-04   -0.71888E-04  7328   0.157E-01    0.299E-02
DAV:  11    -0.705452186508E+03   -0.25102E-04   -0.11816E-04  6000   0.626E-02    0.159E-02
DAV:  12    -0.705452199303E+03   -0.12795E-04   -0.20211E-05  3832   0.427E-02
   1 F= -.70545220E+03 E0= -.70545220E+03  d E =-.236221E-76  mag=    12.0000

  FREE ENERGIE OF THE ION-ELECTRON SYSTEM (eV)
  ---------------------------------------------------
  free  energy   TOTEN  =      -705.45219930 eV

  energy  without entropy=     -705.45219930  energy(sigma->0) =     -705.45219930

 POSITION                                       TOTAL-FORCE (eV/Angst)
 -----------------------------------------------------------------------------------
      5.68991      9.34986     10.32528         0.000065     -0.058741      0.003817
      2.75729      1.66480     12.76069        -0.016562      0.011788      0.077834
      1.66458      7.17200     16.56207         0.016562     -0.011788     -0.077834
      7.57918     12.75664     18.99749        -0.000065      0.058741     -0.003817
      4.79221      8.86629      8.89089         0.006632     -0.035626     -0.015255
      6.83746      8.85604     11.55076        -0.053254     -0.057821      0.268840
      6.43163     13.25047     17.77201         0.053254      0.057821     -0.268840
      8.47688     13.24022     20.43187        -0.006632      0.035626      0.015255
      5.26952     11.28893     10.65657        -0.016617     -0.010016      0.010396
      2.68650     13.04604     12.46551        -0.218537      0.198857     -0.036818
      1.29876      9.06046     16.85726         0.218537     -0.198857      0.036818
      7.99957     10.81757     18.66620         0.016617      0.010016     -0.010396
      1.52721      2.26923     11.50679        -0.009311      0.024858      0.014676
      3.71226      2.25438     14.24113        -0.060137      0.080688     -0.143138
      0.70961      6.58242     15.08164         0.060137     -0.080688      0.143138
      2.89466      6.56757     17.81598         0.009311     -0.024858     -0.014676
      6.30546      8.27608      7.22572         0.003260      0.015295      0.014054
      3.93697     11.05101      8.48218        -0.036247     -0.022119     -0.089698
      7.22384     12.12618      9.36265         0.107384      0.039876     -0.048272
      3.16396      7.36130      9.20848        -0.004911     -0.000847     -0.001504
      2.29180      3.91040     10.13823        -0.004182      0.003286     -0.006408
      1.70666      0.10267     10.38193        -0.074680      0.022221     -0.088452
      8.95739      8.43469     10.74565         0.003564     -0.000972     -0.007237
      5.19555      0.37425     11.14440         0.053369      0.169828     -0.036840
      3.19885     10.65361     11.96619         0.061052     -0.234950     -0.053469
      8.71745      2.59262     12.45835         0.128355     -0.045605      0.019905
      6.67621     10.88854     12.76087         0.074726     -0.004663     -0.062420
      6.22955      7.08176     12.87933         0.052549      0.045559     -0.181301
      2.16803      6.00182     13.37103        -0.008810      0.009047     -0.034350
      5.37306      3.69483     13.68116         0.007049     -0.021567      0.066307
      0.68313     12.32167     13.70059        -0.106576     -0.105679      0.138950
      4.02328     13.24754     14.63079         0.108481     -0.028401      0.100130
     -0.03802      8.85897     14.69198        -0.108481      0.028401     -0.100130
      3.30214      9.78483     15.62218         0.106576      0.105679     -0.138950
      8.33263      5.14197     15.64160        -0.007049      0.021567     -0.066307
      2.25384      2.83497     15.95174         0.008810     -0.009047      0.034350
      7.47614      1.75504     16.44344        -0.052549     -0.045559      0.181301
      6.59288     11.21797     16.56189        -0.074726      0.004663      0.062420
      4.98824      6.24417     16.86441        -0.128355      0.045605     -0.019905
      0.78641     11.45290     17.35658        -0.061052      0.234950      0.053469
      8.51014      8.46255     18.17837        -0.053369     -0.169828      0.036840
      4.74831      0.40210     18.57711        -0.003564      0.000972      0.007237
      2.71521      8.73413     18.94084         0.074680     -0.022221      0.088452
      2.13007      4.92639     19.18454         0.004182     -0.003286      0.006408
      1.25791      1.47550     20.11429         0.004911      0.000847      0.001504
      6.04525      9.98033     19.96012        -0.107384     -0.039876      0.048272
      0.04829     11.05549     20.84059         0.036247      0.022119      0.089698
      7.40023      0.56071     22.09704        -0.003260     -0.015295     -0.014054
      8.04004      9.79172      8.59899         0.012402      0.002607     -0.000624
      4.15038      7.60832     14.46258        -0.036311     -0.047101      0.075817
      0.27149      1.22848     14.86019         0.036311      0.047101     -0.075817
      5.22905     12.31479     20.72378        -0.012402     -0.002607      0.000624
 -----------------------------------------------------------------------------------
    total drift:                                0.001547     -0.007628      0.000143

 magnetization (x)

# of ion       s       p       d       f       tot
--------------------------------------------------
    1       -0.000   0.001   0.002   0.000   0.003
    2       -0.000   0.003   0.002   0.000   0.005
    3       -0.000   0.003   0.002   0.000   0.005
    4       -0.000   0.001   0.002   0.000   0.003
    5        0.001   0.000   0.000   0.000   0.002
    6        0.001   0.000   0.000   0.000   0.002
    7        0.001   0.000   0.000   0.000   0.002
    8        0.001   0.000   0.000   0.000   0.002
    9        0.014   0.018   2.783   0.000   2.815
   10        0.014   0.018   2.763   0.000   2.795
   11        0.014   0.018   2.763   0.000   2.795
   12        0.014   0.018   2.783   0.000   2.815
   13        0.003   0.001   0.000   0.000   0.004
   14        0.004   0.001   0.000   0.000   0.004
   15        0.004   0.001   0.000   0.000   0.004
   16        0.003   0.001   0.000   0.000   0.004
   17        0.000   0.001   0.000   0.000   0.001
   18        0.000  -0.026   0.001   0.000  -0.024
   19        0.000  -0.027   0.002   0.000  -0.025
   20        0.000   0.000   0.000   0.000   0.000
   21        0.000   0.002   0.000   0.000   0.002
   22        0.000  -0.030   0.001   0.000  -0.028
   23        0.000   0.001   0.000   0.000   0.001
   24        0.000  -0.037   0.004   0.000  -0.033
   25        0.000  -0.037   0.004   0.000  -0.033
   26        0.000   0.003   0.000   0.000   0.003
   27        0.000  -0.027   0.001   0.000  -0.026
   28       -0.000  -0.000  -0.000   0.000  -0.000
   29        0.000   0.003   0.000   0.000   0.003
   30        0.000   0.001   0.000   0.000   0.001
   31        0.000  -0.028   0.002   0.000  -0.025
   32       -0.000  -0.026   0.001   0.000  -0.024
   33       -0.000  -0.026   0.001   0.000  -0.024
   34        0.000  -0.028   0.002   0.000  -0.025
   35        0.000   0.001   0.000   0.000   0.001
   36        0.000   0.003   0.000   0.000   0.003
   37       -0.000  -0.000  -0.000   0.000  -0.000
   38        0.000  -0.027   0.001   0.000  -0.026
   39        0.000   0.003   0.000   0.000   0.003
   40        0.000  -0.037   0.004   0.000  -0.033
   41        0.000  -0.037   0.004   0.000  -0.033
   42        0.000   0.001   0.000   0.000   0.001
   43        0.000  -0.030   0.001   0.000  -0.028
   44        0.000   0.002   0.000   0.000   0.002
   45        0.000   0.000   0.000   0.000   0.000
   46        0.000  -0.027   0.002   0.000  -0.025
   47        0.000  -0.026   0.001   0.000  -0.024
   48        0.000   0.001   0.000   0.000   0.001
   49        0.001   0.000  -0.001   0.000  -0.000
   50        0.001   0.000  -0.003   0.000  -0.001
   51        0.001   0.000  -0.003   0.000  -0.001
   52        0.001   0.000  -0.001   0.000  -0.000
--------------------------------------------------
tot          0.082  -0.367  11.125   0.001  10.841
```

The whole job in r²SCAN+rVV10+U, with the crystal's run, took 269 minutes on a machine with 16 CPU cores. For each point the relaxation's driver returned the following. Its force is the largest on a free atom, after the crystal's are taken off.

| Point | Energy (eV) | Work added back (eV) | Largest force (eV/Å) | Surface energy (J/m²) | Expected further fall (J/m²) | Electronic cycles |
| --- | --- | --- | --- | --- | --- | --- |
| 1 | −705.4472 | 0.0127 | 0.109 | 0.1732 | 0.0008 | 26 |
| 2 | −705.4522 | 0.0040 | 0.024 | 0.1723 | 0.0001 | 12 |

At the lowest point, γ = (E_slab + W − N e_crystal)/2A = (−705.4522 + (0.0040) − 52 × (−13.61725))/(2 × 123.19) = 0.01075 eV/Å², or 0.172 J/m². PET-OMat gave 0.166. The largest force on a held atom is 0.30 eV/Å. The relaxation ends here, since the forces on free atoms are under 0.04 eV/Å.

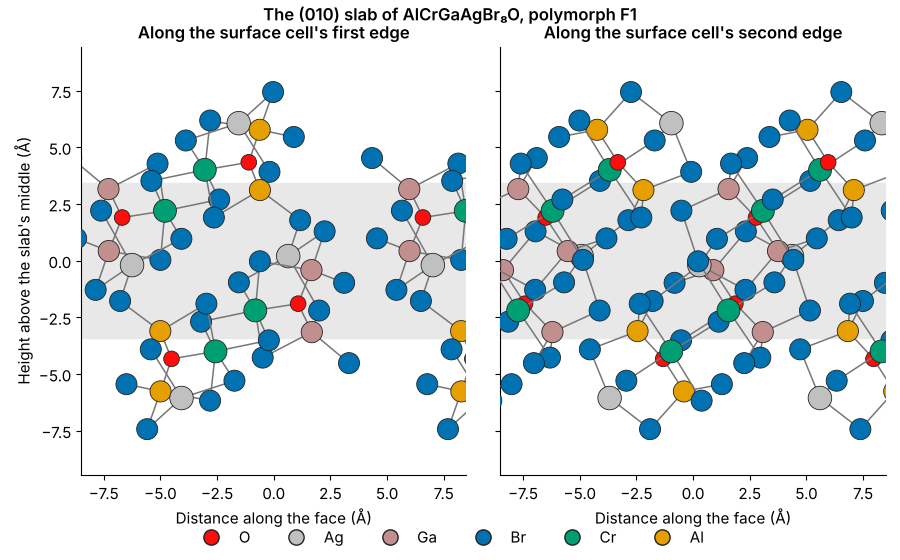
The (010) slab at its lowest point in DFT, seen edge on from two directions, with vacuum above and below. The grey band spans the atoms that were held where the crystal has them.

To test the thickness, the same cut is relaxed in PET-OMat with more repeats and a deeper skin of free atoms, in the cut's own symmetry. It returned:

| Atoms | Thickness (Å) | Energy (eV) | Crystal's energy per atom (eV) | γ (J/m²) |
| --- | --- | --- | --- | --- |
| 52 | 14.92 | −199.9600 | −3.894354 | 0.1656 |
| 104 | 27.33 | −402.7246 | −3.894354 | 0.1488 |
| 156 | 39.75 | −605.3564 | −3.894354 | 0.1406 |

Once relaxed it has Br outermost. The atom that moved most is Ag 52, by 0.35 Å. The atoms are numbered in the order of VASP's output. In the table x and y lie in the face and z is the height above the slab's middle, all in Å. The move is from the atom's place in the crystal, and a positive outward move is away from the middle. Neighbours are counted out to the bonds' cutoffs.

| Atom | x | y | z | Move | Outward | Neighbours in the crystal, as cut and relaxed |
| --- | --- | --- | --- | --- | --- | --- |
| O 1 | 5.690 | 9.350 | −4.335 | 0.047 | +0.027 | 3, 3, 3 |
| O 2 | 2.757 | 1.665 | −1.899 | held |  | 3, 3, 3 |
| O 3 | 1.665 | 7.172 | 1.902 | held |  | 3, 3, 3 |
| O 4 | 7.579 | 12.757 | 4.337 | 0.048 | +0.029 | 3, 3, 3 |
| Al 5 | 4.792 | 8.866 | −5.769 | 0.086 | +0.052 | 4, 4, 4 |
| Al 6 | 6.837 | 8.856 | −3.109 | held |  | 4, 4, 4 |
| Al 7 | 6.432 | 13.250 | 3.112 | held |  | 4, 4, 4 |
| Al 8 | 8.913 | −0.029 | 5.772 | 0.090 | +0.056 | 4, 4, 4 |
| Cr 9 | 5.270 | 11.289 | −4.003 | 0.025 | +0.003 | 6, 6, 6 |
| Cr 10 | 2.687 | 13.046 | −2.194 | held |  | 6, 6, 6 |
| Cr 11 | 1.299 | 9.060 | 2.197 | held |  | 6, 6, 6 |
| Cr 12 | 8.000 | 10.818 | 4.006 | 0.025 | +0.003 | 6, 6, 6 |
| Ga 13 | 1.527 | 2.269 | −3.153 | 0.054 | +0.019 | 4, 4, 4 |
| Ga 14 | 3.712 | 2.254 | −0.419 | held |  | 4, 4, 4 |
| Ga 15 | 0.710 | 6.582 | 0.422 | held |  | 4, 4, 4 |
| Ga 16 | 2.895 | 6.568 | 3.156 | 0.057 | +0.017 | 4, 4, 4 |
| Br 17 | 6.305 | 8.276 | −7.434 | 0.193 | −0.026 | 2, 2, 2 |
| Br 18 | 3.937 | 11.051 | −6.178 | 0.025 | +0.025 | 2, 2, 2 |
| Br 19 | 7.224 | 12.126 | −5.297 | 0.152 | +0.046 | 2, 2, 2 |
| Br 20 | 3.164 | 7.361 | −5.452 | 0.221 | +0.202 | 1, 1, 1 |
| Br 21 | 2.292 | 3.910 | −4.522 | 0.184 | +0.082 | 2, 1, 1 |
| Br 22 | 1.707 | 0.103 | −4.278 | 0.064 | −0.043 | 2, 2, 2 |
| Br 23 | 8.957 | 8.435 | −3.914 | 0.089 | −0.070 | 2, 2, 2 |
| Br 24 | 5.196 | 0.374 | −3.516 | 0.030 | +0.021 | 2, 2, 2 |
| Br 25 | 3.199 | 10.654 | −2.694 | held |  | 2, 2, 2 |
| Br 26 | 8.717 | 2.593 | −2.202 | held |  | 2, 2, 2 |
| Br 27 | 6.676 | 10.889 | −1.899 | held |  | 2, 2, 2 |
| Br 28 | 6.230 | 7.082 | −1.781 | held |  | 2, 2, 2 |
| Br 29 | 2.168 | 6.002 | −1.289 | held |  | 2, 2, 2 |
| Br 30 | 5.373 | 3.695 | −0.979 | held |  | 1, 1, 1 |
| Br 31 | 0.683 | 12.322 | −0.959 | held |  | 2, 2, 2 |
| Br 32 | 4.023 | 13.248 | −0.029 | held |  | 2, 2, 2 |
| Br 33 | −0.038 | 8.859 | 0.032 | held |  | 2, 2, 2 |
| Br 34 | 3.302 | 9.785 | 0.962 | held |  | 2, 2, 2 |
| Br 35 | 8.333 | 5.142 | 0.982 | held |  | 1, 1, 1 |
| Br 36 | 2.254 | 2.835 | 1.292 | held |  | 2, 2, 2 |
| Br 37 | 7.476 | 1.755 | 1.783 | held |  | 2, 2, 2 |
| Br 38 | 6.593 | 11.218 | 1.902 | held |  | 2, 2, 2 |
| Br 39 | 4.988 | 6.244 | 2.204 | held |  | 2, 2, 2 |
| Br 40 | 0.786 | 11.453 | 2.697 | held |  | 2, 2, 2 |
| Br 41 | 8.510 | 8.463 | 3.518 | 0.025 | +0.016 | 2, 2, 2 |
| Br 42 | 4.748 | 0.402 | 3.917 | 0.089 | −0.071 | 2, 2, 2 |
| Br 43 | 2.715 | 8.734 | 4.281 | 0.056 | −0.039 | 2, 2, 2 |
| Br 44 | 2.130 | 4.926 | 4.525 | 0.182 | +0.078 | 2, 1, 1 |
| Br 45 | 1.258 | 1.476 | 5.454 | 0.226 | +0.207 | 1, 1, 1 |
| Br 46 | 6.045 | 9.980 | 5.300 | 0.151 | +0.041 | 2, 2, 2 |
| Br 47 | 0.048 | 11.055 | 6.181 | 0.029 | +0.026 | 2, 2, 2 |
| Br 48 | 7.400 | 0.561 | 7.437 | 0.195 | −0.023 | 2, 2, 2 |
| Ag 49 | 8.040 | 9.792 | −6.061 | 0.353 | −0.335 | 4, 3, 3 |
| Ag 50 | 4.150 | 7.608 | −0.197 | held |  | 4, 4, 4 |
| Ag 51 | 0.271 | 1.228 | 0.200 | held |  | 4, 4, 4 |
| Ag 52 | 5.229 | 12.315 | 6.064 | 0.355 | −0.337 | 4, 3, 3 |

These are the cut slab's bonds that have an atom within 2 Å of the outermost ones, with the same pairs of atoms after relaxing.

| Bond | Count | Mean and range as cut (Å) | Relaxed (Å) |
| --- | --- | --- | --- |
| Ag–Br | 6 | 2.754 (2.62 to 2.87) | 2.657 (2.59 to 2.70) |
| Al–O | 2 | 1.758 (1.76) | 1.760 (1.76) |
| Al–Br | 6 | 2.313 (2.25 to 2.39) | 2.316 (2.24 to 2.38) |
| Cr–Br | 2 | 2.546 (2.55) | 2.561 (2.56) |

The surface stress f is the face's pull on the crystal along it. VASP printed these stresses for the slab's lowest point and then for the crystal, where a negative one is tension. x and y are those of the coordinates above, in which the surface cell's edges are (9.284, 0.000) and (−0.437, 13.270) Å.

```
  Direction    XX          YY          ZZ          XY          YZ          ZX
  in kB      -0.19613     0.26891    -0.10561     0.23146    -0.01189    -0.01335

  Direction    XX          YY          ZZ          XY          YZ          ZX
  in kB       0.53392     0.47919     0.10018    -0.05700    -0.03256     0.03703
```

With the slab's cell of 3612.0 Å³, and the 1529.2 Å³ that its atoms fill in the crystal, f = −0.01 (σ_slab V_slab − σ_crystal V_crystal)/2A in N/m. So f_xx = −0.01 × (−0.196 × 3612.0 − (0.534) × 1529.2)/(2 × 123.19) = 0.06 N/m, and likewise f_yy = −0.01 and f_xy = −0.04. Its principal values are −0.03 and 0.08 N/m. A positive value means that the face would shrink, and each is the mean of the slab's two sides.

At point 1, one step from the lowest, the slab's stress was:

```
  Direction    XX          YY          ZZ          XY          YZ          ZX
  in kB      -0.87456    -0.19094    -0.53675     0.16933    -0.04528     0.25414
```

That step changes a principal value by at most 0.09 N/m.

The error bar of this face's principal stresses, in N/m, is 0.091 for the last step and 0.005 for the mesh, as tested on (001), which combine as √(0.091² + 0.005²) = 0.091. It leaves out the thickness and the held atoms.

By Tersoff and Hamann's rule, an STM's current follows the density of the states between the Fermi level and the bias, at the tip. The tip is set to follow the density that those states have on average 2.5 Å above the outermost atom, or 8 times their largest near 5 Å if that is more. From VASP's partial densities the program returned:

| States | Window on the slab's zero (eV) | Levels in it | Density followed (e/Å³) | Lowest and highest tip (Å) | Corrugation (Å) |
| --- | --- | --- | --- | --- | --- |
| filled | −4.31 to −3.80 | 71 | 1.04e−05 | −1.85 and 2.99 | at least 4.84 |
| empty | −1.98 to −1.47 | 16 | 1.27e−05 | −1.84 and 2.36 | at least 4.20 |

The tip is kept between −2.0 and 5 Å. An image that rests on few levels depends on the k-mesh. Narrow numerical spikes, at 1 grid point, were replaced by the median around them. A crystal with a gap would have to be doped, or be a thin film on a conductor, to be imaged.

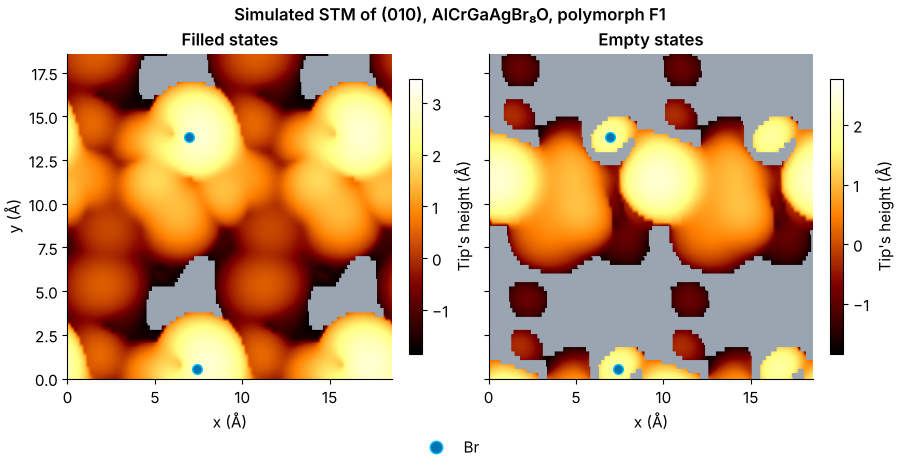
The (010) slab's upper side in a simulated constant-current STM, from its filled and empty states within 0.5 eV of the gap. Heights are from the outermost atom, and the atoms within 1.2 Å of that are marked in the left half. In the grey areas the tip came within 1.5 Å of an atom, or within 0.15 Å of its lowest allowed height, before it reached that current, and gaps of under about 1 Å between such areas are grey too.

#### The (011) face

The slab has 52 atoms in 1 repeat of the crystal, and as cut is 15.2 Å thick between its outermost atoms, with 14.4 Å of vacuum. Its surface cell is 9.284 by 15.268 Å at 86.7°, with an area of 141.50 Å², and its k-mesh is 2×2×1. The cut breaks 2 Ag–Br bonds in each surface cell. For speed the projectors are applied in real space, here and in the crystal's run. A symmetry turns one side into the other, so the slab has no dipole. The 36 atoms nearest the middle are held.

The crystal itself is calculated first, in a cell with the same surface vectors and a 2×2×2 mesh, so that errors of the mesh cancel. VASP printed:

```
  FREE ENERGIE OF THE ION-ELECTRON SYSTEM (eV)
  ---------------------------------------------------
  free  energy   TOTEN  =      -708.09405927 eV

  energy  without entropy=     -708.09405927  energy(sigma->0) =     -708.09405927

 POSITION                                       TOTAL-FORCE (eV/Angst)
 -----------------------------------------------------------------------------------
      1.87009      4.39838      5.96256        -0.015287      0.077309     -0.096914
     10.06121     10.69002      3.68330         0.014414     -0.078151      0.097680
      5.83987      0.65727      0.51632        -0.004495      0.034591     -0.047413
      6.09253     14.42749      9.12558         0.005546     -0.035295      0.045929
      5.16965     12.98903      8.71556         0.002986     -0.027786      0.023085
      6.76404      2.09576      0.92348        -0.010594      0.021916     -0.017376
      5.98075      7.50022     10.24128        -0.008180      0.017313     -0.025342
      7.27307     15.12531     10.21008         0.009577     -0.025229      0.028008
      9.69547     12.02447      2.31491        -0.018773      0.022694     -0.005010
      3.12249     18.30212      7.32757         0.016900     -0.021063      0.007472
      5.71324     15.79881      7.73037        -0.016745      0.002721      0.020054
      7.10698     14.52909      1.91229         0.014051     -0.002673     -0.016919
      0.62184      3.71438      4.79058         0.025916      0.019663     -0.024575
      2.02928     11.37507      4.85100        -0.010133      0.014922     -0.000317
      9.10507      9.14276      3.30664         0.017459      0.019602      0.029575
      2.82390      5.94673      6.34372        -0.014568      0.014501     -0.039184
      8.45023     16.41125      2.97826         0.056219      0.071134      0.044505
      1.27841      7.41169      2.78627        -0.007205      0.007381     -0.000235
      3.51336     12.53009     10.16415        -0.006170     -0.005892     -0.006662
      3.63443     16.50612      8.98504        -0.061942     -0.062858      0.137062
      1.36422      7.67578      6.86294         0.003085     -0.012073      0.009091
      4.37261     13.91728      6.66053        -0.057149     -0.080758     -0.035839
      9.18272     13.81836      0.65501         0.061966      0.060296     -0.137787
      9.74314     10.09475     10.28122         0.003925     -0.000536      0.010774
      1.36795     11.39603      7.07490         0.008566      0.003609      0.001862
      1.79959     13.54823      3.83542         0.063026      0.054648      0.065441
      5.11578     15.13310      3.22969        -0.110353      0.025421      0.071434
      1.28438      3.69578      2.56686        -0.003289     -0.000935      0.005014
      9.34175     14.17634     10.03384         0.000681     -0.000956     -0.002395
      7.70667     15.19936      6.41467         0.104491     -0.032579     -0.068143
      1.74012     16.78017      5.80040        -0.061416     -0.053950     -0.056672
      3.91275      8.45053     10.41797         0.001359     -0.028270     -0.004029
      4.45660     20.18303      8.42320         0.060826      0.071241      0.042952
      6.55304     11.23008      8.18013        -0.003439      0.014365     -0.010937
      7.44416      8.76259      4.80421         0.004849     -0.005752     -0.010648
      7.60509     12.74284      3.55648        -0.046621     -0.080161      0.148530
      5.38194      3.85578      1.45844        -0.000324     -0.016899      0.007569
      8.35603     10.14467      1.22578        -0.057652     -0.069721     -0.048448
      5.21643     17.58869      6.08925         0.047879      0.080952     -0.151255
      4.48458      6.32623      4.84517        -0.013231      0.026489      0.019411
      5.34119      7.63429      1.61890         0.007834      0.002077      0.002979
      7.11101     17.29088      9.25873         0.057097      0.046997      0.052668
     10.40125     18.88426      8.63344        -0.108227      0.023097      0.069333
      6.58778      7.44594      8.02526        -0.001502     -0.001920     -0.013323
      4.10168     10.39599      4.61221        -0.001620     -0.010300      0.004931
      2.41334     11.43556      1.00750         0.110922     -0.027645     -0.079157
      5.70459     13.03608      0.38907        -0.059112     -0.043810     -0.066020
      7.83089      4.68869      5.02932         0.000909      0.005092      0.007358
      3.34619      2.08636      2.11597        -0.004056     -0.000305      0.007113
      8.58726     13.00230      7.52641         0.002209     -0.007595      0.000418
      8.66734      5.85121      7.53571        -0.000039      0.002230      0.003087
      3.26241      9.22951      2.10915        -0.000571     -0.007147      0.001263
 -----------------------------------------------------------------------------------
    total drift:                                0.028870      0.062747     -0.036499
```

Its 52 atoms have −708.0941 eV, or −13.61719 eV each, and its largest force is 0.178 eV/Å. Those leftover forces are taken off the slab's, and the work that they do is added back to its energy, so that only the face moves the atoms.

The slab's point 1:

```
       N       E                     dE             d eps       ncg     rms          rms(c)
DAV:   1    -0.705082785085E+03   -0.70508E+03   -0.10093E+01  7944   0.191E+01    0.435E+00
DAV:   2    -0.705043890716E+03    0.38894E-01   -0.18376E+00  8728   0.110E+01    0.385E+00
DAV:   3    -0.705039062964E+03    0.48278E-02   -0.33810E-01  8840   0.402E+00    0.390E+00
DAV:   4    -0.705042739054E+03   -0.36761E-02   -0.70378E-02  8864   0.135E+00    0.404E+00
DAV:   5    -0.705052344480E+03   -0.96054E-02   -0.21914E-02  8640   0.808E-01    0.523E+00
DAV:   6    -0.704997919741E+03    0.54425E-01   -0.21994E-01  7920   0.378E+00    0.809E-01
DAV:   7    -0.705010319263E+03   -0.12400E-01   -0.11105E-01  8552   0.133E+00    0.608E-01
DAV:   8    -0.705010810009E+03   -0.49075E-03   -0.19769E-02  8872   0.530E-01    0.105E+00
DAV:   9    -0.705010243888E+03    0.56612E-03   -0.10087E-02  8600   0.385E-01    0.104E+00
DAV:  10    -0.705009759388E+03    0.48450E-03   -0.63394E-03  8328   0.260E-01    0.106E+00
DAV:  11    -0.705011351089E+03   -0.15917E-02   -0.30511E-03  7728   0.259E-01    0.186E+00
DAV:  12    -0.705001883982E+03    0.94671E-02   -0.15231E-02  8152   0.878E-01    0.296E+00
DAV:  13    -0.705003074142E+03   -0.11902E-02   -0.73375E-03  8472   0.349E-01    0.248E+00
DAV:  14    -0.705003411158E+03   -0.33702E-03   -0.20806E-03  8192   0.165E-01    0.191E+00
DAV:  15    -0.705003465126E+03   -0.53968E-04   -0.10277E-03  8072   0.135E-01    0.182E+00
DAV:  16    -0.705003448844E+03    0.16281E-04   -0.54648E-04  7440   0.933E-02    0.175E+00
DAV:  17    -0.705002991558E+03    0.45729E-03   -0.93243E-04  8008   0.290E-01    0.189E+00
DAV:  18    -0.705002997617E+03   -0.60598E-05   -0.11228E-03  7872   0.161E-01    0.188E+00
DAV:  19    -0.705003596894E+03   -0.59928E-03   -0.48314E-04  8288   0.120E-01    0.138E+00
DAV:  20    -0.705004491052E+03   -0.89416E-03   -0.39314E-04  7560   0.159E-01    0.761E-01
DAV:  21    -0.705005564609E+03   -0.10736E-02   -0.64209E-04  8240   0.169E-01    0.142E-01
DAV:  22    -0.705006324462E+03   -0.75985E-03   -0.63224E-04  8320   0.172E-01    0.160E-01
DAV:  23    -0.705006919613E+03   -0.59515E-03   -0.48618E-04  8176   0.902E-02    0.344E-01
DAV:  24    -0.705007119379E+03   -0.19977E-03   -0.76661E-05  5280   0.652E-02    0.281E-01
DAV:  25    -0.705007143176E+03   -0.23797E-04   -0.12410E-04  6168   0.955E-02    0.156E-01
DAV:  26    -0.705007223037E+03   -0.79861E-04   -0.29333E-05  3904   0.411E-02    0.176E-01
DAV:  27    -0.705007294197E+03   -0.71160E-04   -0.16839E-05  3712   0.499E-02    0.123E-01
DAV:  28    -0.705007292911E+03    0.12863E-05   -0.12233E-04  5960   0.550E-02
   1 F= -.70500729E+03 E0= -.70500729E+03  d E =-.968141E-77  mag=    12.0000

  FREE ENERGIE OF THE ION-ELECTRON SYSTEM (eV)
  ---------------------------------------------------
  free  energy   TOTEN  =      -705.00729291 eV

  energy  without entropy=     -705.00729291  energy(sigma->0) =     -705.00729291

 POSITION                                       TOTAL-FORCE (eV/Angst)
 -----------------------------------------------------------------------------------
      5.87044      0.66553     10.51555         0.055906      0.061715     -0.075264
      0.77788     10.68879     13.66360         0.041998     -0.264703      0.151352
      1.87059      4.39715     15.94286        -0.041998      0.264703     -0.151352
      6.06185     14.42042     19.09091        -0.055906     -0.061715      0.075264
      5.66690     15.23534      9.30461         0.019774     -0.025246     -0.024953
      6.79317      2.10753     10.89723        -0.007080      0.037785     -0.026412
      5.13912     12.97841     18.70923         0.007080     -0.037785      0.026412
      7.15188     15.09238     20.30185        -0.019774      0.025246      0.024953
      7.10626     14.52900     11.89419        -0.135135      0.067107     -0.228263
      9.69589     12.02504     12.29690        -0.158982      0.156693      0.015557
      2.23641      3.06090     17.30956         0.158982     -0.156693     -0.015557
      4.82603      0.55694     17.71227         0.135135     -0.067107      0.228263
      9.10673      9.14098     13.28469        -0.005237      0.302051     -0.034682
      0.62052      3.71263     14.77302         0.144241     -0.143482     -0.074735
      2.02795     11.37332     14.83344        -0.144241      0.143482      0.074735
      2.82556      5.94496     16.32177         0.005237     -0.302051      0.034682
      6.50078     15.14404      7.22019        -0.093233      0.036128      0.109338
      8.42256      2.67945      9.46076        -0.054600     -0.044548      0.055596
      2.69642      0.94113      9.55873         0.031960     -0.001180     -0.017705
      5.69370     13.07046     10.36102        -0.028147     -0.008315     -0.065734
      9.18518     13.79060     10.62661         0.055342      0.033112     -0.082243
      2.41544     11.43951     10.99027         0.289245     -0.147970     -0.268792
      8.35911     10.14468     11.20453        -0.127814     -0.174530     -0.034694
      5.38060      3.85582     11.44238        -0.036915     -0.009458      0.019261
      1.28245      3.69285     12.54921        -0.018466      0.029436     -0.012621
      1.28133      7.41092     12.76489         0.233284     -0.056562     -0.032497
      7.56171      1.16907     12.96210         0.156720      0.106408      0.091884
      5.11394     15.13073     13.21074        -0.087074      0.041049      0.118528
      7.60372     12.74094     13.53685         0.015299     -0.133121      0.164514
      1.79721     13.54789     13.82074         0.082811     -0.012609      0.074842
      4.10154     10.39662     14.59468         0.096744     -0.132221     -0.132258
      7.44593      8.76115     14.78275        -0.049737     -0.100281      0.034377
      4.48636      6.32479     14.82371         0.049737      0.100281     -0.034377
      7.83075      4.68932     15.01179        -0.096744      0.132221      0.132258
      0.85126      1.53805     15.78572        -0.082811      0.012609     -0.074842
      4.32857      2.34501     16.06962        -0.015299      0.133121     -0.164514
      7.70484     15.19699     16.39572         0.087074     -0.041049     -0.118528
      4.37058     13.91688     16.64437        -0.156720     -0.106408     -0.091884
      1.36714      7.67502     16.84157        -0.233284      0.056562      0.032497
      1.36602     11.39310     17.05725         0.018466     -0.029436      0.012621
      6.55170     11.23012     18.16408         0.036915      0.009458     -0.019261
      3.57319      4.94126     18.40194         0.127814      0.174530      0.034694
      0.23303      3.64643     18.61620        -0.289245      0.147970      0.268792
      2.74712      1.29534     18.97986        -0.055342     -0.033112      0.082243
      6.23859      2.01548     19.24544         0.028147      0.008315      0.065734
      9.23587     14.14481     20.04773        -0.031960      0.001180      0.017705
      3.50973     12.40649     20.14570         0.054600      0.044548     -0.055596
      6.31801     15.18368     22.38627         0.093233     -0.036128     -0.109338
      3.26368      9.23212     12.08995        -0.321890      0.137849      0.377557
      3.34561      2.08500     12.09801         0.052956     -0.092407     -0.051610
      8.58668     13.00095     17.50845        -0.052956      0.092407      0.051610
      8.66861      5.85383     17.51651         0.321890     -0.137849     -0.377557
 -----------------------------------------------------------------------------------
    total drift:                                0.003255      0.000005      0.000116
```

The slab's point 2, which is its lowest:

```
       N       E                     dE             d eps       ncg     rms          rms(c)
DAV:   1    -0.704135179107E+03   -0.70414E+03   -0.84286E+01  4944   0.875E+00    0.164E+00
DAV:   2    -0.704962003242E+03   -0.82682E+00   -0.73016E+00  7456   0.114E+01    0.536E-01
DAV:   3    -0.705010957928E+03   -0.48955E-01   -0.48465E-01  8280   0.264E+00    0.482E-01
DAV:   4    -0.705014192925E+03   -0.32350E-02   -0.44132E-02  8000   0.795E-01    0.418E-01
DAV:   5    -0.705013168201E+03    0.10247E-02   -0.30286E-02  7280   0.383E-01    0.119E-01
DAV:   6    -0.705015182354E+03   -0.20142E-02   -0.99797E-03  7872   0.215E-01    0.121E-01
DAV:   7    -0.705015226213E+03   -0.43860E-04   -0.80463E-04  7136   0.102E-01    0.808E-02
DAV:   8    -0.705015366809E+03   -0.14060E-03   -0.12430E-03  6384   0.733E-02    0.239E-02
DAV:   9    -0.705015474948E+03   -0.10814E-03   -0.26094E-04  5512   0.510E-02    0.157E-02
DAV:  10    -0.705015533876E+03   -0.58928E-04   -0.41742E-05  4328   0.399E-02    0.122E-02
DAV:  11    -0.705015560229E+03   -0.26353E-04   -0.49131E-05  4400   0.349E-02    0.531E-03
DAV:  12    -0.705015595836E+03   -0.35607E-04   -0.34304E-05  4152   0.336E-02    0.425E-03
DAV:  13    -0.705015630954E+03   -0.35118E-04   -0.10640E-05  3608   0.319E-02    0.249E-03
DAV:  14    -0.705015661528E+03   -0.30574E-04   -0.14338E-05  3704   0.287E-02    0.155E-03
DAV:  15    -0.705015676720E+03   -0.15192E-04   -0.98228E-06  3600   0.299E-02
   1 F= -.70501568E+03 E0= -.70501568E+03  d E =-.158491E-64  mag=    12.0000

  FREE ENERGIE OF THE ION-ELECTRON SYSTEM (eV)
  ---------------------------------------------------
  free  energy   TOTEN  =      -705.01567672 eV

  energy  without entropy=     -705.01567672  energy(sigma->0) =     -705.01567672

 POSITION                                       TOTAL-FORCE (eV/Angst)
 -----------------------------------------------------------------------------------
      5.87177      0.66371     10.51528        -0.021754      0.041936     -0.037186
      0.77788     10.68879     13.66360         0.041255     -0.270553      0.152759
      1.87059      4.39715     15.94286        -0.041255      0.270553     -0.152759
      6.06052     14.42223     19.09118         0.021754     -0.041936      0.037186
      4.74432      0.00169      9.33607        -0.014870      0.026706     -0.032389
      6.78737      2.10712     10.90180        -0.005920      0.016805     -0.021804
      5.14492     12.97882     18.70466         0.005920     -0.016805      0.021804
      7.18798     15.08425     20.27039         0.014870     -0.026706      0.032389
      7.10626     14.52900     11.89419        -0.111793      0.070822     -0.188210
      9.69589     12.02504     12.29690        -0.152000      0.140950      0.047870
      2.23641      3.06090     17.30956         0.152000     -0.140950     -0.047870
      4.82603      0.55694     17.71227         0.111793     -0.070822      0.188210
      9.10673      9.14098     13.28469        -0.000810      0.305145     -0.031651
      0.62052      3.71263     14.77302         0.146401     -0.142559     -0.081230
      2.02795     11.37332     14.83344        -0.146401      0.142559      0.081230
      2.82556      5.94496     16.32177         0.000810     -0.305145      0.031651
      6.36197     15.22144      7.22121        -0.006350     -0.019037     -0.001189
      8.41308      2.64885      9.45866         0.011779      0.008917      0.008068
      2.65979      0.94158      9.61035        -0.001889     -0.007753      0.003618
      5.70465     13.07034     10.35606        -0.070960     -0.033794     -0.060280
      9.18780     13.79126     10.63682         0.064920      0.064321     -0.144184
      2.41544     11.43951     10.99027         0.294186     -0.145763     -0.270924
      8.35911     10.14468     11.20453        -0.128706     -0.175321     -0.036666
      5.38060      3.85582     11.44238        -0.051668      0.017939      0.027238
      1.28245      3.69285     12.54921        -0.027366      0.037067     -0.002299
      1.28133      7.41092     12.76489         0.233407     -0.057661     -0.031252
      7.56171      1.16907     12.96210         0.153812      0.104512      0.115484
      5.11394     15.13073     13.21074        -0.075791      0.023830      0.127039
      7.60372     12.74094     13.53685         0.011634     -0.136853      0.172271
      1.79721     13.54789     13.82074         0.084757     -0.013134      0.077326
      4.10154     10.39662     14.59468         0.099997     -0.133991     -0.133803
      7.44593      8.76115     14.78275        -0.050677     -0.100251      0.035535
      4.48636      6.32479     14.82371         0.050677      0.100251     -0.035535
      7.83075      4.68932     15.01179        -0.099997      0.133991      0.133803
      0.85126      1.53805     15.78572        -0.084757      0.013134     -0.077326
      4.32857      2.34501     16.06962        -0.011634      0.136853     -0.172271
      7.70484     15.19699     16.39572         0.075791     -0.023830     -0.127039
      4.37058     13.91688     16.64437        -0.153812     -0.104512     -0.115484
      1.36714      7.67502     16.84157        -0.233407      0.057661      0.031252
      1.36602     11.39310     17.05725         0.027366     -0.037067      0.002299
      6.55170     11.23012     18.16408         0.051668     -0.017939     -0.027238
      3.57319      4.94126     18.40194         0.128706      0.175321      0.036666
      0.23303      3.64643     18.61620        -0.294186      0.145763      0.270924
      2.74449      1.29468     18.96965        -0.064920     -0.064321      0.144184
      6.22764      2.01561     19.25040         0.070960      0.033794      0.060280
      9.27250     14.14436     19.99612         0.001889      0.007753     -0.003618
      3.51921     12.43709     20.14780        -0.011779     -0.008917     -0.008068
      6.45682     15.10629     22.38525         0.006350      0.019037      0.001189
      3.26368      9.23212     12.08995        -0.322494      0.138481      0.380320
      3.34561      2.08500     12.09801         0.048097     -0.071883     -0.024097
      8.58668     13.00095     17.50845        -0.048097      0.071883      0.024097
      8.66861      5.85383     17.51651         0.322494     -0.138481     -0.380320
 -----------------------------------------------------------------------------------
    total drift:                                0.003759     -0.002015      0.008864

 magnetization (x)

# of ion       s       p       d       f       tot
--------------------------------------------------
    1       -0.000   0.003   0.002   0.000   0.004
    2       -0.000   0.004   0.002   0.000   0.006
    3       -0.000   0.004   0.002   0.000   0.006
    4       -0.000   0.003   0.002   0.000   0.004
    5        0.001   0.001   0.000   0.000   0.002
    6        0.002   0.000   0.000   0.000   0.002
    7        0.002   0.000   0.000   0.000   0.002
    8        0.001   0.001   0.000   0.000   0.002
    9        0.014   0.018   2.772   0.000   2.804
   10        0.014   0.018   2.763   0.000   2.795
   11        0.014   0.018   2.763   0.000   2.795
   12        0.014   0.018   2.772   0.000   2.804
   13        0.004   0.001   0.000   0.000   0.005
   14        0.004   0.000   0.000   0.000   0.004
   15        0.004   0.000   0.000   0.000   0.004
   16        0.004   0.001   0.000   0.000   0.005
   17        0.000   0.000   0.000   0.000   0.000
   18        0.000   0.000   0.000   0.000   0.000
   19        0.000   0.002   0.000   0.000   0.002
   20        0.000  -0.027   0.001   0.000  -0.026
   21        0.000  -0.033   0.003   0.000  -0.030
   22        0.000  -0.025   0.002   0.000  -0.022
   23       -0.000  -0.027   0.001   0.000  -0.025
   24        0.000   0.001   0.000   0.000   0.001
   25        0.000   0.001  -0.000   0.000   0.001
   26        0.000   0.003   0.000   0.000   0.003
   27       -0.000  -0.024   0.001   0.000  -0.023
   28        0.001  -0.027   0.002   0.000  -0.024
   29        0.000  -0.038   0.004   0.000  -0.034
   30        0.000  -0.029   0.001   0.000  -0.028
   31        0.000   0.002   0.000   0.000   0.003
   32        0.000   0.001   0.000   0.000   0.001
   33        0.000   0.001   0.000   0.000   0.001
   34        0.000   0.002   0.000   0.000   0.003
   35        0.000  -0.029   0.001   0.000  -0.028
   36        0.000  -0.038   0.004   0.000  -0.034
   37        0.001  -0.027   0.002   0.000  -0.024
   38       -0.000  -0.024   0.001   0.000  -0.023
   39        0.000   0.003   0.000   0.000   0.003
   40        0.000   0.001  -0.000   0.000   0.001
   41        0.000   0.001   0.000   0.000   0.001
   42       -0.000  -0.027   0.001   0.000  -0.025
   43        0.000  -0.025   0.002   0.000  -0.022
   44        0.000  -0.033   0.003   0.000  -0.030
   45        0.000  -0.027   0.001   0.000  -0.026
   46        0.000   0.002   0.000   0.000   0.002
   47        0.000   0.000   0.000   0.000   0.000
   48        0.000   0.000   0.000   0.000   0.000
   49        0.001   0.000  -0.001   0.000  -0.000
   50        0.001   0.000  -0.002   0.000  -0.001
   51        0.001   0.000  -0.002   0.000  -0.001
   52        0.001   0.000  -0.001   0.000  -0.000
--------------------------------------------------
tot          0.083  -0.346  11.104   0.001  10.841
```

The whole job in r²SCAN+rVV10+U, with the crystal's run, took 336 minutes on a machine with 16 CPU cores. For each point the relaxation's driver returned the following. Its force is the largest on a free atom, after the crystal's are taken off.

| Point | Energy (eV) | Work added back (eV) | Largest force (eV/Å) | Surface energy (J/m²) | Expected further fall (J/m²) | Electronic cycles |
| --- | --- | --- | --- | --- | --- | --- |
| 1 | −705.0073 | 0.0002 | 0.156 | 0.1748 | 0.0008 | 28 |
| 2 | −705.0157 | −0.0036 | 0.022 | 0.1741 | 0.0001 | 15 |

At the lowest point, γ = (E_slab + W − N e_crystal)/2A = (−705.0157 + (−0.0036) − 52 × (−13.61719))/(2 × 141.50) = 0.01086 eV/Å², or 0.174 J/m². PET-OMat gave 0.170. The largest force on a held atom is 0.52 eV/Å. The relaxation ends here, since the forces on free atoms are under 0.04 eV/Å.

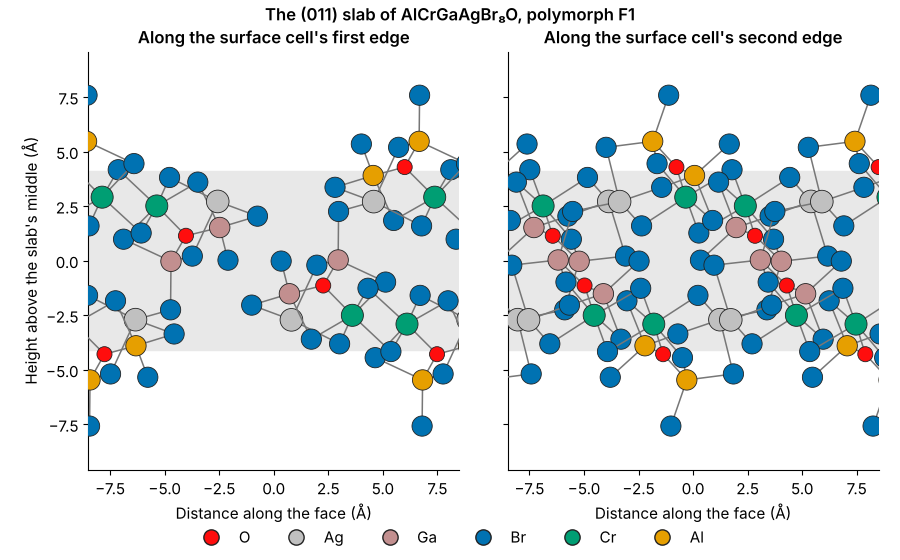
The (011) slab at its lowest point in DFT, seen edge on from two directions, with vacuum above and below. The grey band spans the atoms that were held where the crystal has them.

To test the thickness, the same cut is relaxed in PET-OMat with more repeats and a deeper skin of free atoms, in the cut's own symmetry. It returned:

| Atoms | Thickness (Å) | Energy (eV) | Crystal's energy per atom (eV) | γ (J/m²) |
| --- | --- | --- | --- | --- |
| 52 | 15.21 | −199.5051 | −3.894226 | 0.1695 |
| 104 | 26.01 | −402.3564 | −3.894226 | 0.1496 |
| 156 | 36.82 | −605.0098 | −3.894226 | 0.1409 |

Once relaxed it has Br outermost. The atom that moved most is Br 17, by 0.22 Å. The atoms are numbered in the order of VASP's output. In the table x and y lie in the face and z is the height above the slab's middle, all in Å. The move is from the atom's place in the crystal, and a positive outward move is away from the middle. Neighbours are counted out to the bonds' cutoffs.

| Atom | x | y | z | Move | Outward | Neighbours in the crystal, as cut and relaxed |
| --- | --- | --- | --- | --- | --- | --- |
| O 1 | 5.872 | 0.664 | −4.289 | 0.037 | −0.017 | 3, 3, 3 |
| O 2 | 0.778 | 10.689 | −1.140 | held |  | 3, 3, 3 |
| O 3 | 1.871 | 4.397 | 1.139 | held |  | 3, 3, 3 |
| O 4 | 6.061 | 14.422 | 4.287 | 0.036 | −0.016 | 3, 3, 3 |
| Al 5 | 5.631 | 15.243 | −5.468 | 0.126 | +0.080 | 4, 4, 4 |
| Al 6 | 6.787 | 2.107 | −3.902 | 0.026 | +0.003 | 4, 4, 4 |
| Al 7 | 5.145 | 12.979 | 3.901 | 0.028 | +0.007 | 4, 4, 4 |
| Al 8 | 7.188 | 15.084 | 5.467 | 0.123 | +0.079 | 4, 4, 4 |
| Cr 9 | 7.106 | 14.529 | −2.910 | held |  | 6, 6, 6 |
| Cr 10 | 9.696 | 12.025 | −2.507 | held |  | 6, 6, 6 |
| Cr 11 | 2.236 | 3.061 | 2.506 | held |  | 6, 6, 6 |
| Cr 12 | 4.826 | 0.557 | 2.908 | held |  | 6, 6, 6 |
| Ga 13 | 9.107 | 9.141 | −1.519 | held |  | 4, 4, 4 |
| Ga 14 | 0.621 | 3.713 | −0.031 | held |  | 4, 4, 4 |
| Ga 15 | 2.028 | 11.373 | 0.030 | held |  | 4, 4, 4 |
| Ga 16 | 2.826 | 5.945 | 1.518 | held |  | 4, 4, 4 |
| Br 17 | 6.362 | 15.221 | −7.583 | 0.225 | −0.021 | 2, 1, 1 |
| Br 18 | 8.413 | 2.649 | −5.345 | 0.096 | −0.003 | 1, 1, 1 |
| Br 19 | 2.660 | 0.942 | −5.194 | 0.079 | −0.018 | 2, 2, 2 |
| Br 20 | 5.705 | 13.070 | −4.448 | 0.037 | +0.015 | 2, 2, 2 |
| Br 21 | 9.188 | 13.791 | −4.167 | 0.028 | 0.000 | 2, 2, 2 |
| Br 22 | 2.415 | 11.440 | −3.814 | held |  | 2, 2, 2 |
| Br 23 | 8.359 | 10.145 | −3.599 | held |  | 2, 2, 2 |
| Br 24 | 5.381 | 3.856 | −3.361 | held |  | 2, 2, 2 |
| Br 25 | 1.282 | 3.693 | −2.255 | held |  | 2, 2, 2 |
| Br 26 | 1.281 | 7.411 | −2.039 | held |  | 2, 2, 2 |
| Br 27 | 7.562 | 1.169 | −1.842 | held |  | 2, 2, 2 |
| Br 28 | 5.114 | 15.131 | −1.593 | held |  | 2, 2, 2 |
| Br 29 | 7.604 | 12.741 | −1.267 | held |  | 2, 2, 2 |
| Br 30 | 1.797 | 13.548 | −0.983 | held |  | 2, 2, 2 |
| Br 31 | 4.102 | 10.397 | −0.209 | held |  | 2, 2, 2 |
| Br 32 | 7.446 | 8.761 | −0.021 | held |  | 1, 1, 1 |
| Br 33 | 4.486 | 6.325 | 0.020 | held |  | 1, 1, 1 |
| Br 34 | 7.831 | 4.689 | 0.208 | held |  | 2, 2, 2 |
| Br 35 | 0.851 | 1.538 | 0.982 | held |  | 2, 2, 2 |
| Br 36 | 4.329 | 2.345 | 1.266 | held |  | 2, 2, 2 |
| Br 37 | 7.705 | 15.197 | 1.592 | held |  | 2, 2, 2 |
| Br 38 | 4.371 | 13.917 | 1.841 | held |  | 2, 2, 2 |
| Br 39 | 1.367 | 7.675 | 2.038 | held |  | 2, 2, 2 |
| Br 40 | 1.366 | 11.393 | 2.253 | held |  | 2, 2, 2 |
| Br 41 | 6.552 | 11.230 | 3.360 | held |  | 2, 2, 2 |
| Br 42 | 3.573 | 4.941 | 3.598 | held |  | 2, 2, 2 |
| Br 43 | 0.233 | 3.646 | 3.812 | held |  | 2, 2, 2 |
| Br 44 | 2.744 | 1.295 | 4.166 | 0.031 | +0.003 | 2, 2, 2 |
| Br 45 | 6.228 | 2.016 | 4.447 | 0.035 | +0.010 | 2, 2, 2 |
| Br 46 | 9.273 | 14.144 | 5.192 | 0.079 | −0.020 | 2, 2, 2 |
| Br 47 | 3.519 | 12.437 | 5.344 | 0.093 | +0.002 | 1, 1, 1 |
| Br 48 | 6.457 | 15.106 | 7.581 | 0.220 | −0.022 | 2, 1, 1 |
| Ag 49 | 3.264 | 9.232 | −2.714 | held |  | 4, 3, 3 |
| Ag 50 | 3.346 | 2.085 | −2.706 | held |  | 4, 4, 4 |
| Ag 51 | 8.587 | 13.001 | 2.705 | held |  | 4, 4, 4 |
| Ag 52 | 8.669 | 5.854 | 2.713 | held |  | 4, 3, 3 |

These are the cut slab's bonds that have an atom within 2 Å of the outermost ones, with the same pairs of atoms after relaxing.

| Bond | Count | Mean and range as cut (Å) | Relaxed (Å) |
| --- | --- | --- | --- |
| Al–Br | 2 | 2.298 (2.30) | 2.238 (2.24) |

No surface stress is taken from this slab, since a held atom is under more than 0.5 eV/Å or has lost a neighbour.

By Tersoff and Hamann's rule, an STM's current follows the density of the states between the Fermi level and the bias, at the tip. The tip is set to follow the density that those states have on average 2.5 Å above the outermost atom, or 8 times their largest near 5 Å if that is more. From VASP's partial densities the program returned:

| States | Window on the slab's zero (eV) | Levels in it | Density followed (e/Å³) | Lowest and highest tip (Å) | Corrugation (Å) |
| --- | --- | --- | --- | --- | --- |
| filled | −4.93 to −4.42 | 50 | 9.80e−06 | −1.84 and 3.22 | at least 5.06 |
| empty | −2.51 to −2.00 | 16 | 3.08e−06 | −1.85 and 2.16 | at least 4.01 |

The tip is kept between −2.0 and 5 Å. An image that rests on few levels depends on the k-mesh. A crystal with a gap would have to be doped, or be a thin film on a conductor, to be imaged.

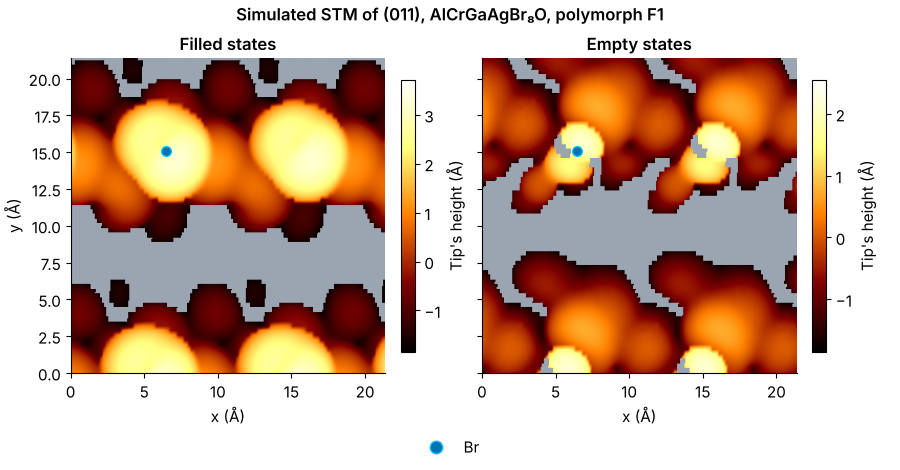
The (011) slab's upper side in a simulated constant-current STM, from its filled and empty states within 0.5 eV of the gap. Heights are from the outermost atom, and the atoms within 1.2 Å of that are marked in the left half. In the grey areas the tip came within 1.5 Å of an atom, or within 0.15 Å of its lowest allowed height, before it reached that current, and gaps of under about 1 Å between such areas are grey too.

### What the slabs give

| Face | DFT (J/m²) | PET-OMat (J/m²) | Ratio | 2γ in DFT (meV/Å²) |
| --- | --- | --- | --- | --- |
| (001) | 0.086 | 0.080 | 1.07 | 10.8 |
| (010) | 0.172 | 0.166 | 1.04 | 21.5 |
| (011) | 0.174 | 0.170 | 1.03 | 21.7 |

The errors of (001) in J/m² are 0.000 for further relaxation, 0.001 for the thickness and 0.000 for the mesh, which combine as √(0.000² + 0.001² + 0.000²) = 0.001 (rounded up to 0.01). The errors of (010) in J/m² are 0.000 for further relaxation, 0.025 for the thickness and 0.000 for the mesh, which combine as √(0.000² + 0.025² + 0.000²) = 0.025. The errors of (011) in J/m² are 0.000 for further relaxation, 0.029 for the thickness and 0.000 for the mesh, which combine as √(0.000² + 0.029² + 0.000²) = 0.029. The mesh's was found on (001), and is taken for every face. The error bars cover further relaxation, the thickness and the mesh. They don't cover any difference between the slab's and the crystal's filling of the orbitals or the functional's own error.

The least work that parts the crystal along (001) is that of making two faces, 2γ = 0.172 J/m². A real crack takes more. Since that cut breaks no bond of the first shells, it is also the energy of peeling thick flakes apart there.

### Other orderings of this polymorph

Each of these is ranked in the same way, and the faces below are calculated in DFT. Its indices refer to its own conventional cell, so they needn't name the same plane.

#### F1-3

It stands for 33% of the weight, and its P1 cell has a = 9.293, b = 13.234 and c = 13.268 Å, α = 70.3°, β = 88.2° and γ = 84.3°. In PET-OMat its faces have (001) 0.080, (110) 0.082, (111) 0.112, (1 0 −1) 0.141, (−1 1 2) 0.155, (010) 0.167, (011) 0.169, (1 −1 0) 0.196, (0 1 −1) 0.384, (100) 0.401 and (101) 0.401 J/m².

##### The (001) face of F1-3

The slab has 52 atoms in 1 repeat of the crystal, and as cut is 10.5 Å thick between its outermost atoms, with 14.4 Å of vacuum. Its surface cell is 9.293 by 13.234 Å at 84.3°, with an area of 122.38 Å², and its k-mesh is 2×2×1. The cut breaks no bond of the crystal's first shells. For speed the projectors are applied in real space, here and in the crystal's run. Its two sides differ, so a dipole correction is applied, and the energy is the mean of the two. The 20 atoms nearest the middle are held.

The crystal itself is calculated first, in a cell with the same surface vectors and a 2×2×2 mesh, so that errors of the mesh cancel. VASP printed:

```
  FREE ENERGIE OF THE ION-ELECTRON SYSTEM (eV)
  ---------------------------------------------------
  free  energy   TOTEN  =      -708.10887779 eV

  energy  without entropy=     -708.10887779  energy(sigma->0) =     -708.10887779

 POSITION                                       TOTAL-FORCE (eV/Angst)
 -----------------------------------------------------------------------------------
      0.94729      3.59870      3.23378        -0.012365     -0.033847     -0.116525
      9.58437      9.80512      9.31504         0.008513      0.017482      0.058555
      6.23715     10.13925      3.22144        -0.014699     -0.031036     -0.088665
      5.61442     16.37797      9.29202         0.013351      0.037138      0.083804
      1.48313     11.08334      9.35382         0.008701      0.008821      0.034655
      8.65915      8.65242     10.26657         0.002444      0.004773      0.028530
      5.06090      8.85339      3.15432        -0.006160     -0.002621     -0.029824
      5.46781      4.49990      9.36833         0.003060      0.007719      0.033707
      9.20860      9.43095      7.39540        -0.019088      0.026956      0.005656
      1.31823      3.94387      5.11500         0.012494     -0.002519      0.023812
      3.91540      2.84270      7.39570        -0.016740      0.014108     -0.004572
      6.61927     10.52849      5.10970         0.019852     -0.005324      0.007670
      4.64678     15.15919     10.31521         0.004860      0.002183     -0.004197
      7.20530     11.34372      2.18168        -0.002704      0.009771     -0.011087
      8.99257      2.24655      3.12309         0.010788     -0.000877     -0.009187
      1.90490      4.79868      2.18726        -0.009593     -0.041906     -0.005270
      7.96047     12.48790      4.18328         0.066330      0.083667     -0.046831
      0.74928      7.22185     11.42360        -0.001591      0.005257     -0.008155
      2.97873     16.16333     11.47901        -0.000343     -0.014724      0.002824
      1.82740      4.26395      7.53778        -0.056360      0.081756      0.134293
      9.74417      6.22951      1.07766         0.001722      0.002777      0.016745
      3.90200     14.03535      8.30049        -0.051201     -0.072401      0.045066
      8.70517      9.09460      4.98971         0.058482     -0.078953     -0.135292
      8.86685     10.32752      1.02229        -0.004927      0.011578     -0.016395
     10.18490     12.94227     10.56991         0.004739     -0.006613      0.008548
      1.31829     11.53325      7.03161         0.060993      0.069725     -0.003396
      4.62623     11.95131      5.36499        -0.115526      0.071236      0.010050
      1.67927     13.57666      1.86697         0.001966     -0.003521      0.004902
      7.53876      3.82098     10.05650        -0.002137      0.003384     -0.002024
      7.23475     14.60169      7.12696         0.104287     -0.070953     -0.029380
     10.54530     14.98718      5.48205        -0.054267     -0.081826      0.031030
      2.99191      9.54099      2.46670        -0.014107      0.011117     -0.009451
      2.65095      5.92170      4.20737         0.056312      0.086251     -0.051636
      6.10206     13.73401     11.42581        -0.015246      0.005473     -0.001771
      6.99734      9.58219     11.45960         0.008507     -0.001636     -0.002736
      7.12898     10.86886      7.52198        -0.054815      0.075170      0.147801
      5.74657     12.76252      1.06696        -0.004586      0.000943      0.012411
      7.87220      7.48354      8.33604        -0.056856     -0.082308      0.040505
      3.41241      2.52551      4.98088         0.059572     -0.086875     -0.137228
      3.56301      3.79293      1.01034        -0.007641      0.005453     -0.005603
      4.85866      6.34553     10.59818         0.010417      0.004145     -0.011066
      5.30772      4.96297      7.04706         0.061994      0.071494     -0.007611
      8.60442      5.34728      5.39159        -0.087842      0.069314      0.020424
      5.66853      7.00780      1.92807        -0.005653     -0.014871      0.005618
      3.54650     10.38440     10.03267        -0.008674      0.006714     -0.007976
      1.90851      8.01004      7.14297         0.104260     -0.077855     -0.022863
      5.21980      8.41867      5.48293        -0.062429     -0.082911      0.025112
      6.91812      2.99562      2.45951        -0.005557     -0.005484     -0.008634
      3.73298     12.26385      2.92960         0.002632      0.004513     -0.003016
      8.10356     14.26809      9.56917         0.001488     -0.000289     -0.001945
      7.76352      5.71780      2.95089        -0.000182     -0.001147     -0.003606
      2.77546      7.64280      9.58384         0.003524      0.001578      0.004221
 -----------------------------------------------------------------------------------
    total drift:                                0.030226     -0.101999     -0.003863
```

Its 52 atoms have −708.1089 eV, or −13.61748 eV each, and its largest force is 0.175 eV/Å. Those leftover forces are taken off the slab's, and the work that they do is added back to its energy, so that only the face moves the atoms.

The slab's point 1:

```
       N       E                     dE             d eps       ncg     rms          rms(c)
DAV:   1    -0.706977333253E+03   -0.70698E+03   -0.10316E+01  7600   0.197E+01    0.477E+00
DAV:   2    -0.706783636165E+03    0.19370E+00   -0.13323E+00  8760   0.132E+01    0.387E+00
DAV:   3    -0.706772371296E+03    0.11265E-01   -0.46353E-01  8568   0.578E+00    0.384E+00
DAV:   4    -0.706781966448E+03   -0.95952E-02   -0.87854E-02  8832   0.185E+00    0.382E+00
DAV:   5    -0.706782688876E+03   -0.72243E-03   -0.26907E-02  8824   0.821E-01    0.403E+00
DAV:   6    -0.706773971190E+03    0.87177E-02   -0.38674E-02  7288   0.209E+00    0.447E+00
DAV:   7    -0.706759522492E+03    0.14449E-01   -0.69481E-02  7568   0.204E+00    0.903E+00
DAV:   8    -0.706768161775E+03   -0.86393E-02   -0.15685E-01  6528   0.450E+00    0.466E+00
DAV:   9    -0.706776371228E+03   -0.82095E-02   -0.82374E-02  8912   0.108E+00    0.288E+00
DAV:  10    -0.706777337823E+03   -0.96660E-03   -0.15814E-02  8304   0.671E-01    0.150E+00
DAV:  11    -0.706777932677E+03   -0.59485E-03   -0.84041E-03  8688   0.326E-01    0.124E+00
DAV:  12    -0.706777907902E+03    0.24775E-04   -0.45320E-03  8280   0.411E-01    0.892E-01
DAV:  13    -0.706776604032E+03    0.13039E-02   -0.27963E-03  8560   0.331E-01    0.193E+00
DAV:  14    -0.706777286240E+03   -0.68221E-03   -0.22002E-03  8536   0.267E-01    0.110E+00
DAV:  15    -0.706777742210E+03   -0.45597E-03   -0.11189E-03  8168   0.164E-01    0.762E-01
DAV:  16    -0.706778369807E+03   -0.62760E-03   -0.54267E-04  7416   0.163E-01    0.317E-01
DAV:  17    -0.706778699765E+03   -0.32996E-03   -0.35208E-04  6840   0.826E-02    0.105E-01
DAV:  18    -0.706778816215E+03   -0.11645E-03   -0.13726E-04  6072   0.638E-02    0.198E-02
DAV:  19    -0.706778820967E+03   -0.47522E-05   -0.54388E-05  4768   0.512E-02
   1 F= -.70677882E+03 E0= -.70677882E+03  d E =-.869855E-18  mag=    12.0000

  FREE ENERGIE OF THE ION-ELECTRON SYSTEM (eV)
  ---------------------------------------------------
  free  energy   TOTEN  =      -706.77882097 eV

  energy  without entropy=     -706.77882097  energy(sigma->0) =     -706.77882097

 dipolmoment           0.000000      0.000000      0.102586 electrons x Angstroem

 POSITION                                       TOTAL-FORCE (eV/Angst)
 -----------------------------------------------------------------------------------
      6.22524     10.15047      9.41494        -0.017476     -0.037261     -0.100285
      0.94126      3.60431      9.42747        -0.019335     -0.028631     -0.129386
      4.31312      3.19692     15.47576         0.010366      0.048423      0.063482
      9.59609      9.79453     15.49849         0.013807      0.030895      0.045630
      5.03485      8.87717      9.34764         0.003300      0.009359     -0.033453
      1.50447     11.06507     15.54299        -0.005148     -0.012700      0.047837
      5.48917      4.48194     15.55730        -0.007528     -0.019311      0.049268
      8.69324      8.63235     16.46476        -0.000701      0.010994      0.091589
      6.61927     10.52849     11.29937         0.021507      0.008107     -0.000374
      1.31823      3.94387     11.30466         0.021715      0.003309      0.023523
      9.20860      9.43095     13.58507        -0.012889      0.004421      0.051374
      3.91540      2.84270     13.58536         0.003776     -0.011718      0.047421
      7.16744     11.36921      8.36325        -0.001464     -0.004860     -0.048113
      1.86671      4.82373      8.37041        -0.003794     -0.036514     -0.042695
      8.97089      2.26675      9.31473         0.003847      0.015662     -0.008426
      3.37024      1.96612     16.51378         0.008783      0.029910      0.083650
      3.46500      3.82617      7.09697        -0.045424      0.047241      0.049198
      8.76870     10.36299      7.10483        -0.038201      0.044545      0.042254
      5.65514     12.76548      7.28328         0.020100     -0.000790      0.031668
      9.64626      6.22743      7.29786         0.036812     -0.018720      0.027026
      0.36717      0.49630      7.96450        -0.031945     -0.002712      0.034278
      5.65734      7.08844      8.03258        -0.003049     -0.005250      0.025881
      6.87108      3.02141      8.72779         0.037183     -0.019578     -0.000169
      2.94268      9.57492      8.73406         0.017536     -0.014282     -0.003682
      7.96047     12.48790     10.37294         0.071916      0.065316     -0.120470
      2.65095      5.92170     10.39704         0.050697      0.064173     -0.118601
      3.41241      2.52551     11.17054         0.046410     -0.070365     -0.160204
      8.70517      9.09460     11.17937         0.042177     -0.080366     -0.167859
      4.62623     11.95131     11.55465        -0.120628      0.099696      0.082465
      8.60442      5.34728     11.58125        -0.110427      0.088647      0.084827
      9.22937      1.81876     11.67171        -0.059985     -0.123597     -0.056312
      5.21980      8.41867     11.67260        -0.060129     -0.110306     -0.045564
      1.31829     11.53325     13.22128         0.058653      0.114385      0.051427
      5.30772      4.96297     13.23672         0.051263      0.123644      0.031189
      5.91882      1.43327     13.31662         0.126962     -0.089089     -0.105007
      1.90851      8.01004     13.33263         0.123106     -0.092760     -0.095535
      7.12898     10.86886     13.71164        -0.046069      0.081124      0.133954
      1.82740      4.26395     13.72744        -0.069115      0.068103      0.134705
      2.58607      0.86693     14.49016        -0.059492     -0.069503      0.097233
      7.87220      7.48354     14.52570        -0.056603     -0.063365      0.112956
      3.59090     10.35559     16.14338        -0.021987      0.007951     -0.006017
      7.58600      3.79617     16.16522        -0.025652      0.012717      0.000091
     10.19317     12.86319     16.85196         0.005578     -0.006939     -0.020839
      4.85735      6.26119     16.88012         0.011419     -0.001518     -0.029237
      0.83929      7.23329     17.59455        -0.017537      0.006449     -0.039335
      4.88273      0.55998     17.57812        -0.022920      0.015449     -0.025161
      7.08408      9.55709     17.73697         0.035568     -0.029929     -0.057770
      1.77109      2.97164     17.77514         0.041122     -0.049139     -0.055159
      3.65347     12.33500      9.17181         0.007141      0.002412      0.003112
      7.67756      5.78739      9.19817         0.004450      0.007132      0.003710
      6.87852      1.03884     15.70356        -0.010520     -0.003751      0.008680
      2.85084      7.57499     15.72326        -0.007178     -0.007109      0.011225
 -----------------------------------------------------------------------------------
    total drift:                                0.049280     -0.029373     -0.043453
```

The slab's point 2, which is its lowest:

```
       N       E                     dE             d eps       ncg     rms          rms(c)
DAV:   1    -0.704937344279E+03   -0.70494E+03   -0.52678E+01  5064   0.324E+01    0.331E+00
DAV:   2    -0.706522427760E+03   -0.15851E+01   -0.15093E+01  7528   0.166E+01    0.592E-01
DAV:   3    -0.706774457124E+03   -0.25203E+00   -0.24506E+00  8672   0.803E+00    0.690E-01
DAV:   4    -0.706790421804E+03   -0.15965E-01   -0.19957E-01  8488   0.230E+00    0.682E-01
DAV:   5    -0.706787223925E+03    0.31979E-02   -0.22064E-02  8256   0.968E-01    0.542E-01
DAV:   6    -0.706783004236E+03    0.42197E-02   -0.91472E-03  8392   0.527E-01    0.291E-01
DAV:   7    -0.706783717013E+03   -0.71278E-03   -0.12521E-02  8280   0.513E-01    0.132E-01
DAV:   8    -0.706783619694E+03    0.97320E-04   -0.45959E-03  8152   0.365E-01    0.814E-02
DAV:   9    -0.706783656903E+03   -0.37209E-04   -0.54404E-04  7488   0.126E-01    0.758E-02
DAV:  10    -0.706783505324E+03    0.15158E-03   -0.56900E-04  7160   0.145E-01    0.266E-02
DAV:  11    -0.706783518184E+03   -0.12860E-04   -0.23547E-04  6936   0.927E-02    0.150E-02
DAV:  12    -0.706783521565E+03   -0.33807E-05   -0.22784E-05  3928   0.623E-02
   1 F= -.70678352E+03 E0= -.70678352E+03  d E =-.158585E-18  mag=    12.0000

  FREE ENERGIE OF THE ION-ELECTRON SYSTEM (eV)
  ---------------------------------------------------
  free  energy   TOTEN  =      -706.78352156 eV

  energy  without entropy=     -706.78352156  energy(sigma->0) =     -706.78352156

 dipolmoment           0.000000      0.000000      0.091201 electrons x Angstroem

 POSITION                                       TOTAL-FORCE (eV/Angst)
 -----------------------------------------------------------------------------------
      6.22473     10.15336      9.41418        -0.014900     -0.033074     -0.085761
      0.94510      3.60443      9.42464        -0.014583     -0.032769     -0.117943
      4.30924      3.19662     15.47553         0.013609      0.038304      0.082820
      9.59388      9.79233     15.49972         0.008067      0.015389      0.056920
      5.04463      8.87280      9.34768        -0.004440     -0.003248     -0.029923
      1.50277     11.06051     15.54270         0.009164      0.012835      0.032309
      5.48364      4.48097     15.55811         0.005514      0.009614      0.033291
      8.69209      8.62873     16.46559        -0.001584      0.002317      0.024461
      6.61927     10.52849     11.29937         0.025065      0.029491     -0.005149
      1.31823      3.94387     11.30466         0.040396     -0.000055      0.010788
      9.20860      9.43095     13.58507        -0.027573     -0.004031      0.050473
      3.91540      2.84270     13.58536        -0.017577     -0.032725      0.031652
      7.16047     11.37723      8.36430         0.002023      0.011178     -0.002691
      1.87023      4.82735      8.37116        -0.003776     -0.040249     -0.006193
      8.97021      2.27196      9.31818         0.004962     -0.008940     -0.002481
      3.37531      1.96384     16.51839        -0.003984      0.006159     -0.012975
      3.48851      3.84501      7.12057        -0.005936      0.021256      0.002824
      8.77264     10.37249      7.12678        -0.009989      0.024054     -0.007548
      5.65625     12.78791      7.29905         0.015395     -0.016753      0.010242
      9.66355      6.22801      7.28488         0.000667      0.007146      0.019539
      0.32706      0.46484      7.99903         0.006962      0.011915      0.001811
      5.67661      7.08733      8.03656        -0.012406     -0.011588      0.010306
      6.88185      3.03779      8.72318        -0.002829      0.001939     -0.004922
      2.95365      9.55658      8.72448        -0.007004      0.012145     -0.016824
      7.96047     12.48790     10.37294         0.068015      0.071557     -0.079410
      2.65095      5.92170     10.39704         0.050594      0.082848     -0.085243
      3.41241      2.52551     11.17054         0.046105     -0.068463     -0.155998
      8.70517      9.09460     11.17937         0.043733     -0.079226     -0.167825
      4.62623     11.95131     11.55465        -0.118098      0.094900      0.086513
      8.60442      5.34728     11.58125        -0.103036      0.084297      0.098287
      9.22937      1.81876     11.67171        -0.055496     -0.108661     -0.029102
      5.21980      8.41867     11.67260        -0.053966     -0.112670     -0.038675
      1.31829     11.53325     13.22128         0.060026      0.098717      0.054048
      5.30772      4.96297     13.23672         0.053445      0.116890      0.039507
      5.91882      1.43327     13.31662         0.123507     -0.083370     -0.110586
      1.90851      8.01004     13.33263         0.120982     -0.088153     -0.103133
      7.12898     10.86886     13.71164        -0.045209      0.078797      0.131877
      1.82740      4.26395     13.72744        -0.072177      0.068695      0.131455
      2.58607      0.86693     14.49016        -0.045366     -0.065195      0.100590
      7.87220      7.48354     14.52570        -0.062665     -0.074005      0.082765
      3.58019     10.34263     16.15640        -0.017385     -0.009213     -0.006776
      7.57316      3.79472     16.18109         0.000023      0.000030      0.014950
     10.19777     12.87325     16.83210         0.006078      0.003029     -0.002037
      4.85195      6.26583     16.87122         0.005590     -0.002476     -0.012143
      0.82089      7.21001     17.58731         0.005754     -0.003701     -0.016208
      4.88136      0.55198     17.57716        -0.017340     -0.015972     -0.006616
      7.07117      9.54999     17.71722         0.006601      0.008161     -0.005090
      1.76327      2.96307     17.75813        -0.000655     -0.015109      0.003626
      3.64667     12.32415      9.17399        -0.003493     -0.002148     -0.001667
      7.70528      5.81280      9.19960         0.024628      0.020614     -0.003736
      6.86637      1.03396     15.70425        -0.006702     -0.004656     -0.000403
      2.82857      7.55330     15.72415        -0.018735     -0.015827      0.006000
 -----------------------------------------------------------------------------------
    total drift:                                0.058806     -0.022550     -0.006960

 magnetization (x)

# of ion       s       p       d       f       tot
--------------------------------------------------
    1       -0.000   0.003   0.002   0.000   0.005
    2       -0.000   0.004   0.002   0.000   0.005
    3       -0.000   0.003   0.002   0.000   0.005
    4       -0.000   0.002   0.002   0.000   0.004
    5        0.002   0.000   0.000   0.000   0.002
    6        0.002   0.000   0.000   0.000   0.002
    7        0.002   0.000   0.000   0.000   0.002
    8        0.002   0.000   0.000   0.000   0.002
    9        0.014   0.018   2.770   0.000   2.802
   10        0.014   0.018   2.767   0.000   2.799
   11        0.014   0.018   2.773   0.000   2.805
   12        0.014   0.018   2.769   0.000   2.801
   13        0.004   0.001   0.000   0.000   0.004
   14        0.004   0.001   0.000   0.000   0.005
   15        0.004   0.000   0.000   0.000   0.004
   16        0.004   0.001   0.000   0.000   0.005
   17        0.000   0.001   0.000   0.000   0.001
   18        0.000   0.001   0.000   0.000   0.001
   19        0.000   0.003   0.000   0.000   0.003
   20        0.000   0.003   0.000   0.000   0.003
   21        0.000   0.001  -0.000   0.000   0.001
   22       -0.000  -0.000  -0.000   0.000  -0.000
   23        0.000   0.002   0.000   0.000   0.002
   24        0.000   0.001   0.000   0.000   0.001
   25       -0.000  -0.028   0.001   0.000  -0.027
   26       -0.000  -0.028   0.001   0.000  -0.027
   27        0.000  -0.035   0.003   0.000  -0.031
   28        0.000  -0.036   0.004   0.000  -0.033
   29        0.001  -0.026   0.002   0.000  -0.023
   30        0.001  -0.026   0.002   0.000  -0.023
   31       -0.000  -0.029   0.001   0.000  -0.027
   32        0.000  -0.027   0.001   0.000  -0.025
   33        0.000  -0.026   0.001   0.000  -0.025
   34        0.000  -0.026   0.001   0.000  -0.025
   35        0.001  -0.026   0.002   0.000  -0.023
   36        0.001  -0.026   0.002   0.000  -0.023
   37        0.000  -0.036   0.003   0.000  -0.032
   38        0.000  -0.034   0.003   0.000  -0.030
   39       -0.000  -0.029   0.001   0.000  -0.027
   40        0.000  -0.026   0.001   0.000  -0.025
   41        0.000   0.001   0.000   0.000   0.001
   42        0.000   0.001   0.000   0.000   0.001
   43       -0.000  -0.000  -0.000   0.000  -0.000
   44       -0.000  -0.000  -0.000   0.000  -0.000
   45        0.000   0.001   0.000   0.000   0.002
   46        0.000   0.003   0.000   0.000   0.003
   47        0.000   0.000   0.000   0.000   0.000
   48        0.000   0.001   0.000   0.000   0.001
   49        0.001   0.000  -0.003   0.000  -0.001
   50        0.001   0.000  -0.003   0.000  -0.002
   51        0.001   0.000  -0.003   0.000  -0.002
   52        0.001   0.000  -0.003   0.000  -0.002
--------------------------------------------------
tot          0.083  -0.356  11.109   0.001  10.837
```

The whole job in r²SCAN+rVV10+U, with the crystal's run, took 79 minutes on a machine with 16 CPU cores. For each point the relaxation's driver returned the following. Its force is the largest on a free atom, after the crystal's are taken off.

| Point | Energy (eV) | Work added back (eV) | Largest force (eV/Å) | Surface energy (J/m²) | Expected further fall (J/m²) | Electronic cycles |
| --- | --- | --- | --- | --- | --- | --- |
| 1 | −706.7788 | −0.0004 | 0.092 | 0.0870 | 0.0004 | 19 |
| 2 | −706.7835 | −0.0016 | 0.033 | 0.0867 | 0.0003 | 12 |

At the lowest point, γ = (E_slab + W − N e_crystal)/2A = (−706.7835 + (−0.0016) − 52 × (−13.61748))/(2 × 122.38) = 0.00541 eV/Å², or 0.087 J/m². PET-OMat gave 0.080. The largest force on a held atom is 0.19 eV/Å. The relaxation ends here, since the forces on free atoms are under 0.04 eV/Å.

To test the thickness, the same cut is relaxed in PET-OMat with more repeats and a deeper skin of free atoms, in the cut's own symmetry. It returned:

| Atoms | Thickness (Å) | Energy (eV) | Crystal's energy per atom (eV) | γ (J/m²) |
| --- | --- | --- | --- | --- |
| 52 | 10.47 | −201.2768 | −3.894312 | 0.0804 |
| 104 | 22.96 | −403.7946 | −3.894312 | 0.0795 |
| 156 | 35.45 | −606.3046 | −3.894312 | 0.0791 |

Once relaxed it has Br outermost. The atom that moved most is Br 48, by 0.14 Å. The atoms are numbered in the order of VASP's output. In the table x and y lie in the face and z is the height above the slab's middle, all in Å. The move is from the atom's place in the crystal, and a positive outward move is away from the middle. Neighbours are counted out to the bonds' cutoffs.

| Atom | x | y | z | Move | Outward | Neighbours in the crystal, as cut and relaxed |
| --- | --- | --- | --- | --- | --- | --- |
| O 1 | 6.225 | 10.153 | −3.020 | 0.019 | −0.003 | 3, 3, 3 |
| O 2 | 0.945 | 3.604 | −3.010 | 0.006 | −0.001 | 3, 3, 3 |
| O 3 | 4.309 | 3.197 | 3.041 | 0.018 | −0.006 | 3, 3, 3 |
| O 4 | 9.594 | 9.792 | 3.065 | 0.017 | −0.005 | 3, 3, 3 |
| Al 5 | 5.045 | 8.873 | −3.087 | 0.026 | −0.004 | 4, 4, 4 |
| Al 6 | 1.503 | 11.061 | 3.108 | 0.030 | −0.001 | 4, 4, 4 |
| Al 7 | 5.484 | 4.481 | 3.124 | 0.025 | 0.000 | 4, 4, 4 |
| Al 8 | 8.692 | 8.629 | 4.031 | 0.042 | +0.009 | 4, 4, 4 |
| Cr 9 | 6.619 | 10.528 | −1.135 | held |  | 6, 6, 6 |
| Cr 10 | 1.318 | 3.944 | −1.130 | held |  | 6, 6, 6 |
| Cr 11 | 9.209 | 9.431 | 1.151 | held |  | 6, 6, 6 |
| Cr 12 | 3.915 | 2.843 | 1.151 | held |  | 6, 6, 6 |
| Ga 13 | 7.160 | 11.377 | −4.070 | 0.056 | +0.007 | 4, 4, 4 |
| Ga 14 | 1.870 | 4.827 | −4.063 | 0.045 | +0.006 | 4, 4, 4 |
| Ga 15 | 8.970 | 2.272 | −3.116 | 0.034 | −0.005 | 4, 4, 4 |
| Ga 16 | 3.375 | 1.964 | 4.084 | 0.054 | +0.014 | 4, 4, 4 |
| Br 17 | 3.489 | 3.845 | −5.314 | 0.121 | +0.079 | 1, 1, 1 |
| Br 18 | 8.773 | 10.372 | −5.308 | 0.135 | +0.085 | 1, 1, 1 |
| Br 19 | 5.656 | 12.788 | −5.135 | 0.103 | −0.042 | 2, 2, 2 |
| Br 20 | 9.664 | 6.228 | −5.149 | 0.083 | −0.018 | 2, 2, 2 |
| Br 21 | 0.327 | 0.465 | −4.435 | 0.089 | +0.058 | 2, 2, 2 |
| Br 22 | 5.677 | 7.087 | −4.398 | 0.114 | +0.081 | 2, 2, 2 |
| Br 23 | 6.882 | 3.038 | −3.711 | 0.093 | −0.074 | 2, 2, 2 |
| Br 24 | 2.954 | 9.557 | −3.710 | 0.080 | −0.068 | 2, 2, 2 |
| Br 25 | 7.960 | 12.488 | −2.061 | held |  | 2, 2, 2 |
| Br 26 | 2.651 | 5.922 | −2.037 | held |  | 2, 2, 2 |
| Br 27 | 3.412 | 2.526 | −1.264 | held |  | 2, 2, 2 |
| Br 28 | 8.705 | 9.095 | −1.255 | held |  | 2, 2, 2 |
| Br 29 | 4.626 | 11.951 | −0.880 | held |  | 2, 2, 2 |
| Br 30 | 8.604 | 5.347 | −0.853 | held |  | 2, 2, 2 |
| Br 31 | 9.229 | 1.819 | −0.763 | held |  | 2, 2, 2 |
| Br 32 | 5.220 | 8.419 | −0.762 | held |  | 2, 2, 2 |
| Br 33 | 1.318 | 11.533 | 0.787 | held |  | 2, 2, 2 |
| Br 34 | 5.308 | 4.963 | 0.802 | held |  | 2, 2, 2 |
| Br 35 | 5.919 | 1.433 | 0.882 | held |  | 2, 2, 2 |
| Br 36 | 1.909 | 8.010 | 0.898 | held |  | 2, 2, 2 |
| Br 37 | 7.129 | 10.869 | 1.277 | held |  | 2, 2, 2 |
| Br 38 | 1.827 | 4.264 | 1.293 | held |  | 2, 2, 2 |
| Br 39 | 2.586 | 0.867 | 2.056 | held |  | 2, 2, 2 |
| Br 40 | 7.872 | 7.484 | 2.091 | held |  | 2, 2, 2 |
| Br 41 | 3.580 | 10.343 | 3.722 | 0.085 | −0.066 | 2, 2, 2 |
| Br 42 | 7.573 | 3.795 | 3.747 | 0.078 | −0.065 | 2, 2, 2 |
| Br 43 | 10.198 | 12.873 | 4.398 | 0.101 | +0.073 | 2, 2, 2 |
| Br 44 | 4.852 | 6.266 | 4.437 | 0.116 | +0.083 | 2, 2, 2 |
| Br 45 | 0.821 | 7.210 | 5.153 | 0.077 | −0.026 | 2, 2, 2 |
| Br 46 | 4.881 | 0.552 | 5.143 | 0.104 | −0.038 | 2, 2, 2 |
| Br 47 | 7.071 | 9.550 | 5.283 | 0.105 | +0.068 | 1, 1, 1 |
| Br 48 | 1.763 | 2.963 | 5.324 | 0.138 | +0.089 | 1, 1, 1 |
| Ag 49 | 3.647 | 12.324 | −3.260 | 0.119 | −0.055 | 4, 4, 4 |
| Ag 50 | 7.705 | 5.813 | −3.235 | 0.126 | −0.059 | 4, 4, 4 |
| Ag 51 | 6.866 | 1.034 | 3.270 | 0.116 | −0.055 | 4, 4, 4 |
| Ag 52 | 2.829 | 7.553 | 3.290 | 0.115 | −0.049 | 4, 4, 4 |

These are the cut slab's bonds that have an atom within 2 Å of the outermost ones, with the same pairs of atoms after relaxing.

| Bond | Count | Mean and range as cut (Å) | Relaxed (Å) |
| --- | --- | --- | --- |
| Ag–Br | 12 | 2.771 (2.66 to 2.89) | 2.781 (2.66 to 2.93) |
| Al–O | 1 | 1.758 (1.76) | 1.761 (1.76) |
| Al–Br | 9 | 2.299 (2.25 to 2.39) | 2.301 (2.25 to 2.40) |
| Ga–Br | 11 | 2.334 (2.27 to 2.43) | 2.336 (2.27 to 2.44) |
| Ga–O | 3 | 1.861 (1.86) | 1.863 (1.86 to 1.87) |

#### F1-20

It stands for 14% of the weight, and its P1 cell has a = 9.273, b = 13.252 and c = 13.277 Å, α = 70.3°, β = 88.1° and γ = 84.3°. In PET-OMat its faces have (001) 0.080, (110) 0.082, (111) 0.114, (1 0 −1) 0.141, (−1 1 2) 0.155, (010) 0.165, (011) 0.166, (1 −1 0) 0.197, (101) 0.351, (0 1 −1) 0.351 and (100) 0.399 J/m².

##### The (001) face of F1-20

The slab has 52 atoms in 1 repeat of the crystal, and as cut is 10.5 Å thick between its outermost atoms, with 14.4 Å of vacuum. Its surface cell is 9.273 by 13.252 Å at 84.3°, with an area of 122.27 Å², and its k-mesh is 2×2×1. The cut breaks no bond of the crystal's first shells. For speed the projectors are applied in real space, here and in the crystal's run. Its two sides differ, so a dipole correction is applied, and the energy is the mean of the two. The 20 atoms nearest the middle are held.

The crystal itself is calculated first, in a cell with the same surface vectors and a 2×2×2 mesh, so that errors of the mesh cancel. VASP printed:

```
  FREE ENERGIE OF THE ION-ELECTRON SYSTEM (eV)
  ---------------------------------------------------
  free  energy   TOTEN  =      -708.08319567 eV

  energy  without entropy=     -708.08319567  energy(sigma->0) =     -708.08319567

 POSITION                                       TOTAL-FORCE (eV/Angst)
 -----------------------------------------------------------------------------------
      0.98407      3.59257      3.23509        -0.012227     -0.035319     -0.118709
      9.59550      9.77221      9.30085         0.008093      0.013701      0.090873
      6.27825     10.15367      3.19281        -0.006878     -0.017823     -0.059810
      5.63171     16.35210      9.30557         0.004918      0.014511      0.086821
      4.72161     15.20468     10.26855         0.007910      0.003009      0.024624
      7.20255     11.30725      2.24165        -0.005308     -0.003660     -0.027727
      8.68376      8.63652     10.27665         0.004765      0.007400      0.025845
      5.09245      8.86898      3.14784        -0.008493     -0.009853     -0.032095
      9.23665      9.41988      7.40102        -0.020868      0.019943     -0.015232
      1.35084      3.93536      5.11667         0.010738     -0.005490      0.023251
      3.94276      2.83482      7.39961        -0.013521      0.017177     -0.008802
      6.65518     10.52297      5.11200         0.018503     -0.017482     -0.009908
      9.01369      2.23568      3.11866        -0.001159      0.003673      0.003249
      1.58834     11.12019      9.37827         0.000628      0.015170     -0.007083
      1.94012      4.79699      2.19292        -0.008599     -0.037711     -0.008739
      5.56021      4.52543      9.39148         0.002305     -0.008895      0.019289
      8.00612     12.46553      4.17361         0.061158      0.072812     -0.049225
      0.79507      7.20853     11.43714        -0.000354      0.002255     -0.006910
      3.06381     16.12329     11.48053         0.008469     -0.008385      0.003027
      1.85655      4.25849      7.53965        -0.061461      0.077343      0.141337
      9.76128      6.22757      1.08221        -0.009291      0.006462      0.013413
      3.92861     14.05288      8.32518        -0.072775     -0.071219      0.042116
      8.72882      9.07616      4.98870         0.056391     -0.076382     -0.137086
      8.85812     10.37394      1.04209        -0.003757     -0.006151      0.001179
     10.19626     12.95685     10.62628        -0.003014      0.004048     -0.001472
      1.36083     11.52370      7.01697         0.070725      0.070523     -0.012677
      4.66998     11.95525      5.36240        -0.111074      0.081864      0.026069
      1.73019     13.59441      1.85166        -0.001709     -0.000955     -0.005955
      7.62971      3.76783     10.05486         0.007951      0.010231     -0.005606
      7.27091     14.61156      7.12970         0.107390     -0.066875     -0.028400
     10.57109     14.99181      5.47850        -0.061517     -0.085101      0.020913
      3.02427      9.56314      2.47497        -0.011133     -0.001308     -0.011787
      2.68565      5.91602      4.21423         0.065219      0.070240     -0.041582
      6.10172     13.75802     11.41053         0.008188     -0.004648      0.002272
      7.02929      9.57304     11.47770         0.002615      0.010656      0.002579
      7.15605     10.86209      7.51735        -0.046151      0.085361      0.152228
      5.82263     12.75097      1.10071         0.003481     -0.000842      0.010034
      7.88715      7.46966      8.34459        -0.066989     -0.069973      0.047480
      3.44415      2.51558      4.98472         0.053127     -0.070661     -0.141629
      3.60267      3.79247      1.01992         0.000588      0.014799      0.003631
      4.88344      6.35095     10.65309         0.005376      0.001502     -0.001715
      5.32481      4.95305      7.03740         0.066774      0.082238     -0.007946
      8.61640      5.33737      5.39055        -0.108107      0.070780      0.026094
      5.69531      7.02282      1.92216        -0.005483     -0.007963     -0.002313
      3.65304     10.35243     10.04532         0.005463      0.010253     -0.003673
      1.95738      7.99841      7.14803         0.113464     -0.073828     -0.021682
      5.24967      8.42364      5.47260        -0.063258     -0.069379      0.013824
      6.93554      2.98573      2.46385         0.006210     -0.009321     -0.005361
      3.77748     12.29205      2.92542        -0.003409      0.000944     -0.008004
      8.11130     14.22563      9.57013        -0.000578     -0.001861      0.001916
      7.77204      5.70218      2.94761         0.003396     -0.001622     -0.006322
      2.80684      7.62135      9.58639         0.003269     -0.004188      0.005386
 -----------------------------------------------------------------------------------
    total drift:                               -0.008719      0.049609      0.040104
```

Its 52 atoms have −708.0832 eV, or −13.61698 eV each, and its largest force is 0.181 eV/Å. Those leftover forces are taken off the slab's, and the work that they do is added back to its energy, so that only the face moves the atoms.

The slab's point 1:

```
       N       E                     dE             d eps       ncg     rms          rms(c)
DAV:   1    -0.706757855459E+03   -0.70676E+03   -0.11649E-05  3680   0.387E-02    0.176E-01
DAV:   2    -0.706757810833E+03    0.44626E-04   -0.92794E-06  3656   0.410E-02    0.142E-01
DAV:   3    -0.706757640585E+03    0.17025E-03   -0.21534E-05  3968   0.484E-02    0.204E-02
DAV:   4    -0.706757614910E+03    0.25675E-04   -0.11655E-05  3768   0.319E-02    0.533E-03
DAV:   5    -0.706757612919E+03    0.19910E-05   -0.67120E-06  3584   0.251E-02
   1 F= -.70675761E+03 E0= -.70675761E+03  d E =-.636756E-34  mag=    12.0000

  FREE ENERGIE OF THE ION-ELECTRON SYSTEM (eV)
  ---------------------------------------------------
  free  energy   TOTEN  =      -706.75761292 eV

  energy  without entropy=     -706.75761292  energy(sigma->0) =     -706.75761292

 dipolmoment           0.000000      0.000000      0.032358 electrons x Angstroem

 POSITION                                       TOTAL-FORCE (eV/Angst)
 -----------------------------------------------------------------------------------
      6.26813     10.16470      9.37728        -0.007023     -0.027593     -0.056823
      0.98343      3.59622      9.41729        -0.028952     -0.029901     -0.105854
      9.60268      9.76329     15.47744         0.020421      0.029659      0.074323
      4.31405      3.16028     15.48107         0.009820      0.026665      0.076608
      7.17760     11.32400      8.41413        -0.008251     -0.008103     -0.083887
      5.07485      8.88700      9.32830        -0.004704      0.004598     -0.037048
      3.42403      2.00308     16.45541         0.002998      0.016084      0.088943
      8.71032      8.61878     16.46529        -0.001925      0.021054      0.090623
      6.65518     10.52297     11.29208         0.018300      0.002620     -0.029183
      1.35084      3.93536     11.29675         0.022434      0.002684     -0.012670
      3.94276      2.83482     13.57969        -0.008300      0.004902      0.015841
      9.23665      9.41988     13.58111        -0.021197      0.003341      0.020913
      1.91554      4.81405      8.36407        -0.005293     -0.041895     -0.066015
      8.99629      2.25460      9.29819         0.010888      0.013110     -0.036897
      1.60635     11.10198     15.56027         0.000607     -0.020338      0.036934
      5.57368      4.51293     15.57423         0.013272     -0.036934      0.024522
      3.52336      3.81497      7.10488        -0.041678      0.049217      0.041402
      8.77688     10.38573      7.13916        -0.041960      0.035362      0.055103
      9.68848      6.21942      7.27422         0.025513     -0.020738      0.071137
      5.75202     12.74657      7.29462         0.017627     -0.036610      0.047108
      0.41450      0.48781      7.94739        -0.016769      0.010880      0.038252
      5.69632      7.09343      8.02105        -0.023565      0.027961      0.041485
      6.89832      3.01444      8.71069         0.027810     -0.002541     -0.002604
      2.98845      9.59447      8.71756         0.008460     -0.017170      0.003673
      8.00612     12.46553     10.35369         0.067719      0.060615     -0.098337
      2.68565      5.91602     10.39432         0.058789      0.072477     -0.105430
      3.44415      2.51558     11.16481         0.051619     -0.079438     -0.133192
      8.72882      9.07616     11.16878         0.044257     -0.061439     -0.145709
      4.66998     11.95525     11.54248        -0.131047      0.099459      0.076909
      8.61640      5.33737     11.57063        -0.102738      0.087184      0.072765
      5.24967      8.42364     11.65269        -0.056654     -0.107442     -0.066278
      9.24687      1.80619     11.65859        -0.047931     -0.117317     -0.063171
      1.36083     11.52370     13.19705         0.055710      0.120945      0.070212
      5.32481      4.95305     13.21748         0.047859      0.118681      0.050751
      5.94668      1.42594     13.30978         0.119627     -0.085128     -0.096093
      1.95738      7.99841     13.32811         0.123175     -0.093613     -0.089243
      7.15605     10.86209     13.69743        -0.054674      0.083692      0.148977
      1.85655      4.25849     13.71974        -0.058851      0.083428      0.146305
      2.60439      0.86725     14.50526        -0.052895     -0.080536      0.106217
      7.88715      7.46966     14.52468        -0.061692     -0.073450      0.100522
      3.69400     10.32490     16.14918        -0.028687      0.018237     -0.004447
      7.66698      3.74725     16.16234        -0.024757      0.014596      0.001456
     10.19426     12.88030     16.89247         0.022871     -0.020328     -0.053741
      4.87998      6.28064     16.91771         0.008631     -0.018073     -0.034543
      4.85971      0.58506     17.57007        -0.011926      0.004923     -0.038806
      0.86961      7.22045     17.60864        -0.019415      0.021452     -0.054321
      7.10172      9.55380     17.73443         0.047210     -0.021921     -0.047300
      1.81916      2.92266     17.74104         0.038116     -0.029683     -0.046594
      3.72154     12.36193      9.14727         0.003129      0.007129     -0.001401
      7.71804      5.77803      9.17368         0.008030      0.007246     -0.011572
      6.85924      0.98315     15.70382        -0.012860     -0.007211      0.015108
      2.86286      7.55581     15.72655        -0.001148     -0.010797      0.005070
 -----------------------------------------------------------------------------------
    total drift:                               -0.029360      0.012929      0.022413
```

The slab's point 2, which is its lowest:

```
       N       E                     dE             d eps       ncg     rms          rms(c)
DAV:   1    -0.703304804861E+03   -0.70330E+03   -0.92981E+01  4936   0.455E+01    0.462E+00
DAV:   2    -0.706297266242E+03   -0.29925E+01   -0.28925E+01  7784   0.234E+01    0.940E-01
DAV:   3    -0.706744921276E+03   -0.44766E+00   -0.43798E+00  8792   0.105E+01    0.975E-01
DAV:   4    -0.706776300593E+03   -0.31379E-01   -0.40007E-01  8488   0.332E+00    0.966E-01
DAV:   5    -0.706769679426E+03    0.66212E-02   -0.44037E-02  8224   0.138E+00    0.793E-01
DAV:   6    -0.706759574091E+03    0.10105E-01   -0.16411E-02  8352   0.794E-01    0.456E-01
DAV:   7    -0.706761337572E+03   -0.17635E-02   -0.40383E-02  7976   0.991E-01    0.238E-01
DAV:   8    -0.706761748924E+03   -0.41135E-03   -0.15084E-02  8104   0.680E-01    0.221E-01
DAV:   9    -0.706760970895E+03    0.77803E-03   -0.14659E-03  7992   0.222E-01    0.172E-01
DAV:  10    -0.706759970752E+03    0.10001E-02   -0.33743E-03  7544   0.320E-01    0.542E-02
DAV:  11    -0.706760090848E+03   -0.12010E-03   -0.11819E-03  7712   0.168E-01    0.265E-02
DAV:  12    -0.706760102102E+03   -0.11254E-04   -0.76661E-05  4440   0.838E-02
   1 F= -.70676010E+03 E0= -.70676010E+03  d E =-.392408E-27  mag=    12.0000

  FREE ENERGIE OF THE ION-ELECTRON SYSTEM (eV)
  ---------------------------------------------------
  free  energy   TOTEN  =      -706.76010210 eV

  energy  without entropy=     -706.76010210  energy(sigma->0) =     -706.76010210

 dipolmoment           0.000000      0.000000      0.031228 electrons x Angstroem

 POSITION                                       TOTAL-FORCE (eV/Angst)
 -----------------------------------------------------------------------------------
      6.26523     10.16627      9.37845        -0.012573     -0.015515     -0.056872
      0.98107      3.60188      9.41677        -0.015560     -0.031125     -0.119516
      9.60283      9.76152     15.47733         0.011600      0.007614      0.093164
      4.31541      3.15644     15.48048         0.005804      0.011519      0.083799
      7.16666     11.33056      8.41536        -0.004908     -0.002447     -0.028391
      5.06210      8.89951      9.33624        -0.006473     -0.016026     -0.034528
      3.42347      2.00187     16.45552         0.006809      0.000482      0.021250
      8.71690      8.61216     16.46525         0.001086      0.005714      0.023747
      6.65518     10.52297     11.29208         0.026936      0.011653     -0.023136
      1.35084      3.93536     11.29675         0.027608      0.016164     -0.007720
      3.94276      2.83482     13.57969        -0.019345     -0.017797      0.009891
      9.23665      9.41988     13.58111        -0.027033      0.001990      0.013429
      1.90815      4.82401      8.36429        -0.003255     -0.036435     -0.014005
      8.98722      2.26922      9.29914         0.002891     -0.003431      0.016264
      1.61741     11.08550     15.55874        -0.013850      0.031712     -0.016054
      5.58440      4.49815     15.56952        -0.026777      0.011186      0.025601
      3.50568      3.83357      7.09450        -0.001430      0.005109      0.014372
      8.77935     10.41498      7.14949        -0.000147     -0.016272      0.004366
      9.69470      6.26084      7.30794        -0.015272      0.006836     -0.008187
      5.72891     12.73806      7.30177         0.017233      0.011734      0.017365
      0.38319      0.47627      7.97689         0.001194     -0.009871     -0.000631
      5.67468      7.10066      8.03840         0.008134     -0.021365     -0.013138
      6.90059      3.04566      8.70169         0.006564     -0.002247      0.002220
      2.97231      9.60001      8.74222        -0.000573     -0.000912     -0.006734
      8.00612     12.46553     10.35369         0.052213      0.068395     -0.087278
      2.68565      5.91602     10.39432         0.073702      0.073381     -0.069147
      3.44415      2.51558     11.16481         0.047699     -0.077187     -0.138457
      8.72882      9.07616     11.16878         0.041745     -0.061973     -0.149051
      4.66998     11.95525     11.54248        -0.124564      0.100057      0.107981
      8.61640      5.33737     11.57063        -0.102616      0.085296      0.091062
      5.24967      8.42364     11.65269        -0.055278     -0.106097     -0.020582
      9.24687      1.80619     11.65859        -0.055779     -0.094190     -0.071871
      1.36083     11.52370     13.19705         0.064430      0.094024      0.067845
      5.32481      4.95305     13.21748         0.060365      0.105464      0.046141
      5.94668      1.42594     13.30978         0.120743     -0.080343     -0.098537
      1.95738      7.99841     13.32811         0.118086     -0.089931     -0.113342
      7.15605     10.86209     13.69743        -0.052925      0.083281      0.153874
      1.85655      4.25849     13.71974        -0.057847      0.082624      0.149354
      2.60439      0.86725     14.50526        -0.060106     -0.075578      0.081066
      7.88715      7.46966     14.52468        -0.067680     -0.078065      0.082040
      3.69290     10.30053     16.16177         0.014749      0.009736      0.002988
      7.66176      3.72180     16.18159         0.008958      0.000227     -0.000519
     10.22761     12.89594     16.85334        -0.006413      0.010656      0.014759
      4.89254      6.27599     16.89879         0.015691     -0.000545     -0.014578
      4.84144      0.55820     17.55503         0.001782      0.015189     -0.007825
      0.86972      7.19635     17.58639        -0.005415      0.002885     -0.003616
      7.11232      9.54094     17.73453        -0.004899     -0.000505     -0.000429
      1.82068      2.92999     17.72966         0.003310     -0.004930     -0.006350
      3.70942     12.37665      9.16174         0.002571      0.001023     -0.009720
      7.71646      5.81416      9.18297         0.003919     -0.002665     -0.000072
      6.83962      0.95007     15.70542        -0.000600     -0.002060     -0.008795
      2.86370      7.52319     15.71373        -0.004505     -0.006437      0.006503
 -----------------------------------------------------------------------------------
    total drift:                               -0.010786      0.023794      0.057939

 magnetization (x)

# of ion       s       p       d       f       tot
--------------------------------------------------
    1       -0.000   0.003   0.002   0.000   0.004
    2       -0.000   0.004   0.002   0.000   0.006
    3       -0.000   0.003   0.002   0.000   0.005
    4       -0.000   0.003   0.002   0.000   0.005
    5        0.002   0.000   0.000   0.000   0.002
    6        0.002   0.000   0.000   0.000   0.002
    7        0.002   0.000   0.000   0.000   0.002
    8        0.002   0.000   0.000   0.000   0.002
    9        0.014   0.018   2.773   0.000   2.805
   10        0.014   0.018   2.766   0.000   2.798
   11        0.014   0.018   2.769   0.000   2.801
   12        0.014   0.018   2.770   0.000   2.802
   13        0.004   0.001   0.000   0.000   0.005
   14        0.004   0.000   0.000   0.000   0.004
   15        0.004   0.001   0.000   0.000   0.004
   16        0.004   0.001   0.000   0.000   0.004
   17        0.000   0.001   0.000   0.000   0.001
   18        0.000   0.000   0.000   0.000   0.000
   19        0.000   0.003   0.000   0.000   0.003
   20        0.000   0.001   0.000   0.000   0.002
   21        0.000   0.001  -0.000   0.000   0.001
   22       -0.000  -0.000  -0.000   0.000  -0.000
   23        0.000   0.002   0.000   0.000   0.002
   24        0.000   0.001   0.000   0.000   0.001
   25       -0.000  -0.026   0.001   0.000  -0.024
   26       -0.000  -0.028   0.001   0.000  -0.027
   27        0.000  -0.035   0.003   0.000  -0.031
   28        0.000  -0.035   0.003   0.000  -0.032
   29        0.001  -0.026   0.002   0.000  -0.023
   30        0.001  -0.026   0.002   0.000  -0.023
   31        0.000  -0.027   0.001   0.000  -0.025
   32        0.000  -0.029   0.001   0.000  -0.027
   33        0.000  -0.029   0.001   0.000  -0.028
   34        0.000  -0.029   0.001   0.000  -0.027
   35        0.001  -0.026   0.002   0.000  -0.023
   36        0.001  -0.026   0.002   0.000  -0.023
   37        0.000  -0.037   0.004   0.000  -0.033
   38        0.000  -0.034   0.003   0.000  -0.031
   39       -0.000  -0.026   0.001   0.000  -0.025
   40       -0.000  -0.026   0.001   0.000  -0.024
   41        0.000   0.002   0.000   0.000   0.002
   42        0.000   0.002   0.000   0.000   0.002
   43        0.000   0.001  -0.000   0.000   0.001
   44        0.000   0.001  -0.000   0.000   0.001
   45        0.000   0.001   0.000   0.000   0.002
   46        0.000   0.001   0.000   0.000   0.002
   47        0.000   0.000   0.000   0.000   0.000
   48        0.000   0.000   0.000   0.000   0.000
   49        0.001   0.000  -0.003   0.000  -0.002
   50        0.001   0.000  -0.003   0.000  -0.001
   51        0.001   0.000  -0.003   0.000  -0.002
   52        0.001   0.000  -0.003   0.000  -0.002
--------------------------------------------------
tot          0.083  -0.354  11.108   0.001  10.838
```

The whole job in r²SCAN+rVV10+U, with the crystal's run, took 251 minutes on a machine with 16 CPU cores. For each point the relaxation's driver returned the following. Its force is the largest on a free atom, after the crystal's are taken off.

| Point | Energy (eV) | Work added back (eV) | Largest force (eV/Å) | Surface energy (J/m²) | Expected further fall (J/m²) | Electronic cycles |
| --- | --- | --- | --- | --- | --- | --- |
| 1 | −706.7576 | −0.0002 | 0.078 | 0.0868 | 0.0005 | 5 |
| 2 | −706.7601 | −0.0017 | 0.036 | 0.0866 | 0.0002 | 12 |

At the lowest point, γ = (E_slab + W − N e_crystal)/2A = (−706.7601 + (−0.0017) − 52 × (−13.61698))/(2 × 122.27) = 0.00540 eV/Å², or 0.087 J/m². PET-OMat gave 0.080. The largest force on a held atom is 0.19 eV/Å. The relaxation ends here, since the forces on free atoms are under 0.04 eV/Å.

To test the thickness, the same cut is relaxed in PET-OMat with more repeats and a deeper skin of free atoms, in the cut's own symmetry. It returned:

| Atoms | Thickness (Å) | Energy (eV) | Crystal's energy per atom (eV) | γ (J/m²) |
| --- | --- | --- | --- | --- |
| 52 | 10.46 | −201.2569 | −3.893929 | 0.0804 |
| 104 | 22.96 | −403.7531 | −3.893929 | 0.0796 |
| 156 | 35.46 | −606.2408 | −3.893929 | 0.0794 |

Once relaxed it has Br outermost. The atom that moved most is Br 17, by 0.15 Å. The atoms are numbered in the order of VASP's output. In the table x and y lie in the face and z is the height above the slab's middle, all in Å. The move is from the atom's place in the crystal, and a positive outward move is away from the middle. Neighbours are counted out to the bonds' cutoffs.

| Atom | x | y | z | Move | Outward | Neighbours in the crystal, as cut and relaxed |
| --- | --- | --- | --- | --- | --- | --- |
| O 1 | 6.265 | 10.166 | −3.052 | 0.019 | −0.006 | 3, 3, 3 |
| O 2 | 0.981 | 3.602 | −3.014 | 0.010 | −0.002 | 3, 3, 3 |
| O 3 | 9.603 | 9.762 | 3.047 | 0.013 | −0.004 | 3, 3, 3 |
| O 4 | 4.315 | 3.156 | 3.050 | 0.014 | −0.005 | 3, 3, 3 |
| Al 5 | 7.167 | 11.331 | −4.015 | 0.043 | +0.006 | 4, 4, 4 |
| Al 6 | 5.062 | 8.900 | −3.094 | 0.044 | −0.008 | 4, 4, 4 |
| Al 7 | 3.423 | 2.002 | 4.025 | 0.032 | +0.007 | 4, 4, 4 |
| Al 8 | 8.717 | 8.612 | 4.035 | 0.042 | +0.009 | 4, 4, 4 |
| Cr 9 | 6.655 | 10.523 | −1.138 | held |  | 6, 6, 6 |
| Cr 10 | 1.351 | 3.935 | −1.134 | held |  | 6, 6, 6 |
| Cr 11 | 3.943 | 2.835 | 1.149 | held |  | 6, 6, 6 |
| Cr 12 | 9.237 | 9.420 | 1.151 | held |  | 6, 6, 6 |
| Ga 13 | 1.908 | 4.824 | −4.066 | 0.043 | +0.009 | 4, 4, 4 |
| Ga 14 | 8.987 | 2.269 | −3.131 | 0.043 | 0.000 | 4, 4, 4 |
| Ga 15 | 1.617 | 11.085 | 3.128 | 0.045 | 0.000 | 4, 4, 4 |
| Ga 16 | 5.584 | 4.498 | 3.139 | 0.037 | −0.002 | 4, 4, 4 |
| Br 17 | 3.506 | 3.834 | −5.336 | 0.149 | +0.106 | 1, 1, 1 |
| Br 18 | 8.779 | 10.415 | −5.281 | 0.115 | +0.073 | 1, 1, 1 |
| Br 19 | 9.695 | 6.261 | −5.122 | 0.087 | −0.046 | 2, 2, 2 |
| Br 20 | 5.729 | 12.738 | −5.129 | 0.097 | −0.021 | 2, 2, 2 |
| Br 21 | 0.383 | 0.476 | −4.453 | 0.090 | +0.055 | 2, 2, 2 |
| Br 22 | 5.675 | 7.101 | −4.392 | 0.103 | +0.064 | 2, 2, 2 |
| Br 23 | 6.901 | 3.046 | −3.729 | 0.090 | −0.058 | 2, 2, 2 |
| Br 24 | 2.972 | 9.600 | −3.688 | 0.108 | −0.087 | 2, 2, 2 |
| Br 25 | 8.006 | 12.466 | −2.077 | held |  | 2, 2, 2 |
| Br 26 | 2.686 | 5.916 | −2.036 | held |  | 2, 2, 2 |
| Br 27 | 3.444 | 2.516 | −1.265 | held |  | 2, 2, 2 |
| Br 28 | 8.729 | 9.076 | −1.262 | held |  | 2, 2, 2 |
| Br 29 | 4.670 | 11.955 | −0.888 | held |  | 2, 2, 2 |
| Br 30 | 8.616 | 5.337 | −0.860 | held |  | 2, 2, 2 |
| Br 31 | 5.250 | 8.424 | −0.778 | held |  | 2, 2, 2 |
| Br 32 | 9.247 | 1.806 | −0.772 | held |  | 2, 2, 2 |
| Br 33 | 1.361 | 11.524 | 0.767 | held |  | 2, 2, 2 |
| Br 34 | 5.325 | 4.953 | 0.787 | held |  | 2, 2, 2 |
| Br 35 | 5.947 | 1.426 | 0.879 | held |  | 2, 2, 2 |
| Br 36 | 1.957 | 7.998 | 0.898 | held |  | 2, 2, 2 |
| Br 37 | 7.156 | 10.862 | 1.267 | held |  | 2, 2, 2 |
| Br 38 | 1.857 | 4.258 | 1.289 | held |  | 2, 2, 2 |
| Br 39 | 2.604 | 0.867 | 2.075 | held |  | 2, 2, 2 |
| Br 40 | 7.887 | 7.470 | 2.094 | held |  | 2, 2, 2 |
| Br 41 | 3.693 | 10.301 | 3.731 | 0.091 | −0.064 | 2, 2, 2 |
| Br 42 | 7.662 | 3.722 | 3.751 | 0.077 | −0.053 | 2, 2, 2 |
| Br 43 | 10.228 | 12.896 | 4.423 | 0.083 | +0.047 | 2, 2, 2 |
| Br 44 | 4.893 | 6.276 | 4.468 | 0.100 | +0.066 | 2, 2, 2 |
| Br 45 | 4.841 | 0.558 | 5.125 | 0.075 | −0.036 | 2, 2, 2 |
| Br 46 | 0.870 | 7.196 | 5.156 | 0.082 | −0.031 | 2, 2, 2 |
| Br 47 | 7.112 | 9.541 | 5.304 | 0.118 | +0.077 | 1, 1, 1 |
| Br 48 | 1.821 | 2.930 | 5.299 | 0.107 | +0.069 | 1, 1, 1 |
| Ag 49 | 3.709 | 12.377 | −3.269 | 0.122 | −0.056 | 4, 4, 4 |
| Ag 50 | 7.716 | 5.814 | −3.247 | 0.137 | −0.055 | 4, 4, 4 |
| Ag 51 | 6.840 | 0.950 | 3.275 | 0.113 | −0.045 | 4, 4, 4 |
| Ag 52 | 2.864 | 7.523 | 3.283 | 0.125 | −0.053 | 4, 4, 4 |

These are the cut slab's bonds that have an atom within 2 Å of the outermost ones, with the same pairs of atoms after relaxing.

| Bond | Count | Mean and range as cut (Å) | Relaxed (Å) |
| --- | --- | --- | --- |
| Ag–Br | 12 | 2.772 (2.65 to 2.90) | 2.782 (2.66 to 2.93) |
| Al–O | 3 | 1.755 (1.75 to 1.76) | 1.757 (1.75 to 1.76) |
| Al–Br | 11 | 2.310 (2.25 to 2.39) | 2.311 (2.25 to 2.40) |
| Ga–Br | 9 | 2.320 (2.27 to 2.43) | 2.322 (2.27 to 2.43) |
| Ga–O | 1 | 1.858 (1.86) | 1.860 (1.86) |

Over the orderings F1-7, F1-3 and F1-20, which stand for 97% of the weight at 300 K, the lowest face in DFT averages 0.09 J/m², with a spread of 0.00. The weighted mean is (0.497 × 0.086 + 0.333 × 0.087 + 0.140 × 0.087)/0.970 = 0.086 J/m².

### Result

Of the 3 faces calculated in r²SCAN+rVV10+U, the lowest is (001) at 0.09 ± 0.01 J/m², with Br outermost. Its cut breaks no bond of the crystal's first shells. Making two such faces takes 2γ = 0.17 J/m², or 11 meV/Å². Next come (010) at 0.17 ± 0.03 and (011) at 0.17 ± 0.03 J/m². PET-OMat gives 0.08, 0.17 and 0.17 for these. The error bars cover further relaxation, the thickness and the mesh. They don't cover any difference between the slab's and the crystal's filling of the orbitals or the functional's own error. In PET-OMat the 11 faces run from 0.08 to 0.41 J/m².

By PET-OMat's energies the equilibrium crystal has the most area on (001) (36% of its area), (110) (33%) and (010) (9%), with a mean of 0.11 J/m².

### Limits

The faces are clean, in vacuum and at 0 K, and have the crystal's own composition. A rearrangement that one shake missed, a reconstruction in a larger cell, another termination or adsorbed molecules could lower them. The shape lacks (421), which gave no usable slab and might take a share of it. In PET-OMat an atom moves over 2 Å on (0 1 −1), (101) and (100), which may be a reaction. DFT didn't check that, and the ranking depends on it.

## Band edges against the vacuum of AlCrGaAgBr₈O, polymorph F1

### Set-up

The slabs are cut from F1-7, the ordering of polymorph F1 that stands for the most weight at 300 K, 50%. All the spins start parallel. No other order or filling of the orbitals was tried in the slabs. U is 2.3 eV on Cr, as calculated for this crystal. The crystal's cell and atoms were relaxed without U, and are kept. The slabs are those of the surface energies, with the same indices.

A crystal's levels have no zero of their own, so a slab ties them to the vacuum. A thin slab's own levels are moved by its faces and by confinement, so the crystal's edges are carried into it instead, by the potential at the cores of the atoms in its middle. The ionisation energy runs from the valence top to the vacuum, and the electron affinity from the conduction bottom. Both depend on the face, through its dipole.

### The crystal

In r²SCAN+rVV10+U on a 2×2×2 mesh, VASP printed the potential at each atom's core, and the levels at the k-points of the two edges:

```
 average (electrostatic) potential at core
       1-123.6753       2-123.6772       3-123.7759       4-123.7756       5 -82.5001
       6 -82.4996       7 -82.6795       8 -82.6796       9-103.4032      10-103.4031
      11-103.4966      12-103.4966      13-120.6532      14-120.6535      15-120.5156
      16-120.5157      17 -69.5977      18 -69.3662      19 -68.6372      20 -69.2749
      21 -69.3673      22 -69.5990      23 -69.2759      24 -68.6371      25 -69.5208
      26 -69.6701      27 -68.7960      28 -69.5214      29 -69.0855      30 -68.7964
      31 -69.6688      32 -69.0863      33 -69.5922      34 -69.1722      35 -68.9159
      36 -69.2955      37 -69.1716      38 -69.5911      39 -69.2949      40 -68.9144
      41 -69.3664      42 -69.6764      43 -68.7616      44 -69.3665      45 -69.2802
      46 -68.7623      47 -69.6763      48 -69.2791      49 -97.0706      50 -97.0706
      51 -97.0545      52 -97.0544

 spin component 1
 k-point     1 :       0.0000    0.0000    0.0000
  band No.  band energies     occupation 
    226      -0.1639      1.00000
    227      -0.1051      1.00000
    228      -0.0718      1.00000
    229       1.9938      0.00000
    230       2.0251      0.00000
    231       2.0890      0.00000

 spin component 1
 k-point     4 :       0.5000    0.5000    0.0000
  band No.  band energies     occupation 
    226      -0.1444      1.00000
    227      -0.0959      1.00000
    228      -0.0868      1.00000
    229       1.9626      0.00000
    230       2.0590      0.00000
    231       2.1420      0.00000
```

The highest filled level is −0.072 eV and the lowest empty one 1.963, on the crystal's own zero. The gap on this mesh is 2.035 eV.

### The (001) face

The slab has 52 atoms in 1 repeat of the crystal, and as cut is 10.5 Å thick. No thicker one was run in DFT.

This is VASP's electrostatic energy of an electron, averaged over planes, on the slab's own zero. Each pair is a height above the slab's middle in Å and the energy in eV.

```
−11.94 3.516; −11.44 3.516; −10.94 3.516; −10.44 3.516; −9.94 3.516; −9.44 3.516; −8.94 3.516; −8.44 3.515; −7.94 3.513; −7.44 3.500; −6.94 3.435; −6.44 3.102; −5.94 1.344; −5.44 −1.750; −4.94 −3.666; −4.44 −4.162; −3.94 −5.677; −3.44 −6.026; −2.94 −4.789; −2.44 −1.699; −1.94 −2.201; −1.44 −5.396; −0.94 −6.393; −0.44 −2.890; 0.06 −0.453; 0.56 −3.921; 1.06 −6.635; 1.56 −4.536; 2.06 −1.715; 2.56 −2.209; 3.06 −5.615; 3.56 −5.801; 4.06 −5.502; 4.56 −3.961; 5.06 −3.268; 5.56 −1.190; 6.06 2.095; 6.56 3.239; 7.06 3.462; 7.56 3.505; 8.06 3.514; 8.56 3.516; 9.06 3.516; 9.56 3.516; 10.06 3.516; 10.56 3.516; 11.06 3.516; 11.56 3.516; 12.06 3.516
```

The vacuum level, read 1.5 Å from the cell's edge, is 3.516 eV. It changes by 0.000 eV over the next 0.7 Å inward.

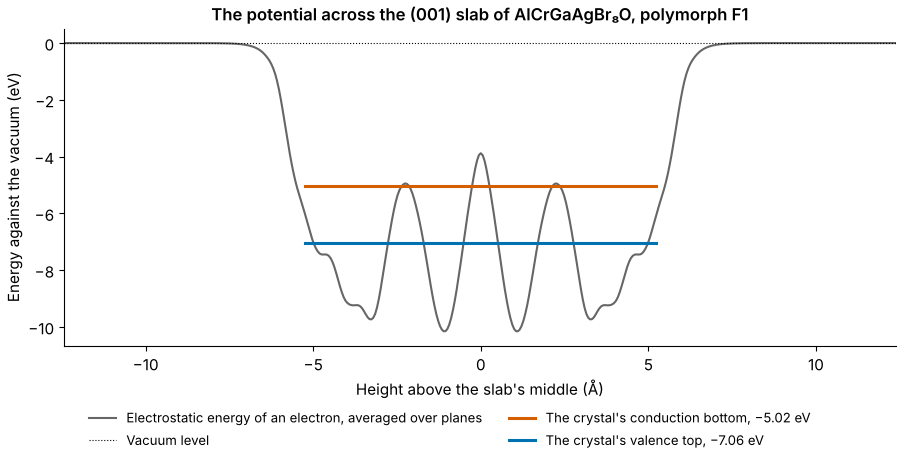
The potential across the (001) slab in r²SCAN+rVV10+U, with the crystal's band edges placed on it.

VASP printed the potential at each atom's core, and the levels at the k-points of the slab's highest filled one and its lowest empty one:

```
 average (electrostatic) potential at core
       1-127.2169       2-127.1234       3-127.1235       4-127.2171       5 -85.9258
       6 -86.1708       7 -86.1710       8 -85.9259       9-106.9623      10-106.8694
      11-106.8694      12-106.9624      13-123.9500      14-124.1439      15-124.1436
      16-123.9498      17 -72.2974      18 -71.9989      19 -72.7419      20 -72.5456
      21 -73.0102      22 -72.8599      23 -72.5344      24 -72.7370      25 -73.0560
      26 -73.0428      27 -72.7454      28 -72.7629      29 -72.2696      30 -72.2408
      31 -73.1593      32 -73.1470      33 -73.1468      34 -73.1595      35 -72.2405
      36 -72.2695      37 -72.7629      38 -72.7456      39 -73.0427      40 -73.0560
      41 -72.7372      42 -72.5346      43 -72.8604      44 -73.0105      45 -72.5460
      46 -72.7421      47 -71.9989      48 -72.2974      49-100.5436      50-100.5309
      51-100.5311      52-100.5437

 spin component 1
 k-point     4 :       0.5000    0.5000    0.0000
  band No.  band energies     occupation 
    226      -3.6006      1.00000
    227      -3.5199      1.00000
    228      -3.5032      1.00000
    229      -1.5036      0.00000
    230      -1.4088      0.00000
    231      -1.3213      0.00000
```

The potential at each atom's core, in eV, is compared with that at the same site of the crystal. The atoms marked as inner give the shift between the two zeros, and the others show how far the face's influence reaches.

| Atom | Height (Å) | In the slab | In the crystal | Shift | Inner |
| --- | --- | --- | --- | --- | --- |
| Br 17 | −5.32 | −72.297 | −68.914 | −3.383 |  |
| Br 18 | −5.29 | −71.999 | −68.637 | −3.362 |  |
| Br 19 | −5.16 | −72.742 | −69.367 | −3.375 |  |
| Br 20 | −5.13 | −72.546 | −69.172 | −3.374 |  |
| Br 21 | −4.45 | −73.010 | −69.521 | −3.489 |  |
| Br 22 | −4.42 | −72.860 | −69.367 | −3.493 |  |
| Ga 13 | −4.08 | −123.950 | −120.516 | −3.434 |  |
| Al 5 | −4.02 | −85.926 | −82.500 | −3.426 |  |
| Br 24 | −3.72 | −72.737 | −69.279 | −3.458 |  |
| Br 23 | −3.71 | −72.534 | −69.086 | −3.448 |  |
| Ag 49 | −3.28 | −100.544 | −97.071 | −3.473 |  |
| Ag 50 | −3.26 | −100.531 | −97.055 | −3.476 |  |
| Ga 14 | −3.13 | −124.144 | −120.653 | −3.491 |  |
| Al 6 | −3.11 | −86.171 | −82.680 | −3.491 |  |
| O 1 | −3.06 | −127.217 | −123.776 | −3.441 |  |
| O 2 | −3.02 | −127.123 | −123.675 | −3.448 |  |
| Br 25 | −2.08 | −73.056 | −69.598 | −3.458 | yes |
| Br 26 | −2.06 | −73.043 | −69.592 | −3.451 | yes |
| Br 27 | −1.28 | −72.745 | −69.276 | −3.470 | yes |
| Br 28 | −1.26 | −72.763 | −69.295 | −3.468 | yes |
| Cr 9 | −1.14 | −106.962 | −103.497 | −3.466 | yes |
| Cr 10 | −1.14 | −106.869 | −103.403 | −3.466 | yes |
| Br 29 | −0.88 | −72.270 | −68.796 | −3.474 | yes |
| Br 30 | −0.87 | −72.241 | −68.762 | −3.479 | yes |
| Br 31 | −0.79 | −73.159 | −69.676 | −3.483 | yes |
| Br 32 | −0.76 | −73.147 | −69.669 | −3.478 | yes |
| Br 33 | 0.76 | −73.147 | −69.670 | −3.477 | yes |
| Br 34 | 0.79 | −73.159 | −69.676 | −3.483 | yes |
| Br 35 | 0.87 | −72.240 | −68.762 | −3.478 | yes |
| Br 36 | 0.88 | −72.269 | −68.796 | −3.473 | yes |
| Cr 11 | 1.14 | −106.869 | −103.403 | −3.466 | yes |
| Cr 12 | 1.14 | −106.962 | −103.497 | −3.466 | yes |
| Br 37 | 1.26 | −72.763 | −69.296 | −3.467 | yes |
| Br 38 | 1.28 | −72.746 | −69.275 | −3.471 | yes |
| Br 39 | 2.06 | −73.043 | −69.591 | −3.452 | yes |
| Br 40 | 2.08 | −73.056 | −69.599 | −3.457 | yes |
| O 3 | 3.01 | −127.124 | −123.677 | −3.446 |  |
| O 4 | 3.06 | −127.217 | −123.776 | −3.442 |  |
| Al 7 | 3.11 | −86.171 | −82.680 | −3.491 |  |
| Ga 15 | 3.12 | −124.144 | −120.653 | −3.490 |  |
| Ag 51 | 3.26 | −100.531 | −97.054 | −3.477 |  |
| Ag 52 | 3.27 | −100.544 | −97.071 | −3.473 |  |
| Br 42 | 3.71 | −72.535 | −69.085 | −3.449 |  |
| Br 41 | 3.72 | −72.737 | −69.280 | −3.457 |  |
| Al 8 | 4.02 | −85.926 | −82.500 | −3.426 |  |
| Ga 16 | 4.08 | −123.950 | −120.516 | −3.434 |  |
| Br 43 | 4.42 | −72.860 | −69.366 | −3.494 |  |
| Br 44 | 4.45 | −73.010 | −69.521 | −3.490 |  |
| Br 45 | 5.13 | −72.546 | −69.172 | −3.374 |  |
| Br 46 | 5.16 | −72.742 | −69.366 | −3.376 |  |
| Br 47 | 5.29 | −71.999 | −68.637 | −3.362 |  |
| Br 48 | 5.32 | −72.297 | −68.916 | −3.382 |  |

The 20 inner atoms' mean shift is −3.469 eV, with a scatter of 0.009.

So the crystal's valence top lies at −0.072 + (−3.469) = −3.541 eV on the slab's zero. The ionisation energy is 3.516 − (−3.541) = 7.057 eV. The electron affinity is that less the gap, 7.057 − 2.035 = 5.022 eV.

To test the mesh, the slab's starting geometry is run on 2×2×1 and on 3×3×1. The cores' potentials and the planar averages, on each in turn:

```
 average (electrostatic) potential at core
       1-127.2227       2-127.1246       3-127.1246       4-127.2227       5 -85.9375
       6 -86.1860       7 -86.1860       8 -85.9375       9-106.9719      10-106.8810
      11-106.8809      12-106.9719      13-123.9539      14-124.1571      15-124.1568
      16-123.9533      17 -72.2831      18 -71.9953      19 -72.7265      20 -72.5230
      21 -73.0195      22 -72.8622      23 -72.5503      24 -72.7403      25 -73.0722
      26 -73.0720      27 -72.7565      28 -72.7719      29 -72.2761      30 -72.2492
      31 -73.1738      32 -73.1664      33 -73.1662      34 -73.1739      35 -72.2490
      36 -72.2758      37 -72.7718      38 -72.7565      39 -73.0717      40 -73.0721
      41 -72.7403      42 -72.5502      43 -72.8623      44 -73.0197      45 -72.5232
      46 -72.7263      47 -71.9955      48 -72.2829      49-100.5407      50-100.5302
      51-100.5302      52-100.5407

−10.94 3.521; −9.44 3.521; −7.94 3.518; −6.44 3.095; −4.94 −3.647; −3.44 −6.025; −1.94 −2.215; −0.44 −2.903; 1.06 −6.648; 2.56 −2.227; 4.06 −5.470; 5.56 −1.211; 7.06 3.466; 8.56 3.521; 10.06 3.521; 11.56 3.521

 average (electrostatic) potential at core
       1-127.2234       2-127.1279       3-127.1279       4-127.2234       5 -85.9393
       6 -86.1876       7 -86.1876       8 -85.9393       9-106.9718      10-106.8800
      11-106.8799      12-106.9718      13-123.9588      14-124.1621      15-124.1619
      16-123.9582      17 -72.2824      18 -71.9952      19 -72.7256      20 -72.5227
      21 -73.0194      22 -72.8616      23 -72.5499      24 -72.7396      25 -73.0729
      26 -73.0721      27 -72.7570      28 -72.7726      29 -72.2762      30 -72.2494
      31 -73.1744      32 -73.1668      33 -73.1666      34 -73.1745      35 -72.2492
      36 -72.2760      37 -72.7725      38 -72.7570      39 -73.0718      40 -73.0728
      41 -72.7397      42 -72.5499      43 -72.8618      44 -73.0197      45 -72.5228
      46 -72.7254      47 -71.9954      48 -72.2822      49-100.5403      50-100.5298
      51-100.5298      52-100.5403

−10.94 3.521; −9.44 3.522; −7.94 3.519; −6.44 3.095; −4.94 −3.647; −3.44 −6.026; −1.94 −2.216; −0.44 −2.904; 1.06 −6.649; 2.56 −2.228; 4.06 −5.470; 5.56 −1.210; 7.06 3.467; 8.56 3.522; 10.06 3.522; 11.56 3.521
```

The vacuum level less the inner cores' mean is 3.521 − (−79.639) = 83.160 eV on the first, and 3.521 − (−79.639) = 83.160 on the second.

At each point of the relaxation the driver returned the mean vacuum level and the held cores' mean potential, in eV.

| Point | Vacuum | Cores | Difference |
| --- | --- | --- | --- |
| 1 | 3.521 | −79.639 | 83.160 |
| 2 | 3.516 | −79.626 | 83.142 |

For both energies the error in eV is 0.009 for the inner cores' scatter, 0.018 for the last step of the relaxation and 0.000 for the mesh, which combine as √(0.009² + 0.018² + 0.000²) = 0.020. The slab's highest filled level lies 0.04 eV above the crystal's valence top. Within the atoms' spheres it is 50% Br p, 44% Ag d and 3% Cr d, with 72% on the 62% of the atoms that lie within 2.5 Å of the outermost. The slab's lowest empty level lies 0.00 eV above the crystal's conduction bottom. Within the atoms' spheres it is 75% Cr d, 20% Br p and 2% Br s, with 2% on the 62% of the atoms that lie within 2.5 Å of the outermost.

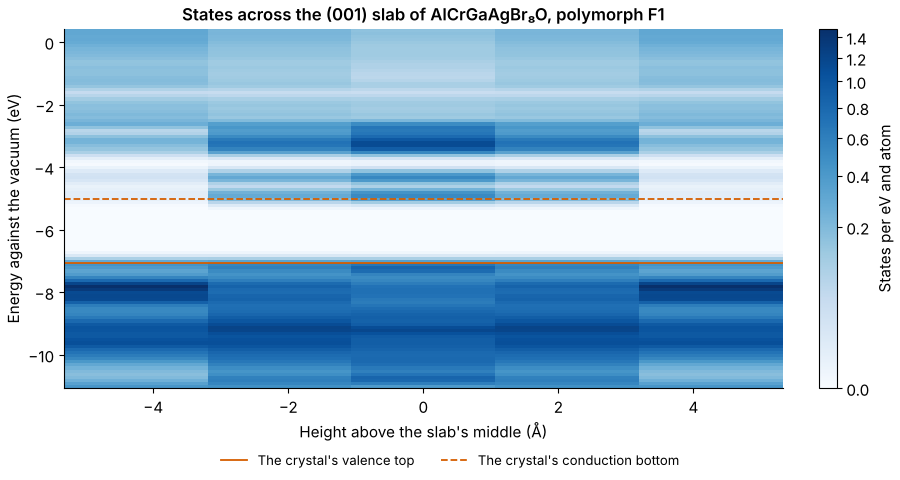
The density of states in slices across the (001) slab in r²SCAN+rVV10+U, counting only what lies within the atoms' spheres, with each atom shared between its two nearest slices. It comes from a 2×2×1 mesh with each level broadened by a Gaussian of 0.1 eV, so edges are blurred and a wide band can show false dips. The colour scale is stretched at its low end, so that faint states show.

These are the states per eV and atom near the edges, by slices of height in Å, for the upper half of the slab. Energies are in eV from the crystal's valence top.

| Energy | −1.1 to 1.1 | 1.1 to 3.2 | 3.2 to 5.3 |
| --- | --- | --- | --- |
| −2.36 | 0.943 | 1.026 | 0.968 |
| −2.16 | 1.179 | 1.211 | 1.012 |
| −1.96 | 0.923 | 1.116 | 0.953 |
| −1.76 | 0.889 | 0.916 | 0.642 |
| −1.56 | 0.804 | 0.766 | 0.521 |
| −1.36 | 0.681 | 0.736 | 0.617 |
| −1.16 | 0.656 | 0.861 | 1.162 |
| −0.96 | 0.728 | 0.767 | 1.139 |
| −0.76 | 0.711 | 0.853 | 1.486 |
| −0.56 | 0.542 | 0.613 | 0.795 |
| −0.36 | 0.566 | 0.449 | 0.378 |
| −0.16 | 0.842 | 0.583 | 0.394 |
| 0.04 | 0.350 | 0.327 | 0.297 |
| 0.24 | 0.013 | 0.013 | 0.013 |
| 0.44 | 0.000 | 0.000 | 0.000 |
| 0.64 | 0.000 | 0.000 | 0.000 |
| 0.84 | 0.000 | 0.000 | 0.000 |
| 1.04 | 0.000 | 0.000 | 0.000 |
| 1.24 | 0.000 | 0.000 | 0.000 |
| 1.44 | 0.000 | 0.000 | 0.000 |
| 1.64 | 0.000 | 0.000 | 0.000 |
| 1.84 | 0.017 | 0.010 | 0.000 |
| 2.04 | 0.346 | 0.193 | 0.003 |
| 2.24 | 0.444 | 0.246 | 0.006 |
| 2.44 | 0.094 | 0.052 | 0.002 |
| 2.64 | 0.398 | 0.220 | 0.016 |
| 2.84 | 0.406 | 0.227 | 0.022 |
| 3.04 | 0.027 | 0.015 | 0.002 |
| 3.24 | 0.001 | 0.001 | 0.000 |
| 3.44 | 0.160 | 0.106 | 0.033 |
| 3.64 | 0.927 | 0.570 | 0.148 |
| 3.84 | 1.134 | 0.712 | 0.229 |
| 4.04 | 0.790 | 0.508 | 0.165 |
| 4.24 | 0.651 | 0.372 | 0.069 |
| 4.44 | 0.497 | 0.360 | 0.261 |

### The (010) face

The slab has 52 atoms in 1 repeat of the crystal, and as cut is 14.9 Å thick. No thicker one was run in DFT.

This is VASP's electrostatic energy of an electron, averaged over planes, on the slab's own zero. Each pair is a height above the slab's middle in Å and the energy in eV.

```
−14.16 2.748; −13.66 2.748; −13.16 2.748; −12.66 2.748; −12.16 2.748; −11.66 2.748; −11.16 2.748; −10.66 2.748; −10.16 2.747; −9.66 2.744; −9.16 2.731; −8.66 2.660; −8.16 2.265; −7.66 1.520; −7.16 1.216; −6.66 0.479; −6.16 −1.355; −5.66 −2.541; −5.16 −1.565; −4.66 −2.135; −4.16 −3.601; −3.66 −3.236; −3.16 −3.289; −2.66 −3.015; −2.16 −4.100; −1.66 −4.056; −1.16 −3.138; −0.66 −3.928; −0.16 −4.616; 0.34 −4.559; 0.84 −3.353; 1.34 −3.443; 1.84 −4.195; 2.34 −3.679; 2.84 −3.043; 3.34 −3.283; 3.84 −3.411; 4.34 −3.194; 4.84 −1.781; 5.34 −1.750; 5.84 −2.533; 6.34 −0.588; 6.84 0.860; 7.34 1.311; 7.84 1.712; 8.34 2.502; 8.84 2.699; 9.34 2.739; 9.84 2.746; 10.34 2.747; 10.84 2.748; 11.34 2.748; 11.84 2.748; 12.34 2.748; 12.84 2.748; 13.34 2.748; 13.84 2.748; 14.34 2.748
```

The vacuum level, read 1.5 Å from the cell's edge, is 2.748 eV. It changes by 0.000 eV over the next 0.7 Å inward.

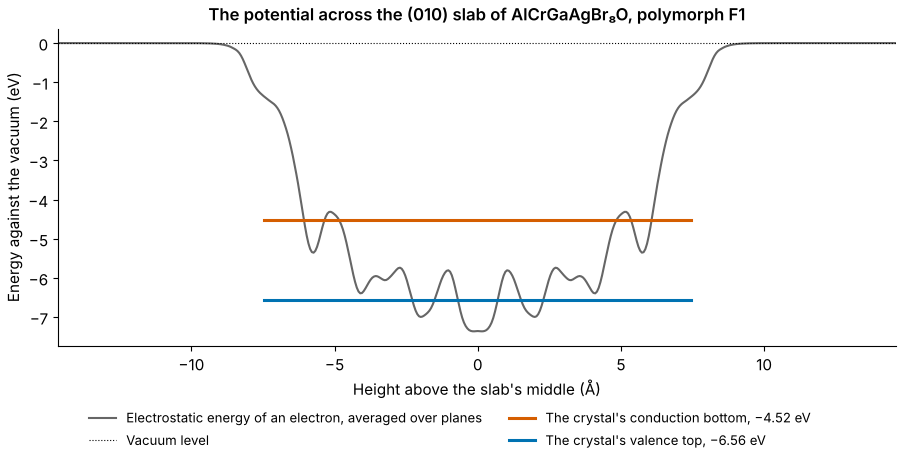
The potential across the (010) slab in r²SCAN+rVV10+U, with the crystal's band edges placed on it.

VASP printed the potential at each atom's core, and the levels at the k-points of the slab's highest filled one and its lowest empty one:

```
 average (electrostatic) potential at core
       1-127.8255       2-127.2362       3-127.2361       4-127.8255       5 -86.5550
       6 -86.7309       7 -86.7310       8 -86.5551       9-107.4620      10-107.0970
      11-107.0969      12-107.4620      13-124.0551      14-124.1726      15-124.1725
      16-124.0551      17 -73.3165      18 -73.5683      19 -72.7847      20 -72.5865
      21 -72.3804      22 -73.1426      23 -73.3229      24 -73.1101      25 -73.1275
      26 -72.7896      27 -73.6029      28 -73.2275      29 -73.0412      30 -72.5591
      31 -72.4719      32 -73.3192      33 -73.3192      34 -72.4719      35 -72.5591
      36 -73.0412      37 -73.2274      38 -73.6028      39 -72.7893      40 -73.1275
      41 -73.1101      42 -73.3229      43 -73.1426      44 -72.3803      45 -72.5866
      46 -72.7846      47 -73.5682      48 -73.3166      49-101.3051      50-100.7694
      51-100.7695      52-101.3051

 spin component 1
 k-point     2 :       0.5000    0.0000    0.0000
  band No.  band energies     occupation 
    226      -3.9274      1.00000
    227      -3.8749      1.00000
    228      -3.8130      1.00000
    229      -1.9690      0.00000
    230      -1.9093      0.00000
    231      -1.5566      0.00000
```

The potential at each atom's core, in eV, is compared with that at the same site of the crystal. The atoms marked as inner give the shift between the two zeros, and the others show how far the face's influence reaches.

| Atom | Height (Å) | In the slab | In the crystal | Shift | Inner |
| --- | --- | --- | --- | --- | --- |
| Br 17 | −7.43 | −73.317 | −69.172 | −4.144 |  |
| Br 18 | −6.18 | −73.568 | −69.599 | −3.969 |  |
| Ag 49 | −6.06 | −101.305 | −97.071 | −4.234 |  |
| Al 5 | −5.77 | −86.555 | −82.500 | −4.055 |  |
| Br 20 | −5.45 | −72.587 | −68.637 | −3.949 |  |
| Br 19 | −5.30 | −72.785 | −68.796 | −3.988 |  |
| Br 21 | −4.52 | −72.380 | −69.521 | −2.859 |  |
| O 1 | −4.33 | −127.826 | −123.776 | −4.050 |  |
| Br 22 | −4.28 | −73.143 | −69.669 | −3.474 |  |
| Cr 9 | −4.00 | −107.462 | −103.497 | −3.965 |  |
| Br 23 | −3.91 | −73.323 | −69.085 | −4.237 |  |
| Br 24 | −3.52 | −73.110 | −69.295 | −3.815 |  |
| Ga 13 | −3.15 | −124.055 | −120.653 | −3.402 |  |
| Al 6 | −3.11 | −86.731 | −82.680 | −4.051 | yes |
| Br 25 | −2.69 | −73.127 | −69.275 | −3.853 | yes |
| Br 26 | −2.20 | −72.790 | −69.279 | −3.510 | yes |
| Cr 10 | −2.19 | −107.097 | −103.403 | −3.694 | yes |
| O 2 | −1.90 | −127.236 | −123.675 | −3.561 | yes |
| Br 27 | −1.90 | −73.603 | −69.676 | −3.927 | yes |
| Br 28 | −1.78 | −73.228 | −69.366 | −3.861 | yes |
| Br 29 | −1.29 | −73.041 | −69.366 | −3.675 | yes |
| Br 30 | −0.98 | −72.559 | −68.914 | −3.645 | yes |
| Br 31 | −0.96 | −72.472 | −68.762 | −3.710 | yes |
| Ga 14 | −0.42 | −124.173 | −120.516 | −3.657 | yes |
| Ag 50 | −0.20 | −100.769 | −97.054 | −3.715 | yes |
| Br 32 | −0.03 | −73.319 | −69.592 | −3.727 | yes |
| Br 33 | 0.03 | −73.319 | −69.591 | −3.728 | yes |
| Ag 51 | 0.20 | −100.769 | −97.055 | −3.715 | yes |
| Ga 15 | 0.42 | −124.172 | −120.516 | −3.657 | yes |
| Br 34 | 0.96 | −72.472 | −68.762 | −3.710 | yes |
| Br 35 | 0.98 | −72.559 | −68.916 | −3.643 | yes |
| Br 36 | 1.29 | −73.041 | −69.367 | −3.674 | yes |
| Br 37 | 1.78 | −73.227 | −69.367 | −3.861 | yes |
| Br 38 | 1.90 | −73.603 | −69.676 | −3.927 | yes |
| O 3 | 1.90 | −127.236 | −123.677 | −3.559 | yes |
| Cr 11 | 2.20 | −107.097 | −103.403 | −3.694 | yes |
| Br 39 | 2.20 | −72.789 | −69.280 | −3.509 | yes |
| Br 40 | 2.70 | −73.127 | −69.276 | −3.852 | yes |
| Al 7 | 3.11 | −86.731 | −82.680 | −4.051 | yes |
| Ga 16 | 3.16 | −124.055 | −120.653 | −3.402 |  |
| Br 41 | 3.52 | −73.110 | −69.296 | −3.815 |  |
| Br 42 | 3.92 | −73.323 | −69.086 | −4.237 |  |
| Cr 12 | 4.01 | −107.462 | −103.497 | −3.965 |  |
| Br 43 | 4.28 | −73.143 | −69.670 | −3.472 |  |
| O 4 | 4.34 | −127.826 | −123.776 | −4.050 |  |
| Br 44 | 4.52 | −72.380 | −69.521 | −2.860 |  |
| Br 46 | 5.30 | −72.785 | −68.796 | −3.989 |  |
| Br 45 | 5.45 | −72.587 | −68.637 | −3.950 |  |
| Al 8 | 5.77 | −86.555 | −82.500 | −4.055 |  |
| Ag 52 | 6.06 | −101.305 | −97.071 | −4.234 |  |
| Br 47 | 6.18 | −73.568 | −69.598 | −3.971 |  |
| Br 48 | 7.44 | −73.317 | −69.172 | −4.145 |  |

The 26 inner atoms' mean shift is −3.737 eV, with a scatter of 0.144.

So the crystal's valence top lies at −0.072 + (−3.737) = −3.809 eV on the slab's zero. The ionisation energy is 2.748 − (−3.809) = 6.557 eV. The electron affinity is that less the gap, 6.557 − 2.035 = 4.522 eV.

At each point of the relaxation the driver returned the mean vacuum level and the held cores' mean potential, in eV.

| Point | Vacuum | Cores | Difference |
| --- | --- | --- | --- |
| 1 | 2.752 | −86.940 | 89.692 |
| 2 | 2.748 | −86.934 | 89.682 |

For both energies the error in eV is 0.144 for the inner cores' scatter, 0.010 for the last step of the relaxation and 0.000 for the mesh, which combine as √(0.144² + 0.010² + 0.000²) = 0.144, with the mesh's taken from (001). The slab's highest filled level lies 0.00 eV below the crystal's valence top. Within the atoms' spheres it is 56% Br p, 39% Ag d and 3% Cr d, with under 1% on the 23% of the atoms that lie within 2.5 Å of the outermost. The slab's lowest empty level lies 0.20 eV below the crystal's conduction bottom. Within the atoms' spheres it is 74% Cr d and 22% Br p, with 12% on the 23% of the atoms that lie within 2.5 Å of the outermost.

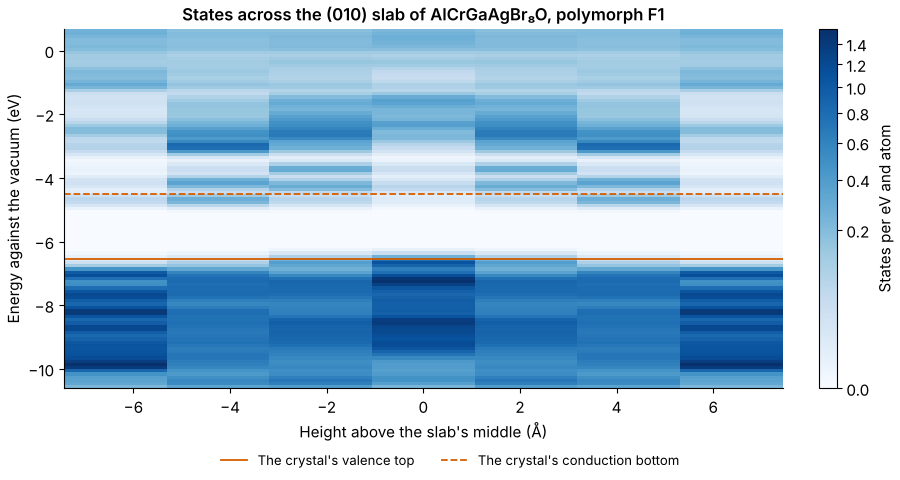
The density of states in slices across the (010) slab in r²SCAN+rVV10+U, counting only what lies within the atoms' spheres, with each atom shared between its two nearest slices. It comes from a 2×2×1 mesh with each level broadened by a Gaussian of 0.1 eV, so edges are blurred and a wide band can show false dips. The colour scale is stretched at its low end, so that faint states show.

These are the states per eV and atom near the edges, by slices of height in Å, for the upper half of the slab. Energies are in eV from the crystal's valence top.

| Energy | −1.1 to 1.1 | 1.1 to 3.2 | 3.2 to 5.3 | 5.3 to 7.4 |
| --- | --- | --- | --- | --- |
| −2.40 | 1.146 | 0.881 | 0.704 | 0.840 |
| −2.20 | 1.223 | 0.874 | 0.701 | 1.227 |
| −2.00 | 1.385 | 0.946 | 0.771 | 0.965 |
| −1.80 | 1.083 | 0.728 | 0.754 | 1.083 |
| −1.60 | 0.952 | 0.616 | 0.780 | 1.418 |
| −1.40 | 0.936 | 0.579 | 0.563 | 0.870 |
| −1.20 | 0.908 | 0.712 | 0.753 | 1.178 |
| −1.00 | 0.923 | 0.835 | 0.830 | 1.066 |
| −0.80 | 1.300 | 0.855 | 0.782 | 0.501 |
| −0.60 | 1.460 | 0.756 | 0.806 | 0.777 |
| −0.40 | 0.771 | 0.356 | 0.577 | 1.001 |
| −0.20 | 0.888 | 0.328 | 0.157 | 0.124 |
| 0.00 | 0.757 | 0.270 | 0.046 | 0.011 |
| 0.20 | 0.040 | 0.015 | 0.001 | 0.000 |
| 0.40 | 0.000 | 0.000 | 0.000 | 0.000 |
| 0.60 | 0.000 | 0.000 | 0.000 | 0.000 |
| 0.80 | 0.000 | 0.000 | 0.000 | 0.000 |
| 1.00 | 0.000 | 0.000 | 0.000 | 0.000 |
| 1.20 | 0.000 | 0.000 | 0.000 | 0.000 |
| 1.40 | 0.000 | 0.000 | 0.000 | 0.000 |
| 1.60 | 0.000 | 0.002 | 0.009 | 0.002 |
| 1.80 | 0.008 | 0.062 | 0.223 | 0.053 |
| 2.00 | 0.006 | 0.042 | 0.132 | 0.030 |
| 2.20 | 0.053 | 0.196 | 0.081 | 0.005 |
| 2.40 | 0.046 | 0.212 | 0.349 | 0.030 |
| 2.60 | 0.005 | 0.039 | 0.081 | 0.007 |
| 2.80 | 0.041 | 0.297 | 0.038 | 0.002 |
| 3.00 | 0.013 | 0.098 | 0.013 | 0.001 |
| 3.20 | 0.001 | 0.006 | 0.017 | 0.002 |
| 3.40 | 0.023 | 0.134 | 0.423 | 0.050 |
| 3.60 | 0.078 | 0.305 | 0.850 | 0.079 |
| 3.80 | 0.220 | 0.552 | 0.413 | 0.065 |
| 4.00 | 0.211 | 0.671 | 0.474 | 0.193 |
| 4.20 | 0.382 | 0.506 | 0.269 | 0.136 |
| 4.40 | 0.244 | 0.416 | 0.183 | 0.037 |

### The (011) face

The slab has 52 atoms in 1 repeat of the crystal, and as cut is 15.2 Å thick. No thicker one was run in DFT.

This is VASP's electrostatic energy of an electron, averaged over planes, on the slab's own zero. Each pair is a height above the slab's middle in Å and the energy in eV.

```
−14.30 2.695; −13.80 2.695; −13.30 2.695; −12.80 2.695; −12.30 2.695; −11.80 2.695; −11.30 2.695; −10.80 2.695; −10.30 2.695; −9.80 2.693; −9.30 2.683; −8.80 2.626; −8.30 2.295; −7.80 1.709; −7.30 1.670; −6.80 2.110; −6.30 1.819; −5.80 −0.002; −5.30 −1.304; −4.80 −1.853; −4.30 −3.304; −3.80 −4.283; −3.30 −4.201; −2.80 −4.971; −2.30 −5.260; −1.80 −5.122; −1.30 −4.537; −0.80 −3.143; −0.30 −4.643; 0.20 −4.903; 0.70 −3.253; 1.20 −4.202; 1.70 −5.097; 2.20 −5.216; 2.70 −5.124; 3.20 −4.319; 3.70 −4.214; 4.20 −3.720; 4.70 −2.027; 5.20 −1.416; 5.70 −0.444; 6.20 1.594; 6.70 2.149; 7.20 1.729; 7.70 1.665; 8.20 2.136; 8.70 2.596; 9.20 2.677; 9.70 2.692; 10.20 2.695; 10.70 2.695; 11.20 2.695; 11.70 2.695; 12.20 2.695; 12.70 2.695; 13.20 2.695; 13.70 2.695; 14.20 2.695
```

The vacuum level, read 1.5 Å from the cell's edge, is 2.695 eV. It changes by 0.000 eV over the next 0.7 Å inward.

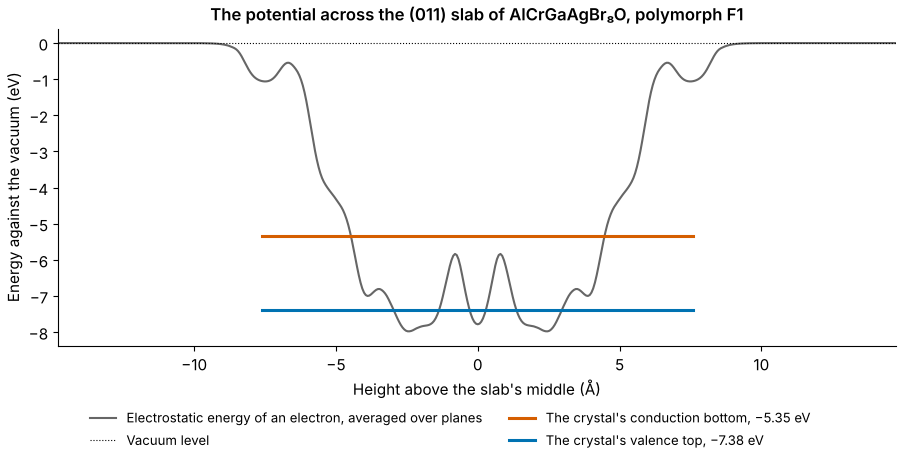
The potential across the (011) slab in r²SCAN+rVV10+U, with the crystal's band edges placed on it.

VASP printed the potential at each atom's core, and the levels at the k-points of the slab's highest filled one and its lowest empty one:

```
 average (electrostatic) potential at core
       1-127.9830       2-128.3437       3-128.3436       4-127.9827       5 -86.6470
       6 -86.8019       7 -86.8016       8 -86.6468       9-107.8481      10-107.9824
      11-107.9824      12-107.8480      13-125.3229      14-125.3224      15-125.3221
      16-125.3236      17 -72.6666      18 -72.8739      19 -73.2142      20 -73.8267
      21 -73.6873      22 -73.4502      23 -74.2386      24 -73.5275      25 -74.1073
      26 -74.3029      27 -73.9756      28 -73.1492      29 -73.7748      30 -74.2448
      31 -74.0740      32 -73.7562      33 -73.7563      34 -74.0743      35 -74.2450
      36 -73.7749      37 -73.1488      38 -73.9754      39 -74.3028      40 -74.1074
      41 -73.5270      42 -74.2383      43 -73.4506      44 -73.6873      45 -73.8268
      46 -73.2136      47 -72.8737      48 -72.6663      49-102.0862      50-101.4528
      51-101.4525      52-102.0860

 spin component 1
 k-point     1 :       0.0000    0.0000    0.0000
  band No.  band energies     occupation 
    226      -4.5983      1.00000
    227      -4.4789      1.00000
    228      -4.4312      1.00000
    229      -2.4763      0.00000
    230      -2.4671      0.00000
    231      -2.2801      0.00000

 spin component 1
 k-point     4 :       0.5000    0.5000    0.0000
  band No.  band energies     occupation 
    226      -4.6001      1.00000
    227      -4.4775      1.00000
    228      -4.4326      1.00000
    229      -2.5008      0.00000
    230      -2.4282      0.00000
    231      -2.2967      0.00000
```

The potential at each atom's core, in eV, is compared with that at the same site of the crystal. The atoms marked as inner give the shift between the two zeros, and the others show how far the face's influence reaches.

| Atom | Height (Å) | In the slab | In the crystal | Shift | Inner |
| --- | --- | --- | --- | --- | --- |
| Br 17 | −7.58 | −72.667 | −69.367 | −3.300 |  |
| Al 5 | −5.47 | −86.647 | −82.680 | −3.968 |  |
| Br 18 | −5.35 | −72.874 | −68.637 | −4.237 |  |
| Br 19 | −5.19 | −73.214 | −69.086 | −4.128 |  |
| Br 20 | −4.45 | −73.827 | −69.676 | −4.150 |  |
| O 1 | −4.29 | −127.983 | −123.776 | −4.207 |  |
| Br 21 | −4.17 | −73.687 | −69.276 | −4.411 |  |
| Al 6 | −3.90 | −86.802 | −82.500 | −4.302 |  |
| Br 22 | −3.81 | −73.450 | −68.762 | −4.688 | yes |
| Br 23 | −3.60 | −74.239 | −69.591 | −4.648 | yes |
| Br 24 | −3.36 | −73.528 | −69.172 | −4.356 | yes |
| Cr 9 | −2.91 | −107.848 | −103.497 | −4.352 | yes |
| Ag 49 | −2.71 | −102.086 | −97.054 | −5.032 | yes |
| Ag 50 | −2.71 | −101.453 | −97.071 | −4.382 | yes |
| Cr 10 | −2.51 | −107.982 | −103.403 | −4.579 | yes |
| Br 25 | −2.25 | −74.107 | −69.521 | −4.586 | yes |
| Br 26 | −2.04 | −74.303 | −69.366 | −4.937 | yes |
| Br 27 | −1.84 | −73.976 | −69.598 | −4.378 | yes |
| Br 28 | −1.59 | −73.149 | −68.796 | −4.353 | yes |
| Ga 13 | −1.52 | −125.323 | −120.516 | −4.807 | yes |
| Br 29 | −1.27 | −73.775 | −69.296 | −4.479 | yes |
| O 2 | −1.14 | −128.344 | −123.677 | −4.667 | yes |
| Br 30 | −0.98 | −74.245 | −69.670 | −4.575 | yes |
| Br 31 | −0.21 | −74.074 | −69.280 | −4.794 | yes |
| Ga 14 | −0.03 | −125.322 | −120.653 | −4.669 | yes |
| Br 32 | −0.02 | −73.756 | −68.916 | −4.840 | yes |
| Br 33 | 0.02 | −73.756 | −68.914 | −4.842 | yes |
| Ga 15 | 0.03 | −125.322 | −120.653 | −4.669 | yes |
| Br 34 | 0.21 | −74.074 | −69.279 | −4.795 | yes |
| Br 35 | 0.98 | −74.245 | −69.669 | −4.576 | yes |
| O 3 | 1.14 | −128.344 | −123.675 | −4.668 | yes |
| Br 36 | 1.27 | −73.775 | −69.295 | −4.480 | yes |
| Ga 16 | 1.52 | −125.324 | −120.516 | −4.808 | yes |
| Br 37 | 1.59 | −73.149 | −68.796 | −4.352 | yes |
| Br 38 | 1.84 | −73.975 | −69.599 | −4.376 | yes |
| Br 39 | 2.04 | −74.303 | −69.367 | −4.936 | yes |
| Br 40 | 2.25 | −74.107 | −69.521 | −4.587 | yes |
| Cr 11 | 2.51 | −107.982 | −103.403 | −4.579 | yes |
| Ag 51 | 2.70 | −101.453 | −97.071 | −4.382 | yes |
| Ag 52 | 2.71 | −102.086 | −97.055 | −5.031 | yes |
| Cr 12 | 2.91 | −107.848 | −103.497 | −4.351 | yes |
| Br 41 | 3.36 | −73.527 | −69.172 | −4.355 | yes |
| Br 42 | 3.60 | −74.238 | −69.592 | −4.646 | yes |
| Br 43 | 3.81 | −73.451 | −68.762 | −4.689 | yes |
| Al 7 | 3.90 | −86.802 | −82.500 | −4.301 |  |
| Br 44 | 4.17 | −73.687 | −69.275 | −4.412 |  |
| O 4 | 4.29 | −127.983 | −123.776 | −4.207 |  |
| Br 45 | 4.45 | −73.827 | −69.676 | −4.150 |  |
| Br 46 | 5.19 | −73.214 | −69.085 | −4.128 |  |
| Br 47 | 5.34 | −72.874 | −68.637 | −4.236 |  |
| Al 8 | 5.47 | −86.647 | −82.680 | −3.967 |  |
| Br 48 | 7.58 | −72.666 | −69.366 | −3.300 |  |

The 36 inner atoms' mean shift is −4.618 eV, with a scatter of 0.204.

So the crystal's valence top lies at −0.072 + (−4.618) = −4.690 eV on the slab's zero. The ionisation energy is 2.695 − (−4.690) = 7.385 eV. The electron affinity is that less the gap, 7.385 − 2.035 = 5.350 eV.

At each point of the relaxation the driver returned the mean vacuum level and the held cores' mean potential, in eV.

| Point | Vacuum | Cores | Difference |
| --- | --- | --- | --- |
| 1 | 2.695 | −89.498 | 92.193 |
| 2 | 2.695 | −89.498 | 92.193 |

For both energies the error in eV is 0.204 for the inner cores' scatter, 0.000 for the last step of the relaxation and 0.000 for the mesh, which combine as √(0.204² + 0.000² + 0.000²) = 0.204, with the mesh's taken from (001). The slab's highest filled level lies 0.26 eV above the crystal's valence top. Within the atoms' spheres it is 58% Br p, 36% Ag d and 3% Cr d, with 24% on the 15% of the atoms that lie within 2.5 Å of the outermost. The slab's lowest empty level lies 0.15 eV above the crystal's conduction bottom. Within the atoms' spheres it is 74% Cr d and 21% Br p, with under 1% on the 15% of the atoms that lie within 2.5 Å of the outermost.

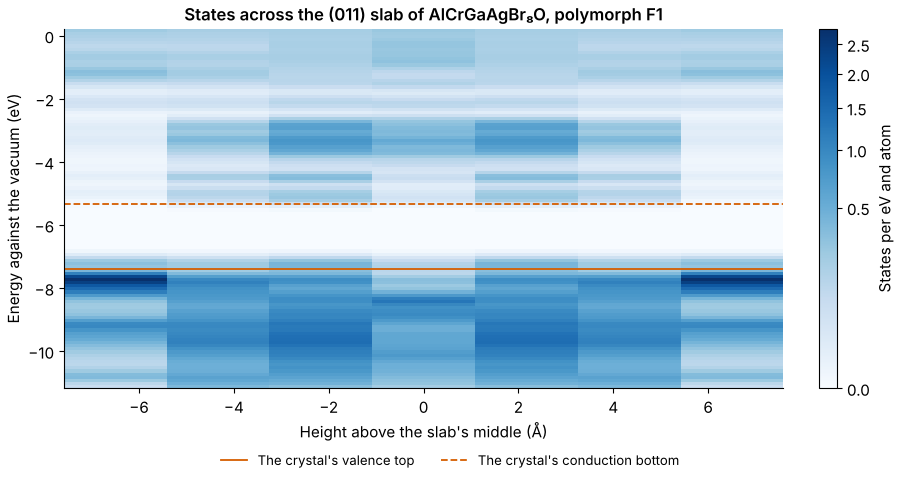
The density of states in slices across the (011) slab in r²SCAN+rVV10+U, counting only what lies within the atoms' spheres, with each atom shared between its two nearest slices. It comes from a 2×2×1 mesh with each level broadened by a Gaussian of 0.1 eV, so edges are blurred and a wide band can show false dips. The colour scale is stretched at its low end, so that faint states show.

These are the states per eV and atom near the edges, by slices of height in Å, for the upper half of the slab. Energies are in eV from the crystal's valence top.

| Energy | −1.1 to 1.1 | 1.1 to 3.3 | 3.3 to 5.4 | 5.4 to 7.6 |
| --- | --- | --- | --- | --- |
| −2.34 | 0.585 | 1.421 | 1.096 | 0.437 |
| −2.14 | 0.584 | 1.381 | 1.046 | 0.604 |
| −1.94 | 0.492 | 1.224 | 0.957 | 0.815 |
| −1.74 | 0.599 | 1.254 | 0.980 | 0.970 |
| −1.54 | 0.881 | 1.016 | 0.745 | 0.416 |
| −1.34 | 0.919 | 0.962 | 0.643 | 0.264 |
| −1.14 | 1.018 | 0.810 | 0.570 | 0.236 |
| −0.94 | 1.134 | 0.918 | 0.737 | 0.432 |
| −0.74 | 0.465 | 0.684 | 0.821 | 1.147 |
| −0.54 | 0.252 | 0.656 | 0.966 | 1.828 |
| −0.34 | 0.332 | 0.905 | 1.003 | 2.794 |
| −0.14 | 0.119 | 0.388 | 0.378 | 1.106 |
| 0.06 | 0.158 | 0.411 | 0.230 | 0.284 |
| 0.26 | 0.090 | 0.288 | 0.161 | 0.250 |
| 0.46 | 0.005 | 0.017 | 0.010 | 0.016 |
| 0.66 | 0.000 | 0.000 | 0.000 | 0.000 |
| 0.86 | 0.000 | 0.000 | 0.000 | 0.000 |
| 1.06 | 0.000 | 0.000 | 0.000 | 0.000 |
| 1.26 | 0.000 | 0.000 | 0.000 | 0.000 |
| 1.46 | 0.000 | 0.000 | 0.000 | 0.000 |
| 1.66 | 0.000 | 0.000 | 0.000 | 0.000 |
| 1.86 | 0.000 | 0.000 | 0.000 | 0.000 |
| 2.06 | 0.012 | 0.066 | 0.025 | 0.000 |
| 2.26 | 0.046 | 0.266 | 0.117 | 0.003 |
| 2.46 | 0.025 | 0.202 | 0.142 | 0.008 |
| 2.66 | 0.012 | 0.058 | 0.030 | 0.001 |
| 2.86 | 0.076 | 0.356 | 0.189 | 0.006 |
| 3.06 | 0.033 | 0.143 | 0.094 | 0.004 |
| 3.26 | 0.086 | 0.061 | 0.020 | 0.002 |
| 3.46 | 0.133 | 0.138 | 0.046 | 0.001 |
| 3.66 | 0.369 | 0.445 | 0.133 | 0.003 |
| 3.86 | 0.381 | 0.656 | 0.236 | 0.007 |
| 4.06 | 0.544 | 0.808 | 0.389 | 0.018 |
| 4.26 | 0.366 | 0.571 | 0.256 | 0.010 |
| 4.46 | 0.363 | 0.654 | 0.286 | 0.014 |

### The hybrid's correction

A semilocal functional usually puts a crystal's filled levels too high and its gap too narrow. The effect of the hybrid HSE06 is found on a thin slab of 52 atoms cut on (001) and relaxed in PET-OMat, and on the crystal. Each is run in both functionals at one geometry, cutoff (500 eV) and mesh, so that those errors cancel. The slab gives the move of the valence top against the vacuum, and the crystal the change of the gap. The hybrid has no U.

The thin slab in r²SCAN+rVV10+U, with its cycles, its levels at the two edges and its planar average:

```
       N       E                     dE             d eps       ncg     rms          rms(c)
DAV:   1    -0.706707418269E+03   -0.70671E+03   -0.10485E+01  1860   0.184E+01    0.483E+00
DAV:   2    -0.706548835105E+03    0.15858E+00   -0.10757E+00  2235   0.994E+00    0.423E+00
DAV:   3    -0.706537101506E+03    0.11734E-01   -0.31035E-01  2145   0.406E+00    0.420E+00
DAV:   4    -0.706545169595E+03   -0.80681E-02   -0.56627E-02  2190   0.157E+00    0.410E+00
DAV:   5    -0.706541742014E+03    0.34276E-02   -0.23012E-02  2265   0.831E-01    0.375E+00
DAV:   6    -0.706539878447E+03    0.18636E-02   -0.61955E-02  2130   0.233E+00    0.932E-01
DAV:   7    -0.706538457119E+03    0.14213E-02   -0.36416E-02  2115   0.170E+00    0.372E-01
DAV:   8    -0.706540187391E+03   -0.17303E-02   -0.11278E-02  2265   0.422E-01    0.546E-01
DAV:   9    -0.706540379888E+03   -0.19250E-03   -0.35826E-03  2220   0.196E-01    0.649E-01
DAV:  10    -0.706540357974E+03    0.21914E-04   -0.14752E-03  2100   0.992E-02    0.739E-01
DAV:  11    -0.706540781892E+03   -0.42392E-03   -0.60220E-04  1875   0.787E-02    0.118E+00
DAV:  12    -0.706539872960E+03    0.90893E-03   -0.66146E-04  2010   0.124E-01    0.505E-01
DAV:  13    -0.706539512094E+03    0.36087E-03   -0.38085E-04  1995   0.777E-02    0.166E-01
DAV:  14    -0.706539422569E+03    0.89525E-04   -0.13153E-04  1620   0.353E-02    0.127E-01
DAV:  15    -0.706539385520E+03    0.37049E-04   -0.51578E-05  1200   0.328E-02    0.737E-02
DAV:  16    -0.706539390046E+03   -0.45260E-05   -0.34210E-05  1200   0.299E-02
   1 F= -.70653939E+03 E0= -.70653939E+03  d E =-.222095E-70  mag=    12.0000

 spin component 1
 k-point     1 :       0.0000    0.0000    0.0000
  band No.  band energies     occupation 
    226      -3.6194      1.00000
    227      -3.5139      1.00000
    228      -3.5107      1.00000
    229      -1.4789      0.00000
    230      -1.4437      0.00000
    231      -1.3812      0.00000

−11.94 3.519; −11.44 3.519; −10.94 3.519; −10.44 3.519; −9.94 3.518; −9.44 3.518; −8.94 3.518; −8.44 3.517; −7.94 3.515; −7.44 3.502; −6.94 3.436; −6.44 3.093; −5.94 1.281; −5.44 −1.761; −4.94 −3.648; −4.44 −4.114; −3.94 −5.641; −3.44 −6.023; −2.94 −4.801; −2.44 −1.709; −1.94 −2.210; −1.44 −5.405; −0.94 −6.399; −0.44 −2.897; 0.06 −0.462; 0.56 −3.928; 1.06 −6.643; 1.56 −4.545; 2.06 −1.724; 2.56 −2.223; 3.06 −5.623; 3.56 −5.787; 4.06 −5.470; 4.56 −3.894; 5.06 −3.273; 5.56 −1.212; 6.06 2.042; 6.56 3.235; 7.06 3.464; 7.56 3.507; 8.06 3.516; 8.56 3.517; 9.06 3.518; 9.56 3.518; 10.06 3.518; 10.56 3.519; 11.06 3.519; 11.56 3.519; 12.06 3.519
```

The crystal in r²SCAN+rVV10+U:

```
       N       E                     dE             d eps       ncg     rms          rms(c)
DAV:   1    -0.707997182214E+03   -0.70800E+03   -0.10086E+01  3720   0.149E+01    0.455E+00
DAV:   2    -0.707897616262E+03    0.99566E-01   -0.97755E-01  4560   0.942E+00    0.423E+00
DAV:   3    -0.707896565529E+03    0.10507E-02   -0.23108E-01  4335   0.304E+00    0.431E+00
DAV:   4    -0.707901469261E+03   -0.49037E-02   -0.45331E-02  4470   0.866E-01    0.430E+00
DAV:   5    -0.707900955331E+03    0.51393E-03   -0.15766E-02  4560   0.438E-01    0.421E+00
DAV:   6    -0.707895395441E+03    0.55599E-02   -0.47112E-02  4320   0.169E+00    0.146E+00
DAV:   7    -0.707891591680E+03    0.38038E-02   -0.58214E-02  3990   0.202E+00    0.180E+00
DAV:   8    -0.707894464253E+03   -0.28726E-02   -0.15409E-02  4485   0.518E-01    0.411E-01
DAV:   9    -0.707894864490E+03   -0.40024E-03   -0.32880E-03  4395   0.190E-01    0.309E-01
DAV:  10    -0.707894980553E+03   -0.11606E-03   -0.11988E-03  4200   0.981E-02    0.392E-01
DAV:  11    -0.707895439882E+03   -0.45933E-03   -0.53714E-04  4005   0.815E-02    0.711E-01
DAV:  12    -0.707893652911E+03    0.17870E-02   -0.46310E-04  4110   0.139E-01    0.773E-01
DAV:  13    -0.707892638615E+03    0.10143E-02   -0.31214E-04  4200   0.118E-01    0.180E+00
DAV:  14    -0.707892151102E+03    0.48751E-03   -0.17075E-04  3195   0.622E-02    0.277E+00
DAV:  15    -0.707892047580E+03    0.10352E-03   -0.15987E-04  3315   0.707E-02    0.328E+00
DAV:  16    -0.707892150327E+03   -0.10275E-03   -0.15650E-04  3465   0.108E-01    0.276E+00
DAV:  17    -0.707893250915E+03   -0.11006E-02   -0.54063E-04  4095   0.165E-01    0.119E+00
DAV:  18    -0.707893276057E+03   -0.25142E-04   -0.21040E-04  4020   0.672E-02    0.118E+00
DAV:  19    -0.707893576889E+03   -0.30083E-03   -0.40181E-05  2640   0.364E-02    0.889E-01
DAV:  20    -0.707894110342E+03   -0.53345E-03   -0.22092E-05  2340   0.428E-02    0.410E-01
DAV:  21    -0.707894573460E+03   -0.46312E-03   -0.19940E-05  1995   0.414E-02    0.207E-02
DAV:  22    -0.707894738940E+03   -0.16548E-03   -0.49418E-05  2505   0.327E-02    0.133E-01
DAV:  23    -0.707894656419E+03    0.82521E-04   -0.10080E-05  1950   0.335E-02    0.649E-02
DAV:  24    -0.707894666428E+03   -0.10009E-04   -0.60024E-06  1950   0.201E-02
   1 F= -.70789467E+03 E0= -.70789467E+03  d E =-.147448E-63  mag=    12.0000

 spin component 1
 k-point     1 :       0.0000    0.0000    0.0000
  band No.  band energies     occupation 
    226      -0.1630      1.00000
    227      -0.1051      1.00000
    228      -0.0718      1.00000
    229       1.9952      0.00000
    230       2.0263      0.00000
    231       2.0903      0.00000
```

The thin slab in HSE06, with its cycles, its levels at the two edges and its planar average:

```
       N       E                     dE             d eps       ncg     rms          rms(c)
DAV:   1    -0.244493259441E+03   -0.24449E+03   -0.94512E+00  2160   0.349E+01    0.148E+01
DAV:   2    -0.244471621113E+03    0.21638E-01   -0.35687E+00  2070   0.138E+01    0.131E+01
DAV:   3    -0.244584878796E+03   -0.11326E+00   -0.19528E+00  2220   0.190E+01    0.594E+00
DAV:   4    -0.244393785075E+03    0.19109E+00   -0.99032E-01  2040   0.168E+01    0.447E+00
DAV:   5    -0.244464543906E+03   -0.70759E-01   -0.23893E-01  2250   0.298E+00    0.238E+00
DAV:   6    -0.244429389023E+03    0.35155E-01   -0.12598E-01  2040   0.577E+00    0.791E-01
DAV:   7    -0.244440936457E+03   -0.11547E-01   -0.49307E-02  2310   0.149E+00    0.956E-01
DAV:   8    -0.244425642238E+03    0.15294E-01   -0.25531E-02  2190   0.215E+00    0.476E-01
DAV:   9    -0.244427945184E+03   -0.23029E-02   -0.19064E-02  2220   0.150E+00    0.325E-01
DAV:  10    -0.244429897642E+03   -0.19525E-02   -0.27932E-03  2070   0.274E-01    0.318E-01
DAV:  11    -0.244427847027E+03    0.20506E-02   -0.15089E-03  2040   0.627E-01    0.161E-01
DAV:  12    -0.244427948194E+03   -0.10117E-03   -0.29264E-03  2190   0.618E-01    0.771E-02
DAV:  13    -0.244428085390E+03   -0.13720E-03   -0.34368E-04  1860   0.144E-01    0.713E-02
DAV:  14    -0.244428059289E+03    0.26101E-04   -0.68454E-05  2040   0.744E-02    0.497E-02
DAV:  15    -0.244428078328E+03   -0.19039E-04   -0.14569E-05  1200   0.313E-02    0.339E-02
DAV:  16    -0.244428090733E+03   -0.12405E-04   -0.49001E-05  1920   0.604E-02    0.100E-02
DAV:  17    -0.244428101979E+03   -0.11246E-04   -0.48444E-06  1170   0.331E-02    0.306E-03
DAV:  18    -0.244428116152E+03   -0.14173E-04   -0.18311E-06   900   0.136E-02    0.239E-03
DAV:  19    -0.244428140136E+03   -0.23984E-04   -0.20591E-06  1050   0.110E-02    0.163E-03
DAV:  20    -0.244428160275E+03   -0.20139E-04   -0.15482E-06  1050   0.776E-03    0.211E-03
DAV:  21    -0.244428166741E+03   -0.64663E-05   -0.69522E-07   960   0.609E-03    0.208E-03
DAV:  22    -0.244428174596E+03   -0.78551E-05   -0.43223E-07   900   0.649E-03    0.154E-03
DAV:  23    -0.244428203854E+03   -0.29258E-04   -0.74418E-07   960   0.104E-02    0.348E-03
DAV:  24    -0.244428208142E+03   -0.42879E-05   -0.54907E-07  1080   0.683E-03
   1 F= -.24442821E+03 E0= -.24442821E+03  d E =-.269043E-34  mag=    12.0000

 spin component 1
 k-point     1 :       0.0000    0.0000    0.0000
  band No.  band energies     occupation 
    226      -4.1809      1.00000
    227      -4.1303      1.00000
    228      -4.1248      1.00000
    229      -1.2466      0.00000
    230      -1.2047      0.00000
    231      -1.1433      0.00000

−11.94 3.530; −11.44 3.530; −10.94 3.530; −10.44 3.530; −9.94 3.530; −9.44 3.529; −8.94 3.529; −8.44 3.529; −7.94 3.526; −7.44 3.512; −6.94 3.444; −6.44 3.097; −5.94 1.283; −5.44 −1.768; −4.94 −3.652; −4.44 −4.124; −3.94 −5.647; −3.44 −6.028; −2.94 −4.813; −2.44 −1.737; −1.94 −2.227; −1.44 −5.424; −0.94 −6.411; −0.44 −2.901; 0.06 −0.455; 0.56 −3.937; 1.06 −6.660; 1.56 −4.565; 2.06 −1.741; 2.56 −2.238; 3.06 −5.630; 3.56 −5.797; 4.06 −5.472; 4.56 −3.897; 5.06 −3.281; 5.56 −1.214; 6.06 2.038; 6.56 3.240; 7.06 3.472; 7.56 3.518; 8.06 3.527; 8.56 3.529; 9.06 3.529; 9.56 3.530; 10.06 3.530; 10.56 3.530; 11.06 3.530; 11.56 3.530; 12.06 3.530
```

The crystal in HSE06:

```
       N       E                     dE             d eps       ncg     rms          rms(c)
DAV:   1    -0.244025228673E+03   -0.24403E+03   -0.82003E+00  4050   0.375E+01    0.129E+01
DAV:   2    -0.244091304667E+03   -0.66076E-01   -0.43202E+00  4155   0.155E+01    0.124E+01
DAV:   3    -0.244058211437E+03    0.33093E-01   -0.96927E-01  4290   0.112E+01    0.101E+01
DAV:   4    -0.244232507903E+03   -0.17430E+00   -0.71164E-01  3735   0.160E+01    0.678E+00
DAV:   5    -0.244105379561E+03    0.12713E+00   -0.44030E-01  3900   0.961E+00    0.478E+00
DAV:   6    -0.244057596343E+03    0.47783E-01   -0.41527E-01  3945   0.107E+01    0.167E+00
DAV:   7    -0.244090315766E+03   -0.32719E-01   -0.12582E-01  4365   0.185E+00    0.141E+00
DAV:   8    -0.244046577594E+03    0.43738E-01   -0.37775E-02  4020   0.368E+00    0.887E-01
DAV:   9    -0.244051415939E+03   -0.48383E-02   -0.34329E-02  4410   0.143E+00    0.597E-01
DAV:  10    -0.244054294265E+03   -0.28783E-02   -0.35047E-03  4530   0.403E-01    0.513E-01
DAV:  11    -0.244053968342E+03    0.32592E-03   -0.47134E-03  3885   0.137E+00    0.443E-01
DAV:  12    -0.244056572404E+03   -0.26041E-02   -0.59785E-03  4470   0.587E-01    0.397E-01
DAV:  13    -0.244053636185E+03    0.29362E-02   -0.13575E-03  4125   0.711E-01    0.216E-01
DAV:  14    -0.244053359118E+03    0.27707E-03   -0.39165E-03  4365   0.753E-01    0.737E-02
DAV:  15    -0.244053689606E+03   -0.33049E-03   -0.59883E-04  4230   0.135E-01    0.673E-02
DAV:  16    -0.244053750730E+03   -0.61124E-04   -0.10048E-04  3930   0.821E-02    0.820E-02
DAV:  17    -0.244053640718E+03    0.11001E-03   -0.33711E-05  2685   0.136E-01    0.523E-02
DAV:  18    -0.244053616437E+03    0.24280E-04   -0.13058E-04  4125   0.118E-01    0.167E-02
DAV:  19    -0.244053633923E+03   -0.17486E-04   -0.32607E-05  2535   0.721E-02    0.148E-02
DAV:  20    -0.244053637747E+03   -0.38238E-05   -0.25987E-05  2475   0.244E-02
   1 F= -.24405364E+03 E0= -.24405364E+03  d E =-.286298E-29  mag=    12.0000

 spin component 1
 k-point     1 :       0.0000    0.0000    0.0000
  band No.  band energies     occupation 
    226      -0.6963      1.00000
    227      -0.6715      1.00000
    228      -0.6461      1.00000
    229       2.2458      0.00000
    230       2.2857      0.00000
    231       2.3474      0.00000
```

| eV | r²SCAN+rVV10+U | HSE06 |
| --- | --- | --- |
| Slab (1×1×1): vacuum level | 3.519 | 3.530 |
| Slab: highest filled level | −3.511 | −4.125 |
| Slab: their difference | 7.030 | 7.655 |
| Crystal (2×1×1): highest filled level | −0.072 | −0.646 |
| Crystal: lowest empty level | 1.995 | 2.246 |
| Crystal: gap on that mesh | 2.067 | 2.892 |

HSE06 changes the ionisation energy by 7.655 − 7.030 = +0.625 eV, and the gap by +0.825 eV, to 2.86. The electron affinity therefore changes by −0.200 eV. These changes are applied to every face, which assumes that the thin slab's levels respond as the crystal's do. As a test, the thin slab's own gap goes from 2.032 to 2.878 eV, a change that differs from the crystal's by 0.021 eV. That is taken as the error of the shift, though it tests the gap and not the valence top alone.

### The alignment

| Face | Ionisation energy, r²SCAN+rVV10+U (eV) | Electron affinity (eV) | Ionisation energy, shifted by HSE06 (eV) | Electron affinity (eV) |
| --- | --- | --- | --- | --- |
| (001) | 7.06 | 5.02 | 7.68 | 4.82 |
| (010) | 6.56 | 4.52 | 7.18 | 4.32 |
| (011) | 7.38 | 5.35 | 8.01 | 5.15 |

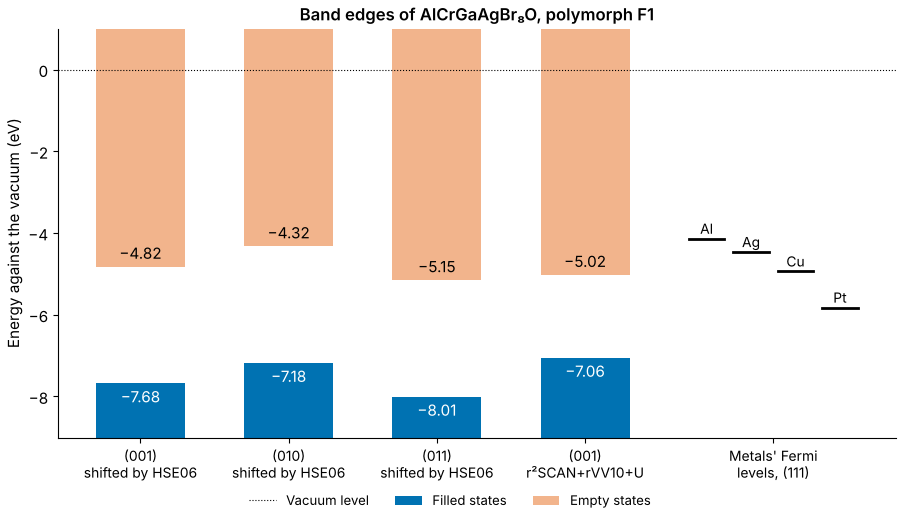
The band edges against the vacuum, face by face, beside the Fermi levels of metals as calculated in r²SCAN+rVV10.

In r²SCAN+rVV10+U the (001) slab has no state as much as 0.15 eV inside the crystal's gap, on its k-mesh.

By the Schottky–Mott rule a metal of work function Φ has a barrier of Φ less the affinity for electrons, and of the ionisation energy less Φ for holes. A negative barrier means that carriers spill in. Real interfaces have states of their own, which draw the barriers toward a common value. The metals' work functions come from (111) slabs, calculated in r²SCAN+rVV10 by the same method. For each, the Fermi level and the planar average were:

```
Al, 9 layers, 20×20×1 mesh

 E-fermi :   4.0038     XC(G=0):  -7.6679     alpha+bet : -9.9940

−14.64 8.146; −13.14 8.146; −11.64 8.032; −10.14 3.371; −8.64 −3.695; −7.14 −11.490; −5.64 3.044; −4.14 −6.661; −2.64 −9.401; −1.14 3.188; 0.36 −9.142; 1.86 −6.858; 3.36 3.047; 4.86 −11.383; 6.36 −4.547; 7.86 2.814; 9.36 −13.411; 10.86 7.278; 12.36 8.130; 13.86 8.147; 15.36 8.145
```

So Al has 8.146 − (4.004) = 4.14 eV.

```
Ag, 9 layers, 20×20×1 mesh

 E-fermi :   3.0705     XC(G=0):  -8.9833     alpha+bet : -6.3007

−15.12 7.538; −13.62 7.537; −12.12 7.489; −10.62 5.384; −9.12 −10.134; −7.62 −4.396; −6.12 2.654; −4.62 −13.264; −3.12 0.235; −1.62 −0.237; −0.12 −13.071; 1.38 2.918; 2.88 −5.026; 4.38 −9.917; 5.88 3.656; 7.38 −9.875; 8.88 −4.741; 10.38 3.585; 11.88 7.450; 13.38 7.536; 14.88 7.538
```

So Ag has 7.538 − (3.070) = 4.47 eV.

```
Cu, 10 layers, 22×22×1 mesh

 E-fermi :   1.7365     XC(G=0):  -9.4817     alpha+bet : -7.3724

−14.81 6.679; −13.31 6.674; −11.81 6.627; −10.31 4.255; −8.81 −5.879; −7.31 −8.695; −5.81 −1.137; −4.31 0.255; −2.81 −7.567; −1.31 −7.301; 0.19 0.661; 1.69 −1.623; 3.19 −9.003; 4.69 −5.147; 6.19 1.355; 7.69 −3.765; 9.19 −9.046; 10.69 5.743; 12.19 6.656; 13.69 6.675; 15.19 6.680
```

So Cu has 6.679 − (1.736) = 4.94 eV.

```
Pt, 9 layers, 20×20×1 mesh

 E-fermi :   4.3449     XC(G=0): -10.1580     alpha+bet : -9.2344

−14.69 10.172; −13.19 10.170; −11.69 10.127; −10.19 6.765; −8.69 −10.223; −7.19 −10.721; −5.69 3.965; −4.19 −12.144; −2.69 −10.215; −1.19 3.995; 0.31 −12.902; 1.81 −9.117; 3.31 3.831; 4.81 −13.684; 6.31 −8.427; 7.81 4.113; 9.31 −14.334; 10.81 9.616; 12.31 10.164; 13.81 10.171; 15.31 10.172
```

So Pt has 10.172 − (4.345) = 5.83 eV.

The barriers are those on (001) in the HSE06-shifted levels, whose ionisation energy is 7.68 eV and affinity 4.82 eV. Another face's differ as its edges do.

| Metal | Φ on (111) (eV) | Barrier for electrons (eV) | Barrier for holes (eV) |
| --- | --- | --- | --- |
| Al | 4.14 | −0.68 | 3.54 |
| Ag | 4.47 | −0.35 | 3.21 |
| Cu | 4.94 | 0.12 | 2.74 |
| Pt | 5.83 | 1.01 | 1.85 |

### Other orderings of this polymorph

#### F1-3

It stands for 33% of the weight at 300 K. For its crystal VASP printed:

```
 average (electrostatic) potential at core
       1-123.6551       2-123.7789       3-123.7120       4-123.6843       5 -82.6787
       6 -82.4971       7 -82.6285       8 -82.6138       9-103.5020      10-103.3758
      11-103.4218      12-103.4619      13-120.5519      14-120.5661      15-120.6447
      16-120.4984      17 -69.6336      18 -69.1845      19 -68.9193      20 -69.2322
      21 -69.3478      22 -69.6158      23 -69.3201      24 -68.9297      25 -69.3712
      26 -69.6762      27 -68.7886      28 -69.5237      29 -69.0794      30 -68.7541
      31 -69.6529      32 -69.0968      33 -69.5698      34 -69.3669      35 -68.6312
      36 -69.3048      37 -69.3758      38 -69.5919      39 -69.2342      40 -68.8886
      41 -69.3545      42 -69.6132      43 -68.7312      44 -69.3456      45 -69.0765
      46 -68.7990      47 -69.6366      48 -69.2608      49 -97.0776      50 -97.0463
      51 -97.0337      52 -97.0503

 spin component 1
 k-point     1 :       0.0000    0.0000    0.0000
  band No.  band energies     occupation 
    226      -0.1545      1.00000
    227      -0.0993      1.00000
    228      -0.0591      1.00000
    229       1.9919      0.00000
    230       2.0573      0.00000
    231       2.0907      0.00000

 spin component 1
 k-point     4 :       0.5000    0.5000    0.0000
  band No.  band energies     occupation 
    226      -0.1357      1.00000
    227      -0.0892      1.00000
    228      -0.0757      1.00000
    229       1.9700      0.00000
    230       2.0765      0.00000
    231       2.1420      0.00000
```

On this mesh its valence top is −0.059 eV, and its gap is 2.029 eV.

##### The (001) face of F1-3

The slab has 52 atoms in 1 repeat of the crystal, and as cut is 10.5 Å thick. No thicker one was run in DFT.

This is VASP's electrostatic energy of an electron, averaged over planes, on the slab's own zero. Each pair is a height above the slab's middle in Å and the energy in eV.

```
−11.93 3.440; −11.43 3.440; −10.93 3.440; −10.43 3.440; −9.93 3.440; −9.43 3.440; −8.93 3.439; −8.43 3.439; −7.93 3.436; −7.43 3.424; −6.93 3.358; −6.43 3.018; −5.93 1.231; −5.43 −1.821; −4.93 −3.669; −4.43 −4.306; −3.93 −5.732; −3.43 −5.919; −2.93 −4.845; −2.43 −1.740; −1.93 −2.165; −1.43 −5.348; −0.93 −6.408; −0.43 −2.946; 0.07 −0.415; 0.57 −3.837; 1.07 −6.620; 1.57 −4.593; 2.07 −1.738; 2.57 −2.099; 3.07 −5.429; 3.57 −5.688; 4.07 −5.528; 4.57 −3.952; 5.07 −3.149; 5.57 −1.109; 6.07 2.172; 6.57 3.299; 7.07 3.519; 7.57 3.562; 8.07 3.570; 8.57 3.572; 9.07 3.573; 9.57 3.573; 10.07 3.574; 10.57 3.574; 11.07 3.574; 11.57 3.574; 12.07 3.574
```

The vacuum level, read 1.5 Å from the cell's edge, is 3.440 eV below the slab and 3.574 above it. It changes by 0.000 eV over the next 0.7 Å inward.

VASP printed the potential at each atom's core, and the levels at the k-points of the slab's highest filled one and its lowest empty one:

```
 average (electrostatic) potential at core
       1-127.1697       2-127.1227       3-127.0935       4-127.1921       5 -86.1415
       6 -86.1363       7 -86.0703       8 -85.8903       9-106.9328      10-106.8562
      11-106.9510      12-106.8667      13-124.0180      14-123.9606      15-124.1521
      16-123.9414      17 -72.3033      18 -72.3346      19 -72.7681      20 -72.7565
      21 -73.0344      22 -72.8765      23 -72.7336      24 -72.5722      25 -73.1033
      26 -73.0605      27 -72.7014      28 -72.7916      29 -72.2650      30 -72.2308
      31 -73.1497      32 -73.1370      33 -73.1383      34 -73.0782      35 -72.2082
      36 -72.2573      37 -72.7615      38 -72.6957      39 -73.0329      40 -73.0212
      41 -72.4794      42 -72.4937      43 -72.8213      44 -72.8008      45 -72.5090
      46 -72.6984      47 -71.9545      48 -72.2477      49-100.5638      50-100.5389
      51-100.4828      52-100.4838

 spin component 1
 k-point     4 :       0.5000    0.5000    0.0000
  band No.  band energies     occupation 
    226      -3.5767      1.00000
    227      -3.5220      1.00000
    228      -3.4609      1.00000
    229      -1.4899      0.00000
    230      -1.3888      0.00000
    231      -1.3143      0.00000
```

The potential at each atom's core, in eV, is compared with that at the same site of the crystal. The atoms marked as inner give the shift between the two zeros, and the others show how far the face's influence reaches.

| Atom | Height (Å) | In the slab | In the crystal | Shift | Inner |
| --- | --- | --- | --- | --- | --- |
| Br 17 | −5.31 | −72.303 | −68.889 | −3.415 |  |
| Br 18 | −5.31 | −72.335 | −68.930 | −3.405 |  |
| Br 20 | −5.15 | −72.757 | −69.348 | −3.409 |  |
| Br 19 | −5.14 | −72.768 | −69.376 | −3.392 |  |
| Br 21 | −4.44 | −73.034 | −69.524 | −3.511 |  |
| Br 22 | −4.40 | −72.876 | −69.346 | −3.531 |  |
| Ga 13 | −4.07 | −124.018 | −120.566 | −3.452 |  |
| Ga 14 | −4.06 | −123.961 | −120.498 | −3.462 |  |
| Br 23 | −3.71 | −72.734 | −69.261 | −3.473 |  |
| Br 24 | −3.71 | −72.572 | −69.097 | −3.475 |  |
| Ag 49 | −3.26 | −100.564 | −97.078 | −3.486 |  |
| Ag 50 | −3.23 | −100.539 | −97.034 | −3.505 |  |
| Ga 15 | −3.12 | −124.152 | −120.645 | −3.507 |  |
| Al 5 | −3.09 | −86.141 | −82.629 | −3.513 |  |
| O 1 | −3.02 | −127.170 | −123.712 | −3.458 |  |
| O 2 | −3.01 | −127.123 | −123.655 | −3.468 |  |
| Br 25 | −2.06 | −73.103 | −69.634 | −3.470 | yes |
| Br 26 | −2.04 | −73.061 | −69.570 | −3.491 | yes |
| Br 27 | −1.26 | −72.701 | −69.234 | −3.467 | yes |
| Br 28 | −1.25 | −72.792 | −69.320 | −3.472 | yes |
| Cr 9 | −1.13 | −106.933 | −103.462 | −3.471 | yes |
| Cr 10 | −1.13 | −106.856 | −103.376 | −3.480 | yes |
| Br 29 | −0.88 | −72.265 | −68.789 | −3.476 | yes |
| Br 30 | −0.85 | −72.231 | −68.731 | −3.500 | yes |
| Br 31 | −0.76 | −73.150 | −69.653 | −3.497 | yes |
| Br 32 | −0.76 | −73.137 | −69.637 | −3.500 | yes |
| Br 33 | 0.79 | −73.138 | −69.676 | −3.462 | yes |
| Br 34 | 0.80 | −73.078 | −69.613 | −3.465 | yes |
| Br 35 | 0.88 | −72.208 | −68.754 | −3.454 | yes |
| Br 36 | 0.90 | −72.257 | −68.799 | −3.458 | yes |
| Cr 11 | 1.15 | −106.951 | −103.502 | −3.449 | yes |
| Cr 12 | 1.15 | −106.867 | −103.422 | −3.445 | yes |
| Br 37 | 1.28 | −72.761 | −69.305 | −3.457 | yes |
| Br 38 | 1.29 | −72.696 | −69.232 | −3.463 | yes |
| Br 39 | 2.06 | −73.033 | −69.616 | −3.417 | yes |
| Br 40 | 2.09 | −73.021 | −69.592 | −3.429 | yes |
| O 3 | 3.04 | −127.094 | −123.684 | −3.409 |  |
| O 4 | 3.07 | −127.192 | −123.779 | −3.413 |  |
| Al 6 | 3.11 | −86.136 | −82.679 | −3.458 |  |
| Al 7 | 3.12 | −86.070 | −82.614 | −3.457 |  |
| Ag 51 | 3.27 | −100.483 | −97.046 | −3.436 |  |
| Ag 52 | 3.29 | −100.484 | −97.050 | −3.434 |  |
| Br 41 | 3.72 | −72.479 | −69.076 | −3.403 |  |
| Br 42 | 3.75 | −72.494 | −69.079 | −3.414 |  |
| Al 8 | 4.03 | −85.890 | −82.497 | −3.393 |  |
| Ga 16 | 4.08 | −123.941 | −120.552 | −3.389 |  |
| Br 43 | 4.40 | −72.821 | −69.371 | −3.450 |  |
| Br 44 | 4.44 | −72.801 | −69.355 | −3.446 |  |
| Br 46 | 5.14 | −72.698 | −69.367 | −3.332 |  |
| Br 45 | 5.15 | −72.509 | −69.184 | −3.325 |  |
| Br 47 | 5.28 | −71.954 | −68.631 | −3.323 |  |
| Br 48 | 5.32 | −72.248 | −68.919 | −3.328 |  |

The 20 inner atoms' mean shift is −3.466 eV, with a scatter of 0.013 about a slope that, if it went on, would drop 0.07 eV from the middle to a side.

So the crystal's valence top lies at −0.059 + (−3.466) = −3.525 eV on the slab's zero. The ionisation energy is 3.507 − (−3.525) = 7.032 eV, as the mean of 6.96 below and 7.10 above. The electron affinity is that less the gap, 7.032 − 2.029 = 5.003 eV.

At each point of the relaxation the driver returned the mean vacuum level and the held cores' mean potential, in eV.

| Point | Vacuum | Cores | Difference |
| --- | --- | --- | --- |
| 1 | 3.510 | −79.619 | 83.129 |
| 2 | 3.507 | −79.612 | 83.119 |

For both energies the error in eV is 0.013 for the inner cores' scatter, 0.066 for the field inside and 0.010 for the last step of the relaxation, which combine as √(0.013² + 0.066² + 0.010²) = 0.068. The slab's highest filled level lies 0.06 eV above the crystal's valence top. Within the atoms' spheres it is 50% Br p, 45% Ag d and 3% Cr d, with 74% on the 62% of the atoms that lie within 2.5 Å of the outermost. The slab's lowest empty level lies 0.01 eV above the crystal's conduction bottom. Within the atoms' spheres it is 75% Cr d, 20% Br p and 2% Br s, with 2% on the 62% of the atoms that lie within 2.5 Å of the outermost.

These are the states per eV and atom near the edges, by slices of height in Å. Energies are in eV from the crystal's valence top.

| Energy | −5.3 to −3.2 | −3.2 to −1.1 | −1.1 to 1.1 | 1.1 to 3.2 | 3.2 to 5.3 |
| --- | --- | --- | --- | --- | --- |
| −2.34 | 0.928 | 1.046 | 0.987 | 1.033 | 0.984 |
| −2.14 | 1.005 | 1.268 | 1.197 | 1.201 | 1.014 |
| −1.94 | 0.867 | 1.062 | 0.867 | 1.031 | 0.890 |
| −1.74 | 0.565 | 0.852 | 0.882 | 0.941 | 0.672 |
| −1.54 | 0.523 | 0.760 | 0.789 | 0.770 | 0.515 |
| −1.34 | 0.793 | 0.819 | 0.680 | 0.716 | 0.604 |
| −1.14 | 1.283 | 0.899 | 0.672 | 0.831 | 1.128 |
| −0.94 | 1.375 | 0.788 | 0.720 | 0.745 | 1.143 |
| −0.74 | 1.242 | 0.850 | 0.675 | 0.806 | 1.475 |
| −0.54 | 0.584 | 0.545 | 0.514 | 0.607 | 0.791 |
| −0.34 | 0.278 | 0.455 | 0.628 | 0.467 | 0.403 |
| −0.14 | 0.420 | 0.603 | 0.812 | 0.573 | 0.402 |
| 0.06 | 0.174 | 0.203 | 0.264 | 0.308 | 0.298 |
| 0.26 | 0.003 | 0.004 | 0.008 | 0.014 | 0.014 |
| 0.46 | 0.000 | 0.000 | 0.000 | 0.000 | 0.000 |
| 0.66 | 0.000 | 0.000 | 0.000 | 0.000 | 0.000 |
| 0.86 | 0.000 | 0.000 | 0.000 | 0.000 | 0.000 |
| 1.06 | 0.000 | 0.000 | 0.000 | 0.000 | 0.000 |
| 1.26 | 0.000 | 0.000 | 0.000 | 0.000 | 0.000 |
| 1.46 | 0.000 | 0.000 | 0.000 | 0.000 | 0.000 |
| 1.66 | 0.000 | 0.000 | 0.000 | 0.000 | 0.000 |
| 1.86 | 0.000 | 0.018 | 0.032 | 0.018 | 0.000 |
| 2.06 | 0.005 | 0.229 | 0.407 | 0.225 | 0.004 |
| 2.26 | 0.006 | 0.213 | 0.393 | 0.223 | 0.004 |
| 2.46 | 0.002 | 0.036 | 0.081 | 0.054 | 0.002 |
| 2.66 | 0.020 | 0.234 | 0.453 | 0.269 | 0.018 |
| 2.86 | 0.021 | 0.213 | 0.348 | 0.174 | 0.012 |
| 3.06 | 0.001 | 0.008 | 0.012 | 0.006 | 0.000 |
| 3.26 | 0.002 | 0.003 | 0.003 | 0.001 | 0.000 |
| 3.46 | 0.080 | 0.192 | 0.237 | 0.104 | 0.015 |
| 3.66 | 0.245 | 0.630 | 1.000 | 0.539 | 0.069 |
| 3.86 | 0.241 | 0.613 | 1.037 | 0.609 | 0.058 |
| 4.06 | 0.207 | 0.475 | 0.743 | 0.413 | 0.075 |
| 4.26 | 0.368 | 0.477 | 0.718 | 0.467 | 0.271 |
| 4.46 | 0.422 | 0.411 | 0.404 | 0.216 | 0.169 |

#### F1-20

It stands for 14% of the weight at 300 K. For its crystal VASP printed:

```
 average (electrostatic) potential at core
       1-123.6653       2-123.7284       3-123.7957       4-123.7210       5 -82.4496
       6 -82.5026       7 -82.4671       8 -82.6760       9-103.4745      10-103.3801
      11-103.4356      12-103.5122      13-120.6360      14-120.7124      15-120.5017
      16-120.6992      17 -69.6032      18 -69.1930      19 -68.6334      20 -69.2411
      21 -69.3471      22 -69.5532      23 -69.3170      24 -68.6417      25 -69.5348
      26 -69.7286      27 -68.8052      28 -69.5094      29 -69.2791      30 -68.7657
      31 -69.6520      32 -69.0847      33 -69.5786      34 -69.1677      35 -68.6477
      36 -69.3319      37 -69.1727      38 -69.5762      39 -69.2463      40 -68.9047
      41 -69.5406      42 -69.7111      43 -68.7347      44 -69.3476      45 -69.2962
      46 -68.8025      47 -69.6810      48 -69.2604      49 -97.0695      50 -97.0718
      51 -97.0369      52 -97.0899

 spin component 1
 k-point     1 :       0.0000    0.0000    0.0000
  band No.  band energies     occupation 
    226      -0.1648      1.00000
    227      -0.1106      1.00000
    228      -0.0727      1.00000
    229       1.9828      0.00000
    230       2.0395      0.00000
    231       2.0816      0.00000

 spin component 1
 k-point     4 :       0.5000    0.5000    0.0000
  band No.  band energies     occupation 
    226      -0.1450      1.00000
    227      -0.1055      1.00000
    228      -0.0809      1.00000
    229       1.9587      0.00000
    230       2.0622      0.00000
    231       2.1331      0.00000
```

On this mesh its valence top is −0.073 eV, and its gap is 2.032 eV.

##### The (001) face of F1-20

The slab has 52 atoms in 1 repeat of the crystal, and as cut is 10.5 Å thick. No thicker one was run in DFT.

This is VASP's electrostatic energy of an electron, averaged over planes, on the slab's own zero. Each pair is a height above the slab's middle in Å and the energy in eV.

```
−11.93 3.507; −11.43 3.508; −10.93 3.508; −10.43 3.508; −9.93 3.508; −9.43 3.508; −8.93 3.508; −8.43 3.507; −7.93 3.505; −7.43 3.492; −6.93 3.426; −6.43 3.091; −5.93 1.328; −5.43 −1.744; −4.93 −3.646; −4.43 −4.187; −3.93 −5.710; −3.43 −6.062; −2.93 −4.806; −2.43 −1.701; −1.93 −2.224; −1.43 −5.451; −0.93 −6.412; −0.43 −2.892; 0.07 −0.479; 0.57 −3.936; 1.07 −6.627; 1.57 −4.502; 2.07 −1.709; 2.57 −2.270; 3.07 −5.697; 3.57 −5.952; 4.07 −5.486; 4.57 −3.916; 5.07 −3.265; 5.57 −1.110; 6.07 2.189; 6.57 3.288; 7.07 3.502; 7.57 3.544; 8.07 3.552; 8.57 3.553; 9.07 3.554; 9.57 3.554; 10.07 3.554; 10.57 3.554; 11.07 3.554; 11.57 3.554; 12.07 3.554
```

The vacuum level, read 1.5 Å from the cell's edge, is 3.508 eV below the slab and 3.554 above it. It changes by 0.000 eV over the next 0.7 Å inward.

VASP printed the potential at each atom's core, and the levels at the k-points of the slab's highest filled one and its lowest empty one:

```
 average (electrostatic) potential at core
       1-127.2413       2-127.1217       3-127.1939       4-127.1583       5 -85.9425
       6 -86.1812       7 -85.8791       8 -85.8923       9-106.9901      10-106.8614
      11-106.9057      12-106.9452      13-123.9490      14-124.1498      15-124.2041
      16-124.1925      17 -72.2937      18 -72.0171      19 -72.7364      20 -72.5585
      21 -73.0269      22 -72.8695      23 -72.7369      24 -72.5532      25 -73.0767
      26 -73.0534      27 -72.7265      28 -72.7994      29 -72.2946      30 -72.2295
      31 -73.1795      32 -73.1449      33 -73.2003      34 -73.2023      35 -72.2424
      36 -72.2848      37 -72.8087      38 -72.7218      39 -73.0104      40 -73.0357
      41 -72.7562      42 -72.7454      43 -73.0249      44 -73.0258      45 -72.5427
      46 -72.5524      47 -72.0058      48 -71.9970      49-100.5580      50-100.5328
      51-100.5428      52-100.5589

 spin component 1
 k-point     4 :       0.5000    0.5000    0.0000
  band No.  band energies     occupation 
    226      -3.6036      1.00000
    227      -3.5307      1.00000
    228      -3.5073      1.00000
    229      -1.5166      0.00000
    230      -1.4140      0.00000
    231      -1.3379      0.00000
```

The potential at each atom's core, in eV, is compared with that at the same site of the crystal. The atoms marked as inner give the shift between the two zeros, and the others show how far the face's influence reaches.

| Atom | Height (Å) | In the slab | In the crystal | Shift | Inner |
| --- | --- | --- | --- | --- | --- |
| Br 17 | −5.34 | −72.294 | −68.905 | −3.389 |  |
| Br 18 | −5.28 | −72.017 | −68.642 | −3.375 |  |
| Br 20 | −5.13 | −72.558 | −69.173 | −3.386 |  |
| Br 19 | −5.12 | −72.736 | −69.347 | −3.389 |  |
| Br 21 | −4.45 | −73.027 | −69.509 | −3.517 |  |
| Br 22 | −4.39 | −72.870 | −69.348 | −3.522 |  |
| Ga 13 | −4.07 | −123.949 | −120.502 | −3.447 |  |
| Al 5 | −4.01 | −85.942 | −82.503 | −3.440 |  |
| Br 23 | −3.73 | −72.737 | −69.260 | −3.477 |  |
| Br 24 | −3.69 | −72.553 | −69.085 | −3.469 |  |
| Ag 49 | −3.27 | −100.558 | −97.070 | −3.489 |  |
| Ag 50 | −3.25 | −100.533 | −97.037 | −3.496 |  |
| Ga 14 | −3.13 | −124.150 | −120.636 | −3.514 |  |
| Al 6 | −3.09 | −86.181 | −82.676 | −3.505 |  |
| O 1 | −3.05 | −127.241 | −123.796 | −3.446 |  |
| O 2 | −3.01 | −127.122 | −123.665 | −3.456 |  |
| Br 25 | −2.08 | −73.077 | −69.603 | −3.474 | yes |
| Br 26 | −2.04 | −73.053 | −69.579 | −3.475 | yes |
| Br 27 | −1.27 | −72.727 | −69.246 | −3.480 | yes |
| Br 28 | −1.26 | −72.799 | −69.317 | −3.482 | yes |
| Cr 9 | −1.14 | −106.990 | −103.512 | −3.478 | yes |
| Cr 10 | −1.13 | −106.861 | −103.380 | −3.481 | yes |
| Br 29 | −0.89 | −72.295 | −68.805 | −3.489 | yes |
| Br 30 | −0.86 | −72.230 | −68.735 | −3.495 | yes |
| Br 31 | −0.78 | −73.180 | −69.681 | −3.499 | yes |
| Br 32 | −0.77 | −73.145 | −69.652 | −3.493 | yes |
| Br 33 | 0.77 | −73.200 | −69.729 | −3.472 | yes |
| Br 34 | 0.79 | −73.202 | −69.711 | −3.491 | yes |
| Br 35 | 0.88 | −72.242 | −68.766 | −3.477 | yes |
| Br 36 | 0.90 | −72.285 | −68.802 | −3.482 | yes |
| Cr 11 | 1.15 | −106.906 | −103.436 | −3.470 | yes |
| Cr 12 | 1.15 | −106.945 | −103.475 | −3.471 | yes |
| Br 37 | 1.27 | −72.809 | −69.332 | −3.477 | yes |
| Br 38 | 1.29 | −72.722 | −69.241 | −3.481 | yes |
| Br 39 | 2.07 | −73.010 | −69.553 | −3.457 | yes |
| Br 40 | 2.09 | −73.036 | −69.576 | −3.460 | yes |
| O 3 | 3.05 | −127.194 | −123.728 | −3.466 |  |
| O 4 | 3.05 | −127.158 | −123.721 | −3.437 |  |
| Ga 15 | 3.13 | −124.204 | −120.712 | −3.492 |  |
| Ga 16 | 3.14 | −124.192 | −120.699 | −3.493 |  |
| Ag 51 | 3.28 | −100.543 | −97.072 | −3.471 |  |
| Ag 52 | 3.28 | −100.559 | −97.090 | −3.469 |  |
| Br 41 | 3.73 | −72.756 | −69.296 | −3.460 |  |
| Br 42 | 3.75 | −72.745 | −69.279 | −3.466 |  |
| Al 7 | 4.03 | −85.879 | −82.450 | −3.429 |  |
| Al 8 | 4.03 | −85.892 | −82.467 | −3.425 |  |
| Br 43 | 4.42 | −73.025 | −69.535 | −3.490 |  |
| Br 44 | 4.47 | −73.026 | −69.541 | −3.485 |  |
| Br 45 | 5.12 | −72.543 | −69.168 | −3.375 |  |
| Br 46 | 5.16 | −72.552 | −69.193 | −3.359 |  |
| Br 48 | 5.30 | −71.997 | −68.633 | −3.364 |  |
| Br 47 | 5.30 | −72.006 | −68.648 | −3.358 |  |

The 20 inner atoms' mean shift is −3.479 eV, with a scatter of 0.009 about a slope that, if it went on, would drop 0.02 eV from the middle to a side.

So the crystal's valence top lies at −0.073 + (−3.479) = −3.552 eV on the slab's zero. The ionisation energy is 3.531 − (−3.552) = 7.083 eV, as the mean of 7.06 below and 7.11 above. The electron affinity is that less the gap, 7.083 − 2.032 = 5.051 eV.

At each point of the relaxation the driver returned the mean vacuum level and the held cores' mean potential, in eV.

| Point | Vacuum | Cores | Difference |
| --- | --- | --- | --- |
| 1 | 3.534 | −79.645 | 83.179 |
| 2 | 3.531 | −79.636 | 83.167 |

For both energies the error in eV is 0.009 for the inner cores' scatter, 0.021 for the field inside and 0.012 for the last step of the relaxation, which combine as √(0.009² + 0.021² + 0.012²) = 0.026. The slab's highest filled level lies 0.04 eV above the crystal's valence top. Within the atoms' spheres it is 50% Br p, 44% Ag d and 3% Cr d, with 72% on the 62% of the atoms that lie within 2.5 Å of the outermost. The slab's lowest empty level lies 0.00 eV above the crystal's conduction bottom. Within the atoms' spheres it is 75% Cr d, 20% Br p and 2% Br s, with 2% on the 62% of the atoms that lie within 2.5 Å of the outermost.

These are the states per eV and atom near the edges, by slices of height in Å. Energies are in eV from the crystal's valence top.

| Energy | −5.3 to −3.2 | −3.2 to −1.1 | −1.1 to 1.1 | 1.1 to 3.2 | 3.2 to 5.3 |
| --- | --- | --- | --- | --- | --- |
| −2.36 | 0.971 | 1.034 | 0.939 | 1.034 | 0.992 |
| −2.16 | 1.011 | 1.211 | 1.187 | 1.245 | 1.058 |
| −1.96 | 0.940 | 1.109 | 0.914 | 1.123 | 0.992 |
| −1.76 | 0.645 | 0.925 | 0.891 | 0.899 | 0.636 |
| −1.56 | 0.517 | 0.753 | 0.800 | 0.763 | 0.521 |
| −1.36 | 0.627 | 0.741 | 0.707 | 0.766 | 0.654 |
| −1.16 | 1.166 | 0.864 | 0.664 | 0.845 | 1.124 |
| −0.96 | 1.143 | 0.764 | 0.711 | 0.714 | 0.959 |
| −0.76 | 1.510 | 0.853 | 0.706 | 0.835 | 1.528 |
| −0.56 | 0.779 | 0.615 | 0.558 | 0.633 | 0.916 |
| −0.36 | 0.359 | 0.444 | 0.577 | 0.455 | 0.391 |
| −0.16 | 0.382 | 0.571 | 0.817 | 0.563 | 0.397 |
| 0.04 | 0.297 | 0.326 | 0.339 | 0.313 | 0.296 |
| 0.24 | 0.013 | 0.013 | 0.012 | 0.011 | 0.011 |
| 0.44 | 0.000 | 0.000 | 0.000 | 0.000 | 0.000 |
| 0.64 | 0.000 | 0.000 | 0.000 | 0.000 | 0.000 |
| 0.84 | 0.000 | 0.000 | 0.000 | 0.000 | 0.000 |
| 1.04 | 0.000 | 0.000 | 0.000 | 0.000 | 0.000 |
| 1.24 | 0.000 | 0.000 | 0.000 | 0.000 | 0.000 |
| 1.44 | 0.000 | 0.000 | 0.000 | 0.000 | 0.000 |
| 1.64 | 0.000 | 0.000 | 0.000 | 0.000 | 0.000 |
| 1.84 | 0.000 | 0.013 | 0.021 | 0.010 | 0.000 |
| 2.04 | 0.004 | 0.198 | 0.358 | 0.198 | 0.003 |
| 2.24 | 0.005 | 0.231 | 0.433 | 0.247 | 0.005 |
| 2.44 | 0.002 | 0.060 | 0.090 | 0.040 | 0.001 |
| 2.64 | 0.016 | 0.218 | 0.387 | 0.210 | 0.016 |
| 2.84 | 0.022 | 0.216 | 0.413 | 0.245 | 0.018 |
| 3.04 | 0.002 | 0.019 | 0.026 | 0.010 | 0.001 |
| 3.24 | 0.000 | 0.001 | 0.003 | 0.003 | 0.001 |
| 3.44 | 0.037 | 0.120 | 0.212 | 0.177 | 0.063 |
| 3.64 | 0.146 | 0.586 | 0.909 | 0.565 | 0.136 |
| 3.84 | 0.223 | 0.675 | 1.040 | 0.634 | 0.133 |
| 4.04 | 0.182 | 0.530 | 0.849 | 0.709 | 0.300 |
| 4.24 | 0.062 | 0.356 | 0.749 | 0.610 | 0.192 |
| 4.44 | 0.258 | 0.351 | 0.517 | 0.373 | 0.105 |

Over the lowest such faces of the orderings F1-7, F1-3 and F1-20, which stand for 97% of the weight at 300 K, the ionisation energy averages 7.68 eV with a spread of 0.02, and the affinity 4.82 eV with a spread of 0.02, with the same correction from HSE06 for each. The weighted means are (0.497 × 7.682 + 0.333 × 7.657 + 0.140 × 7.708)/0.970 = 7.677 and (0.497 × 4.822 + 0.333 × 4.803 + 0.140 × 4.851)/0.970 = 4.820 eV.

### Wall times

VASP, r²SCAN+rVV10+U: the crystal of 52 atoms on a 2×2×2 mesh took 118 minutes on a machine with 16 CPU cores. VASP, HSE06 and r²SCAN+rVV10+U together: the crystal of 52 atoms on a 2×1×1 mesh took 78 minutes on half of a machine with 60 CPU cores. VASP, HSE06 and r²SCAN+rVV10+U together: the thin slab of 52 atoms on a 1×1×1 mesh took 50 minutes on half of a machine with 60 CPU cores.

### Result

On (001), the lowest of the faces that give band edges in DFT, the ionisation energy is 7.68 ± 0.03 eV and the electron affinity 4.82 ± 0.03 eV in the HSE06-shifted levels, with a gap of 2.86 eV. The error in eV is 0.009 for the inner cores' scatter, 0.018 for the last step of the relaxation, 0.000 for the mesh and 0.021 for the hybrid's shift, which combine as √(0.009² + 0.018² + 0.000² + 0.021²) = 0.029, and leaves out the functional's own. In r²SCAN+rVV10+U they are 7.06 and 5.02 eV. In the HSE06-shifted levels they are 7.18 and 4.32 eV on (010) and 8.01 and 5.15 eV on (011).

By the Schottky–Mott rule, which ignores the interface's own states, the barrier for electrons from Al is none, and that for holes from Pt is 1.85 eV. Water's redox levels weren't simulated, so nothing is claimed about splitting it.

### Limits

The faces are clean and in vacuum. Water, adsorbates or another termination add dipoles, which would move these levels. Spin–orbit coupling is left out, and would move an edge that lies on a heavy element. An edge that lies in a shell with a U moves with that U, whose own error isn't in the bar, and multiplets are left out.

## Adsorption of small molecules on AlCrGaAgBr₈O, polymorph F1

### Set-up

The slabs are cut from F1-7, the ordering of polymorph F1 that stands for the most weight at 300 K, 50%. Its indices are those of the surface energies.

The adsorption energy is E = E_both − E_slab − E_molecule, which is negative where the molecule binds. It bears on how the crystal takes to air, and on its use as a sensor or a catalyst.

The face is (001), on its best cut. It is in a slab of 52 atoms whose surface cell is 9.28 by 13.24 Å at 84.3°, with one molecule in it. The sites are searched in PET-MAD, an open machine-learned potential trained on r²SCAN, with the D3 dispersion correction added. D3 alone treats Cr as Cu. In each try the molecule is turned at random, lowered at a random place until it touches, and relaxed together with 16 of the slab's atoms. Those over 4 Å under the top are held. So are the magnetic atoms and their nearest neighbours, out to 1.15 times each one's shortest distance, where PET-OMat had relaxed them, since PET-MAD has no spin. Any binding to them is therefore unsure, in either direction. Water is also started split, as OH and H. A molecule counts as split if its own bonds have changed. After each try the molecule is taken away and the face relaxed again. If that lies over 0.05 eV under the clean face, the molecule has also set off a change of the face, and E_slab is the changed face's energy. A try doesn't count if it gains over 6 eV, if it only swaps an H with the slab, or if the molecule or a piece of it ends over 4.5 Å from the slab.

### The search

PET-MAD returned −218.4020 eV for the clean slab, and the following for the molecules alone.

| Molecule | Energy (eV) | Bonds (Å) |
| --- | --- | --- |
| H₂O | −15.3019 | O–H 0.96, O–H 0.96 |
| CO₂ | −24.7570 | C–O 1.16, C–O 1.16 |
| CO | −16.0395 | O–C 1.13 |
| NH₃ | −20.7768 | N–H 1.01, N–H 1.01, N–H 1.01 |

#### H₂O

The contacts are the shortest distance from each of the molecule's elements to the slab, and name the molecule's atom first. The height is its mean above the face's outermost atom.

| Started | Ended | Energy (eV) | E_slab (eV) | Adsorption energy (eV) | Its bonds (Å) | Closest contacts (Å) | Height (Å) | Face's largest move (Å) | Counts |
| --- | --- | --- | --- | --- | --- | --- | --- | --- | --- |
| whole | whole | −234.4306 | −218.4020 | −0.727 | O–H 0.97, O–H 0.98 | O–Al 1.99, H–Br 2.35 | −0.37 | 1.36 | yes |
| split | whole | −234.2919 | −218.4020 | −0.588 | O–H 0.97, O–H 0.98 | O–Al 1.97, H–Br 2.32 | −0.63 | 1.50 | yes |
| split | whole | −234.2759 | −218.4020 | −0.572 | O–H 0.96, O–H 0.98 | O–Al 2.01, H–Br 2.32 | −0.15 | 1.07 | yes |
| whole | whole | −234.2660 | −218.4020 | −0.562 | O–H 0.97, O–H 0.97 | O–Al 2.07, H–Br 2.55 | 0.09 | 0.45 | yes |
| whole | whole | −234.2018 | −218.4020 | −0.498 | O–H 0.96, O–H 0.97 | O–Al 2.09, H–Al 2.61 | 0.17 | 0.51 | yes |
| whole | whole | −234.1761 | −218.4020 | −0.472 | O–H 0.96, O–H 0.96 | O–Ga 2.36, H–Ga 2.74 | 0.74 | 0.42 | yes |
| whole | whole | −234.1754 | −218.4020 | −0.471 | O–H 0.96, O–H 0.97 | O–Ga 2.35, H–Ga 2.75 | 0.75 | 0.42 | yes |
| split | whole | −234.1591 | −218.4020 | −0.455 | O–H 0.97, O–H 0.98 | O–Al 2.05, H–Br 2.34 | −0.08 | 1.35 | yes |
| whole | whole | −233.8996 | −218.4020 | −0.196 | O–H 0.96, O–H 0.96 | H–Br 2.60, O–Br 3.13 | 1.44 | 0.14 | yes |
| whole | whole | −233.8979 | −218.4020 | −0.194 | O–H 0.96, O–H 0.96 | H–Br 2.73, O–Br 3.32 | 1.43 | 0.09 | yes |
| split | whole | −233.8921 | −218.4020 | −0.188 | O–H 0.97, O–H 0.98 | O–Ga 2.00, H–Br 2.24 | −1.84 | 1.95 | yes |
| split | whole | −233.8835 | −218.4020 | −0.180 | O–H 0.96, O–H 0.96 | H–Br 2.87, O–Ag 2.93 | 0.91 | 0.23 | yes |
| whole | whole | −233.8524 | −218.4020 | −0.148 | O–H 0.96, O–H 0.96 | H–Br 2.72, O–Br 3.58 | 2.31 | 0.08 | yes |
| whole | whole | −233.8327 | −218.4020 | −0.129 | O–H 0.96, O–H 0.96 | H–Br 2.88, O–Br 3.43 | 2.17 | 0.10 | yes |
| split | whole | −233.8280 | −218.4020 | −0.124 | O–H 0.96, O–H 0.96 | H–Br 3.12, O–Br 3.71 | 1.79 | 0.11 | yes |
| whole | whole | −233.8208 | −218.4020 | −0.117 | O–H 0.96, O–H 0.96 | H–Br 2.86, O–Br 3.66 | 1.58 | 0.12 | yes |
| split | whole | −233.8184 | −218.4020 | −0.114 | O–H 0.96, O–H 0.96 | H–Br 3.11, O–Br 3.64 | 2.34 | 0.31 | yes |
| whole | whole | −233.8156 | −218.4020 | −0.112 | O–H 0.96, O–H 0.96 | H–Br 2.84, O–Br 3.62 | 2.64 | 0.09 | yes |
| whole | whole | −233.8085 | −218.4020 | −0.105 | O–H 0.96, O–H 0.96 | H–Br 3.15, O–Br 3.66 | 2.54 | 0.24 | yes |
| whole | whole | −233.8016 | −218.4020 | −0.098 | O–H 0.96, O–H 0.96 | H–Br 2.80, O–Br 3.69 | 3.14 | 0.04 | yes |
| whole | whole | −233.8004 | −218.4020 | −0.096 | O–H 0.96, O–H 0.96 | H–Br 2.68, O–Br 3.61 | 2.93 | 0.04 | yes |
| split | split | −233.7664 | −218.4020 | −0.062 | O–H 0.96 | H–Br 1.44, O–Al 1.72 | −1.67 | 2.71 | yes |
| split | whole | −233.7642 | −218.4020 | −0.060 | O–H 0.96, O–H 0.96 | H–Br 2.89, O–Br 3.70 | 1.88 | 1.33 | yes, though still falling |
| split | split | −233.7513 | −218.4020 | −0.047 | O–H 0.96 | H–Br 1.46, O–Al 1.78 | −0.61 | 1.10 | yes |
| split | split | −233.3052 | −218.4020 | 0.399 | O–H 0.97 | H–Br 1.42, O–Ga 1.81 | −1.82 | 2.91 | yes |
| split | split | −233.1392 | −218.4020 | 0.565 | O–H 0.96 | H–Br 1.43, O–Al 1.85 | −0.57 | 1.56 | yes |
| split | split | −229.3713 | −218.4020 | 4.333 | O–H 0.97 | H–Br 1.47, O–Br 2.22 | 0.01 | 0.23 | yes |
| split | split | −227.7664 | −218.4020 | 5.938 | O–H 0.98 | O–Br 2.13, H–Br 2.23 | −0.12 | 0.12 | yes, though still falling |

#### CO₂

| Started | Ended | Energy (eV) | E_slab (eV) | Adsorption energy (eV) | Its bonds (Å) | Closest contacts (Å) | Height (Å) | Face's largest move (Å) | Counts |
| --- | --- | --- | --- | --- | --- | --- | --- | --- | --- |
| whole | whole | −243.5203 | −218.4020 | −0.361 | C–O 1.16, C–O 1.16 | O–Al 3.28, C–Br 3.46 | 1.72 | 0.19 | yes |
| whole | whole | −243.5093 | −218.4020 | −0.350 | C–O 1.16, C–O 1.16 | O–Ga 3.33, C–Br 3.35 | 1.68 | 0.17 | yes |
| whole | whole | −243.4845 | −218.4020 | −0.325 | C–O 1.16, C–O 1.16 | C–Br 3.36, O–Br 3.46 | 1.86 | 0.10 | yes |
| whole | whole | −243.4768 | −218.4020 | −0.318 | C–O 1.16, C–O 1.16 | O–Al 3.39, C–Br 3.49 | 1.49 | 0.16 | yes |
| whole | whole | −243.4615 | −218.4020 | −0.303 | C–O 1.16, C–O 1.16 | O–Br 3.49, C–Br 3.73 | 2.81 | 0.06 | yes |
| whole | whole | −243.4564 | −218.4020 | −0.297 | C–O 1.16, C–O 1.16 | C–Br 3.51, O–Br 3.52 | 2.67 | 0.08 | yes |
| whole | whole | −243.4491 | −218.4020 | −0.290 | C–O 1.16, C–O 1.16 | C–Br 3.49, O–Br 3.64 | 2.38 | 0.15 | yes |
| whole | whole | −243.4399 | −218.4020 | −0.281 | C–O 1.16, C–O 1.16 | O–Br 3.53, C–Br 3.86 | 2.10 | 0.09 | yes |
| whole | whole | −243.4356 | −218.4020 | −0.277 | C–O 1.16, C–O 1.16 | C–Br 3.47, O–Br 3.52 | 2.28 | 0.12 | yes |
| whole | whole | −243.4317 | −218.4020 | −0.273 | C–O 1.16, C–O 1.16 | O–Br 3.57, C–Br 3.65 | 3.39 | 0.04 | yes |
| whole | whole | −243.4266 | −218.4020 | −0.268 | C–O 1.16, C–O 1.16 | O–Br 3.45, C–Br 3.67 | 2.07 | 0.09 | yes |
| whole | whole | −243.4204 | −218.4020 | −0.261 | C–O 1.16, C–O 1.16 | O–Br 3.78, C–Br 3.87 | 3.33 | 0.10 | yes |
| whole | whole | −243.4176 | −218.4020 | −0.259 | C–O 1.16, C–O 1.16 | C–Br 3.42, O–Br 3.60 | 2.95 | 0.12 | yes |
| whole | whole | −243.4081 | −218.4020 | −0.249 | C–O 1.16, C–O 1.16 | O–Br 3.99, C–Br 4.24 | 3.82 | 0.06 | yes |

#### CO

| Started | Ended | Energy (eV) | E_slab (eV) | Adsorption energy (eV) | Its bonds (Å) | Closest contacts (Å) | Height (Å) | Face's largest move (Å) | Counts |
| --- | --- | --- | --- | --- | --- | --- | --- | --- | --- |
| whole | whole | −234.6618 | −218.4020 | −0.220 | O–C 1.13 | C–Ga 3.30, O–Br 4.10 | 1.52 | 0.21 | yes |
| whole | whole | −234.6008 | −218.4020 | −0.159 | O–C 1.13 | O–Br 3.55, C–Br 3.57 | 1.76 | 0.12 | yes |
| whole | whole | −234.5973 | −218.4020 | −0.156 | O–C 1.13 | C–Br 3.62, O–Br 3.69 | 1.90 | 0.06 | yes |
| whole | whole | −234.5774 | −218.4020 | −0.136 | O–C 1.13 | C–Br 3.58, O–Br 3.63 | 2.12 | 0.10 | yes |
| whole | whole | −234.5757 | −218.4020 | −0.134 | O–C 1.12 | O–Br 3.58, C–Br 3.73 | 1.62 | 0.10 | yes |
| whole | whole | −234.5700 | −218.4020 | −0.129 | O–C 1.13 | O–Br 3.73, C–Br 3.87 | 2.03 | 0.10 | yes |
| whole | whole | −234.5649 | −218.4020 | −0.123 | O–C 1.13 | O–Br 3.73, C–Br 3.74 | 2.30 | 0.11 | yes |
| whole | whole | −234.5591 | −218.4020 | −0.118 | O–C 1.13 | C–Br 3.68, O–Br 3.76 | 3.09 | 0.06 | yes |
| whole | whole | −234.5574 | −218.4020 | −0.116 | O–C 1.13 | C–Br 3.54, O–Br 3.65 | 2.72 | 0.09 | yes |
| whole | whole | −234.5502 | −218.4020 | −0.109 | O–C 1.13 | O–Br 3.59, C–Br 3.65 | 1.98 | 0.07 | yes |
| whole | whole | −234.5482 | −218.4020 | −0.107 | O–C 1.12 | C–Br 3.70, O–Br 3.70 | 2.99 | 0.07 | yes |
| whole | whole | −234.5390 | −218.4020 | −0.098 | O–C 1.13 | C–Br 3.64, O–Br 3.76 | 3.08 | 0.04 | yes |
| whole | whole | −234.5359 | −218.4020 | −0.094 | O–C 1.13 | C–Br 3.62, O–Br 3.63 | 3.33 | 0.06 | yes |
| whole | whole | −234.5250 | −218.4020 | −0.084 | O–C 1.13 | C–Br 3.79, O–Br 4.12 | 3.45 | 0.04 | yes |

#### NH₃

| Started | Ended | Energy (eV) | E_slab (eV) | Adsorption energy (eV) | Its bonds (Å) | Closest contacts (Å) | Height (Å) | Face's largest move (Å) | Counts |
| --- | --- | --- | --- | --- | --- | --- | --- | --- | --- |
| whole | whole | −240.2342 | −218.4020 | −1.055 | N–H 1.01, N–H 1.02, N–H 1.02 | N–Al 2.02, H–Br 2.47 | −0.18 | 1.38 | yes |
| whole | whole | −240.1125 | −218.4020 | −0.934 | N–H 1.01, N–H 1.02, N–H 1.02 | N–Al 2.08, H–Al 2.59 | 0.26 | 0.59 | yes |
| whole | whole | −240.1113 | −218.4020 | −0.933 | N–H 1.01, N–H 1.02, N–H 1.02 | N–Al 2.08, H–Al 2.59 | 0.20 | 0.57 | yes |
| whole | whole | −239.9750 | −218.4020 | −0.796 | N–H 1.01, N–H 1.02, N–H 1.02 | N–Ga 2.15, H–Ga 2.62 | 0.24 | 0.56 | yes |
| whole | whole | −239.3253 | −218.4020 | −0.146 | N–H 1.01, N–H 1.01, N–H 1.01 | H–Br 3.04, N–Br 3.70 | 1.97 | 0.13 | yes |
| whole | whole | −239.3170 | −218.4020 | −0.138 | N–H 1.01, N–H 1.01, N–H 1.01 | H–Br 2.91, N–Br 3.92 | 3.02 | 0.07 | yes |
| whole | whole | −239.3141 | −218.4020 | −0.135 | N–H 1.01, N–H 1.01, N–H 1.01 | H–Br 3.21, N–Br 3.86 | 3.03 | 0.22 | yes |
| whole | whole | −239.3122 | −218.4020 | −0.133 | N–H 1.01, N–H 1.01, N–H 1.01 | H–Br 3.22, N–Br 4.05 | 2.72 | 0.07 | yes |
| whole | whole | −239.3021 | −218.4020 | −0.123 | N–H 1.01, N–H 1.01, N–H 1.01 | H–Br 3.08, N–Br 3.60 | 2.73 | 0.22 | yes |
| whole | whole | −239.2995 | −218.4020 | −0.121 | N–H 1.01, N–H 1.01, N–H 1.01 | H–Br 3.21, N–Br 3.82 | 3.31 | 0.06 | yes |
| whole | whole | −239.2946 | −218.4020 | −0.116 | N–H 1.01, N–H 1.01, N–H 1.01 | H–Br 3.59, N–Br 3.65 | 2.57 | 0.14 | yes |
| whole | whole | −239.2900 | −218.4020 | −0.111 | N–H 1.01, N–H 1.01, N–H 1.01 | H–Br 3.27, N–Br 3.90 | 2.61 | 0.05 | yes |
| whole | whole | −239.2895 | −218.4020 | −0.111 | N–H 1.01, N–H 1.01, N–H 1.01 | H–Br 3.18, N–Br 3.92 | 3.23 | 0.05 | yes |
| whole | whole | −239.2591 | −218.4020 | −0.080 | N–H 1.01, N–H 1.01, N–H 1.01 | H–Br 2.98, N–Br 3.65 | 3.50 | 0.10 | yes |

For the most strongly bound try, NH₃, E = −240.2342 − (−218.4020) − (−20.7768) = −1.055 eV. The whole search took 4 minutes on a machine with 60 CPU cores.

### The check in DFT

These lowest tries are run as they are in r²SCAN+rVV10+U, with a dipole correction, a 600 eV cutoff and a 2×1×1 mesh. Forces remain, since DFT relaxes nothing here and the held atoms never moved. All the spins start parallel. No other order or filling of the orbitals was tried in the slabs. U is 2.3 eV on Cr, as calculated for this crystal. The crystal's cell and atoms were relaxed without U, and are kept. For the clean slab VASP printed:

```
       N       E                     dE             d eps       ncg     rms          rms(c)
DAV:   1    -0.706744569703E+03   -0.70674E+03   -0.88586E-04  2896   0.341E-01    0.189E-01
DAV:   2    -0.706744497705E+03    0.71997E-04   -0.42797E-04  2256   0.209E-01    0.189E-01
DAV:   3    -0.706744510778E+03   -0.13073E-04   -0.39296E-04  2712   0.732E-02    0.266E-01
DAV:   4    -0.706744571332E+03   -0.60554E-04   -0.10938E-04  2040   0.906E-02    0.334E-01
DAV:   5    -0.706744427029E+03    0.14430E-03   -0.60877E-05  1872   0.640E-02    0.242E-01
DAV:   6    -0.706744225918E+03    0.20111E-03   -0.59388E-05  1872   0.684E-02    0.760E-02
DAV:   7    -0.706744141635E+03    0.84283E-04   -0.38314E-05  1776   0.613E-02    0.991E-03
DAV:   8    -0.706744061146E+03    0.80489E-04   -0.32913E-05  1776   0.677E-02    0.595E-02
DAV:   9    -0.706744099654E+03   -0.38507E-04   -0.28926E-05  1776   0.565E-02
   1 F= -.70674410E+03 E0= -.70674410E+03  d E =-.801615E-76  mag=    12.0000

  FREE ENERGIE OF THE ION-ELECTRON SYSTEM (eV)
  ---------------------------------------------------
  free  energy   TOTEN  =      -706.74409965 eV

  energy  without entropy=     -706.74409965  energy(sigma->0) =     -706.74409965

 dipolmoment           0.000000      0.000000      0.033397 electrons x Angstroem
```

With NH₃:

```
       N       E                     dE             d eps       ncg     rms          rms(c)
DAV:   1    -0.727922958596E+03   -0.72792E+03   -0.77404E-04  3744   0.478E-01    0.762E-02
DAV:   2    -0.727922892234E+03    0.66361E-04   -0.23842E-04  2280   0.212E-01    0.844E-02
DAV:   3    -0.727922906816E+03   -0.14582E-04   -0.26467E-04  2552   0.804E-02    0.129E-01
DAV:   4    -0.727922905731E+03    0.10855E-05   -0.52469E-05  1960   0.991E-02    0.143E-01
DAV:   5    -0.727922921525E+03   -0.15795E-04   -0.37121E-05  1808   0.632E-02    0.168E-01
DAV:   6    -0.727922956977E+03   -0.35451E-04   -0.34958E-05  1808   0.540E-02    0.206E-01
DAV:   7    -0.727922977421E+03   -0.20445E-04   -0.30840E-05  1808   0.615E-02    0.223E-01
DAV:   8    -0.727923146231E+03   -0.16881E-03   -0.18512E-04  2184   0.789E-02    0.364E-01
DAV:   9    -0.727923139832E+03    0.63988E-05   -0.37716E-05  1824   0.618E-02
   1 F= -.72792314E+03 E0= -.72792314E+03  d E =-.361557E-17  mag=    12.0000

  FREE ENERGIE OF THE ION-ELECTRON SYSTEM (eV)
  ---------------------------------------------------
  free  energy   TOTEN  =      -727.92313983 eV

  energy  without entropy=     -727.92313983  energy(sigma->0) =     -727.92313983

 dipolmoment           0.000000      0.000000     -0.172896 electrons x Angstroem

 POSITION                                       TOTAL-FORCE (eV/Angst)
 -----------------------------------------------------------------------------------
      4.23315     12.81519     17.61423         0.025148     -0.085518     -0.025958
      2.67795      0.68614     18.84761        -0.013349      0.027253      0.183401
      1.54090      0.53073     17.67374        -0.094534     -0.019776      0.035040
      2.54428      0.55799     17.85191         0.102015      0.114859     -0.200329
      6.26653     10.17577      9.62838        -0.010671     -0.021709     -0.073530
      0.97991      3.60074      9.67421        -0.029103     -0.042173     -0.065141
      9.61635      9.77487     15.70356        -0.088283     -0.093226      0.009634
      4.33104      3.19468     15.75012         0.056384     -0.019588     -0.191288
      7.17066     11.34160      8.66917        -0.009334     -0.015568     -0.081884
      5.07629      8.89623      9.57794        -0.001253      0.003536     -0.021482
      5.46407      4.52936     15.79030        -0.036641     -0.057089      0.319788
      3.43895      2.08326     16.87799         0.043789      0.143747      0.236933
      6.65710     10.52635     11.54468         0.007594     -0.011672     -0.015549
      1.34951      3.94812     11.54957        -0.004217      0.036878     -0.224149
      9.24559      9.42320     13.82903        -0.015092     -0.024719     -0.013292
      3.94026      2.84587     13.83295         0.296467      0.018083      0.436024
      1.90872      4.81376      8.61131         0.011570     -0.019649     -0.037306
      8.99644      2.26535      9.56307         0.020605     -0.008863     -0.039241
      1.58397     11.11979     15.78259        -0.002384     -0.093028      0.263232
      8.62485      8.59951     16.74823         0.062864      0.148527      0.197960
      3.51939      3.81573      7.35571        -0.060689      0.043609      0.043978
      8.76550     10.41338      7.37997        -0.050853      0.034347      0.057475
      9.67966      6.19906      7.51532         0.033420     -0.014973      0.047997
      5.73653     12.76918      7.56695         0.018177     -0.021987      0.026077
      0.39741      0.49266      8.21859        -0.030748      0.013245      0.035838
      5.69918      7.10465      8.26880        -0.002189      0.002888      0.031329
      2.98737      9.59514      8.96608         0.023079      0.003015     -0.001605
      6.89926      3.02826      8.97958         0.050458     -0.019476      0.005164
      8.00034     12.47762     10.61121         0.084222      0.088016     -0.098089
      2.68362      5.92300     10.63410         0.068514      0.062984     -0.088530
      8.73283      9.08857     11.40801         0.036896     -0.078323     -0.162245
      3.44345      2.52435     11.42597        -0.004409     -0.076243     -0.171781
      4.66589     11.95236     11.80326        -0.134419      0.122947      0.097195
      8.62826      5.35216     11.81949        -0.125693      0.077395      0.101398
      5.25470      8.42280     11.89735        -0.051908     -0.122172     -0.032361
      9.25096      1.82478     11.92371        -0.047928     -0.112539     -0.017899
      1.34970     11.54212     13.44960         0.080445      0.210222     -0.125063
      5.33803      4.95310     13.48400         0.022799      0.157510     -0.319968
      1.96345      8.01402     13.56378         0.135893      0.035694      0.027146
      5.93369      1.42387     13.57160         0.173472     -0.103103     -0.095217
      7.15520     10.85247     13.95044        -0.039837      0.109440      0.120001
      1.86145      4.27956     13.97093        -0.213169     -0.041411      0.182587
      7.88458      7.48944     14.74154        -0.146508     -0.214226     -0.034818
      2.66369      0.95273     14.80586        -0.193816     -0.278606     -0.003352
      3.66568     10.44503     16.46087        -0.028353      0.061795     -0.053688
      7.64180      4.06212     16.37647        -0.017057      0.077372     -0.052739
      4.69138      6.37400     16.92812         0.001907     -0.004885     -0.047187
      9.92094     12.77574     17.17038         0.003822      0.036923     -0.122945
      5.38416      1.52349     18.18051        -0.020553      0.030792     -0.041070
      0.77327      7.17606     17.89802        -0.026030     -0.002921     -0.062958
      1.93798      3.61651     17.78188         0.025115     -0.029367     -0.047465
      7.02319      9.62793     17.99878         0.049309     -0.049194     -0.075395
      3.70780     12.36216      9.41575         0.012515      0.008515      0.000698
      7.72124      5.79381      9.42717         0.001322      0.011503     -0.005308
      2.24163      6.45757     15.68483         0.024769      0.081068      0.187963
      6.96978      1.39075     15.94671         0.026450     -0.080157      0.001973
 -----------------------------------------------------------------------------------
    total drift:                               -0.014666     -0.020954     -0.007591
```

For NH₃ alone:

```
  FREE ENERGIE OF THE ION-ELECTRON SYSTEM (eV)
  ---------------------------------------------------
  free  energy   TOTEN  =       -20.19720939 eV

  energy  without entropy=      -20.19720939  energy(sigma->0) =      -20.19720939
```

So E = −727.9231 − (−706.7441) − (−20.1972) = −0.982 eV, against PET-MAD's −1.055. The largest force on the molecule's atoms is 0.25 eV/Å.

With H₂O:

```
       N       E                     dE             d eps       ncg     rms          rms(c)
DAV:   1    -0.722524846259E+03   -0.72252E+03   -0.10489E+01  3820   0.178E+01    0.426E+00
DAV:   2    -0.722486173508E+03    0.38673E-01   -0.12660E+00  4480   0.101E+01    0.383E+00
DAV:   3    -0.722490040369E+03   -0.38669E-02   -0.28254E-01  4448   0.347E+00    0.384E+00
DAV:   4    -0.722495433034E+03   -0.53927E-02   -0.65914E-02  4448   0.129E+00    0.394E+00
DAV:   5    -0.722498773350E+03   -0.33403E-02   -0.22075E-02  4432   0.567E-01    0.473E+00
DAV:   6    -0.722485828574E+03    0.12945E-01   -0.15168E-01  3920   0.214E+00    0.807E-01
DAV:   7    -0.722491054274E+03   -0.52257E-02   -0.52232E-02  4472   0.103E+00    0.119E+00
DAV:   8    -0.722491617023E+03   -0.56275E-03   -0.13602E-02  4368   0.406E-01    0.147E+00
DAV:   9    -0.722491987619E+03   -0.37060E-03   -0.68370E-03  4160   0.291E-01    0.157E+00
DAV:  10    -0.722492218519E+03   -0.23090E-03   -0.40308E-03  4136   0.193E-01    0.175E+00
DAV:  11    -0.722492759843E+03   -0.54132E-03   -0.18620E-03  3480   0.179E-01    0.233E+00
DAV:  12    -0.722489946008E+03    0.28138E-02   -0.72624E-03  4072   0.224E-01    0.503E-01
DAV:  13    -0.722489853552E+03    0.92456E-04   -0.30957E-03  4024   0.235E-01    0.393E-01
DAV:  14    -0.722489949475E+03   -0.95923E-04   -0.11715E-03  3512   0.121E-01    0.406E-01
DAV:  15    -0.722489925320E+03    0.24155E-04   -0.50589E-04  2568   0.113E-01
   1 F= -.72248993E+03 E0= -.72248993E+03  d E =-.105566E-24  mag=    12.0000

  FREE ENERGIE OF THE ION-ELECTRON SYSTEM (eV)
  ---------------------------------------------------
  free  energy   TOTEN  =      -722.48992532 eV

  energy  without entropy=     -722.48992532  energy(sigma->0) =     -722.48992532

 dipolmoment           0.000000      0.000000      0.026136 electrons x Angstroem

 POSITION                                       TOTAL-FORCE (eV/Angst)
 -----------------------------------------------------------------------------------
      3.99209     12.90417     17.64048        -0.009870     -0.041426      0.020567
      1.39721      0.61888     17.65229        -0.021980      0.016295      0.033479
      6.26653     10.17577      9.62838        -0.009524     -0.020736     -0.072567
      0.97991      3.60074      9.67421        -0.033660     -0.047257     -0.087864
      9.61635      9.77487     15.70356         0.022149      0.026895      0.017796
      4.33104      3.19468     15.75012        -0.119441     -0.135958     -0.102858
      2.36332      0.63810     17.79266         0.130701      0.099513     -0.139998
      7.17066     11.34160      8.66917        -0.010732     -0.016214     -0.081015
      5.07629      8.89623      9.57794         0.001381      0.001300     -0.025461
      5.45400      4.53346     15.79552        -0.046830     -0.061624      0.298135
      3.37171      2.06774     16.83476         0.061938      0.173815      0.290817
      6.65710     10.52635     11.54468         0.011447     -0.012988     -0.024302
      1.34951      3.94812     11.54957         0.016742      0.039183     -0.209820
      9.24559      9.42320     13.82903        -0.026219     -0.049830     -0.021826
      3.94026      2.84587     13.83295         0.357322      0.075934      0.382354
      1.90872      4.81376      8.61131         0.007182     -0.029195     -0.031195
      8.99644      2.26535      9.56307         0.026050     -0.003426     -0.041243
      1.55935     11.14007     15.78829         0.032940     -0.068280      0.264889
      8.62654      8.60285     16.75333         0.038269      0.113198      0.204248
      3.51939      3.81573      7.35571        -0.052994      0.035149      0.034240
      8.76550     10.41338      7.37997        -0.048635      0.030566      0.054026
      9.67966      6.19906      7.51532         0.027193     -0.008858      0.036020
      5.73653     12.76918      7.56695         0.017187     -0.020874      0.021425
      0.39741      0.49266      8.21859        -0.028265      0.008451      0.022867
      5.69918      7.10465      8.26880        -0.002203      0.004604      0.021555
      2.98737      9.59514      8.96608         0.018510      0.005743     -0.007119
      6.89926      3.02826      8.97958         0.041942     -0.020993     -0.006785
      8.00034     12.47762     10.61121         0.080501      0.082035     -0.098501
      2.68362      5.92300     10.63410         0.072777      0.069762     -0.096052
      8.73283      9.08857     11.40801         0.035899     -0.073706     -0.158561
      3.44345      2.52435     11.42597        -0.003806     -0.072871     -0.192722
      4.66589     11.95236     11.80326        -0.131629      0.115134      0.095751
      8.62826      5.35216     11.81949        -0.132345      0.087329      0.100253
      5.25470      8.42280     11.89735        -0.045104     -0.115596     -0.031471
      9.25096      1.82478     11.92371        -0.052811     -0.123686     -0.022164
      1.34970     11.54212     13.44960         0.083411      0.208258     -0.090665
      5.33803      4.95310     13.48400         0.029764      0.173838     -0.274160
      1.96345      8.01402     13.56378         0.150099      0.045518      0.058720
      5.93369      1.42387     13.57160         0.159440     -0.103202     -0.161055
      7.15520     10.85247     13.95044        -0.041198      0.102959      0.127596
      1.86145      4.27956     13.97093        -0.217948     -0.013263      0.161253
      7.89006      7.48659     14.74636        -0.146088     -0.209059     -0.028982
      2.65885      0.94815     14.77104        -0.198410     -0.300819     -0.009183
      3.66054     10.59596     16.53920        -0.035191      0.020112     -0.051996
      7.62018      4.03823     16.39942        -0.021538      0.081954     -0.004243
      4.70429      6.38191     16.94775         0.020504     -0.032852     -0.070317
      9.91959     12.81300     17.18053        -0.003114      0.018270     -0.100881
      5.22802      1.25450     18.06646        -0.069140      0.023476     -0.027800
      0.79707      7.20284     17.90164        -0.037951      0.008096     -0.036424
      1.88202      3.62295     17.69251         0.023896     -0.048287     -0.035141
      7.02876      9.65215     17.98358         0.033750     -0.043456     -0.049928
      3.70780     12.36216      9.41575         0.009844      0.009547     -0.009003
      7.72124      5.79381      9.42717        -0.000572      0.013318     -0.015413
      2.26330      6.46373     15.69704         0.009649      0.063097      0.159865
      6.93397      1.38890     15.95504         0.026713     -0.078894      0.010860
 -----------------------------------------------------------------------------------
    total drift:                               -0.000642     -0.004369      0.079185
```

For H₂O alone:

```
  FREE ENERGIE OF THE ION-ELECTRON SYSTEM (eV)
  ---------------------------------------------------
  free  energy   TOTEN  =       -15.06444121 eV

  energy  without entropy=      -15.06444121  energy(sigma->0) =      -15.06444121
```

So E = −722.4899 − (−706.7441) − (−15.0644) = −0.681 eV, against PET-MAD's −0.727. The largest force on the molecule's atoms is 0.22 eV/Å.

With CO₂:

```
       N       E                     dE             d eps       ncg     rms          rms(c)
DAV:   1    -0.732155903373E+03   -0.73216E+03   -0.23771E-03  3672   0.665E-01    0.341E-01
DAV:   2    -0.732155766925E+03    0.13645E-03   -0.12041E-03  3664   0.322E-01    0.333E-01
DAV:   3    -0.732155677717E+03    0.89208E-04   -0.57655E-04  2928   0.163E-01    0.382E-01
DAV:   4    -0.732156178380E+03   -0.50066E-03   -0.28686E-04  2664   0.160E-01    0.787E-01
DAV:   5    -0.732155171016E+03    0.10074E-02   -0.28926E-04  2736   0.233E-01    0.348E-02
DAV:   6    -0.732155166424E+03    0.45920E-05   -0.29419E-04  2704   0.681E-02    0.672E-02
DAV:   7    -0.732155198586E+03   -0.32162E-04   -0.79582E-05  2088   0.820E-02    0.113E-01
DAV:   8    -0.732155282640E+03   -0.84054E-04   -0.34138E-05  1896   0.676E-02    0.184E-01
DAV:   9    -0.732155204334E+03    0.78306E-04   -0.28259E-05  1872   0.503E-02    0.124E-01
DAV:  10    -0.732155168830E+03    0.35504E-04   -0.23943E-05  1848   0.478E-02
   1 F= -.73215517E+03 E0= -.73215517E+03  d E =-.563431E-79  mag=    12.0000

  FREE ENERGIE OF THE ION-ELECTRON SYSTEM (eV)
  ---------------------------------------------------
  free  energy   TOTEN  =      -732.15516883 eV

  energy  without entropy=     -732.15516883  energy(sigma->0) =     -732.15516883

 dipolmoment           0.000000      0.000000     -0.028211 electrons x Angstroem

 POSITION                                       TOTAL-FORCE (eV/Angst)
 -----------------------------------------------------------------------------------
      4.55574      4.22155     19.75246        -0.031297      0.032647      0.035706
      6.26653     10.17577      9.62838        -0.011997     -0.027077     -0.052584
      0.97991      3.60074      9.67421        -0.027328     -0.036646     -0.119170
      9.61635      9.77487     15.70356         0.023314      0.091486      0.051540
      4.33104      3.19468     15.75012         0.029994     -0.045260      0.058722
      3.98804      4.88487     20.51041        -0.117933      0.123847      0.114184
      5.13779      3.55596     18.99835         0.146667     -0.150675     -0.184198
      7.17066     11.34160      8.66917        -0.006497     -0.009233     -0.094099
      5.07629      8.89623      9.57794        -0.008976     -0.000516     -0.051061
      5.52807      4.47104     15.77475         0.035565     -0.037043      0.354655
      3.43643      1.98679     16.67010         0.074026      0.097921      0.270224
      6.65710     10.52635     11.54468         0.012316      0.008466     -0.025924
      1.34951      3.94812     11.54957         0.034195      0.003723      0.008865
      9.24559      9.42320     13.82903        -0.003139      0.000413     -0.014828
      3.94026      2.84587     13.83295        -0.028880      0.023884     -0.080279
      1.90872      4.81376      8.61131        -0.007890     -0.040141     -0.024296
      8.99644      2.26535      9.56307         0.036448      0.005031     -0.019170
      1.57678     11.13510     15.79196         0.002351     -0.090364      0.246070
      8.68566      8.55759     16.75801         0.035137      0.098755      0.150252
      3.51939      3.81573      7.35571        -0.052612      0.038557      0.042459
      8.76550     10.41338      7.37997        -0.053639      0.033045      0.060315
      9.67966      6.19906      7.51532         0.026583     -0.008434      0.042594
      5.73653     12.76918      7.56695         0.017981     -0.024061      0.028619
      0.39741      0.49266      8.21859        -0.026040      0.005588      0.025658
      5.69918      7.10465      8.26880        -0.003833      0.008746      0.033728
      2.98737      9.59514      8.96608         0.026052      0.003598      0.001724
      6.89926      3.02826      8.97958         0.039653     -0.016961     -0.000849
      8.00034     12.47762     10.61121         0.073153      0.072331     -0.093564
      2.68362      5.92300     10.63410         0.071318      0.064925     -0.086348
      8.73283      9.08857     11.40801         0.045869     -0.085818     -0.145626
      3.44345      2.52435     11.42597         0.036360     -0.069401     -0.143041
      4.66589     11.95236     11.80326        -0.124079      0.105398      0.087561
      8.62826      5.35216     11.81949        -0.126509      0.082391      0.087280
      5.25470      8.42280     11.89735        -0.044735     -0.120092     -0.020709
      9.25096      1.82478     11.92371        -0.060568     -0.112006     -0.053308
      1.34970     11.54212     13.44960         0.047374      0.177074     -0.105848
      5.33803      4.95310     13.48400         0.052757      0.134226     -0.150503
      1.96345      8.01402     13.56378         0.100361     -0.077642     -0.071151
      5.93369      1.42387     13.57160         0.094604     -0.088870     -0.054017
      7.15520     10.85247     13.95044        -0.039297      0.086676      0.136648
      1.86145      4.27956     13.97093        -0.043639      0.107661      0.120014
      7.90094      7.47623     14.74819        -0.125353     -0.223531     -0.024604
      2.55964      0.91822     14.73550        -0.090560     -0.150138     -0.033275
      3.66853     10.36946     16.42444         0.022355      0.064281     -0.019550
      7.62073      3.76257     16.39719        -0.034612      0.091211     -0.034236
      4.95605      6.32535     17.03835        -0.010272     -0.017051     -0.060319
     10.20229     12.88803     17.16674        -0.049861      0.054590     -0.065092
      4.79454      0.41604     17.67185        -0.022361      0.020173     -0.009474
      0.92819      7.16224     17.82170        -0.040296     -0.015075      0.015884
      1.83832      2.90763     17.97331         0.029002     -0.040169     -0.029218
      7.09450      9.55583     18.03791         0.039913     -0.040295     -0.044734
      3.70780     12.36216      9.41575         0.006564      0.012255     -0.003671
      7.72124      5.79381      9.42717         0.002862      0.008220     -0.000168
      2.90744      7.69289     15.97745        -0.005685     -0.064357     -0.037355
      6.87667      1.07800     16.00066         0.035110     -0.066260     -0.020429
 -----------------------------------------------------------------------------------
    total drift:                                0.030034     -0.018839      0.093320
```

For CO₂ alone:

```
  FREE ENERGIE OF THE ION-ELECTRON SYSTEM (eV)
  ---------------------------------------------------
  free  energy   TOTEN  =       -25.19075556 eV

  energy  without entropy=      -25.19075556  energy(sigma->0) =      -25.19075556
```

So E = −732.1552 − (−706.7441) − (−25.1908) = −0.220 eV, against PET-MAD's −0.361. The largest force on the molecule's atoms is 0.28 eV/Å.

With H₂O, split:

```
       N       E                     dE             d eps       ncg     rms          rms(c)
DAV:   1    -0.721824865065E+03   -0.72182E+03   -0.21238E-04  2320   0.154E-01    0.517E-02
DAV:   2    -0.721824855194E+03    0.98709E-05   -0.14229E-04  2136   0.819E-02    0.642E-02
DAV:   3    -0.721824886164E+03   -0.30970E-04   -0.55805E-05  1888   0.750E-02    0.898E-02
DAV:   4    -0.721824825662E+03    0.60502E-04   -0.38491E-05  1888   0.780E-02    0.550E-02
DAV:   5    -0.721824807453E+03    0.18208E-04   -0.71361E-05  2040   0.515E-02    0.638E-02
DAV:   6    -0.721824808406E+03   -0.95241E-06   -0.24129E-05  1856   0.481E-02    0.671E-02
DAV:   7    -0.721824804432E+03    0.39731E-05   -0.20789E-05  1808   0.381E-02    0.628E-02
DAV:   8    -0.721824799671E+03    0.47617E-05   -0.17018E-05  1808   0.446E-02
   1 F= -.72182480E+03 E0= -.72182480E+03  d E =-.480321E-74  mag=    12.0000

  FREE ENERGIE OF THE ION-ELECTRON SYSTEM (eV)
  ---------------------------------------------------
  free  energy   TOTEN  =      -721.82479967 eV

  energy  without entropy=     -721.82479967  energy(sigma->0) =     -721.82479967

 dipolmoment           0.000000      0.000000     -0.030406 electrons x Angstroem

 POSITION                                       TOTAL-FORCE (eV/Angst)
 -----------------------------------------------------------------------------------
      4.89247      0.15872     17.85279         0.012030      0.022609     -0.000789
      3.01658      0.39889     19.51450        -0.003470     -0.009745      0.013033
      6.26653     10.17577      9.62838        -0.011077     -0.030373     -0.051102
      0.97991      3.60074      9.67421        -0.027986     -0.034263     -0.125593
      9.61635      9.77487     15.70356         0.015182      0.034472      0.071286
      4.33104      3.19468     15.75012         0.132326     -0.025475     -0.066286
      4.98567      0.83398     17.16978        -0.130704      0.037457     -0.001811
      7.17066     11.34160      8.66917        -0.006130     -0.004974     -0.092000
      5.07629      8.89623      9.57794        -0.011589      0.000492     -0.054983
      5.54654      4.45115     15.76710         0.039549     -0.017714      0.362896
      3.68344      1.83341     16.65576         0.031316      0.061731      0.306246
      6.65710     10.52635     11.54468         0.002078      0.019388     -0.034152
      1.34951      3.94812     11.54957         0.034843     -0.002802      0.011684
      9.24559      9.42320     13.82903        -0.031229     -0.013393      0.014368
      3.94026      2.84587     13.83295        -0.084506     -0.020367      0.024981
      1.90872      4.81376      8.61131        -0.008934     -0.042749     -0.019437
      8.99644      2.26535      9.56307         0.036839      0.005880     -0.013756
      1.59559     11.11481     15.78611         0.070762     -0.050908      0.250110
      8.72519      8.52978     16.76130         0.053941      0.091443      0.157443
      3.51939      3.81573      7.35571        -0.051500      0.038736      0.041925
      8.76550     10.41338      7.37997        -0.050536      0.032851      0.059260
      9.67966      6.19906      7.51532         0.026767     -0.006438      0.041533
      5.73653     12.76918      7.56695         0.018649     -0.022535      0.027489
      0.39741      0.49266      8.21859        -0.027204      0.004298      0.024853
      5.69918      7.10465      8.26880        -0.005216      0.008926      0.033866
      2.98737      9.59514      8.96608         0.023980      0.002529      0.002406
      6.89926      3.02826      8.97958         0.039173     -0.018418     -0.001270
      8.00034     12.47762     10.61121         0.072243      0.073248     -0.093552
      2.68362      5.92300     10.63410         0.072622      0.069108     -0.090451
      8.73283      9.08857     11.40801         0.051606     -0.089978     -0.138182
      3.44345      2.52435     11.42597         0.030427     -0.073584     -0.145231
      4.66589     11.95236     11.80326        -0.120396      0.099767      0.083596
      8.62826      5.35216     11.81949        -0.133888      0.088527      0.086328
      5.25470      8.42280     11.89735        -0.046786     -0.122557     -0.015404
      9.25096      1.82478     11.92371        -0.062899     -0.115005     -0.049733
      1.34970     11.54212     13.44960         0.048126      0.175591     -0.094020
      5.33803      4.95310     13.48400         0.066173      0.172716     -0.144407
      1.96345      8.01402     13.56378         0.113761     -0.086903     -0.063316
      5.93369      1.42387     13.57160         0.094101     -0.074120     -0.127408
      7.15520     10.85247     13.95044        -0.030874      0.083522      0.143403
      1.86145      4.27956     13.97093        -0.041428      0.075890      0.135477
      7.89557      7.47431     14.76098        -0.108493     -0.209745     -0.053632
      2.58296      0.90013     14.76030        -0.079824     -0.127602     -0.017921
      3.69223     10.34283     16.39821         0.011949      0.079163     -0.012696
      7.63835      3.72618     16.38340        -0.064922      0.107386     -0.021415
      4.96163      6.23986     17.11443        -0.005167     -0.025051     -0.099875
     10.21291     12.84963     17.18971        -0.027912      0.006917     -0.096548
      5.07553     12.38644     19.85248        -0.046774      0.010092      0.003086
      0.98706      7.12208     17.78154        -0.053617      0.006630     -0.006734
      2.21042      2.46226     18.27872         0.026197     -0.047212     -0.041056
      7.15550      9.48971     18.10248         0.011539     -0.017663     -0.071293
      3.70780     12.36216      9.41575         0.005343      0.014067     -0.000410
      7.72124      5.79381      9.42717         0.001945      0.007142      0.000575
      2.99462      7.63702     15.93683         0.000599     -0.053113     -0.019278
      6.95711      1.00461     15.95226         0.128993     -0.087891     -0.032101
 -----------------------------------------------------------------------------------
    total drift:                                0.051460     -0.041184      0.099409
```

So E = −721.8248 − (−706.7441) − (−15.0644) = −0.016 eV, against PET-MAD's −0.062. The largest force on the molecule's atoms is 0.14 eV/Å.

### Result

| Molecule | PET-MAD (eV) | DFT at that geometry, where checked (eV) | Closest contacts (Å) |
| --- | --- | --- | --- |
| NH₃ | −1.06 | −0.98 | N–Al 2.02, H–Br 2.47 |
| H₂O | −0.73 | −0.68 | O–Al 1.99, H–Br 2.35 |
| CO₂ | −0.36 | −0.22 | O–Al 3.28, C–Br 3.46 |
| CO | −0.22 |  | C–Ga 3.30, O–Br 4.10 |
| H₂O, split | −0.06 | −0.02 | H–Br 1.44, O–Al 1.72 |

DFT differs from PET-MAD by +0.07, +0.05, +0.14 and +0.05 eV. The largest in size, 0.14 eV, is taken as PET-MAD's error bar for the molecules that were checked.

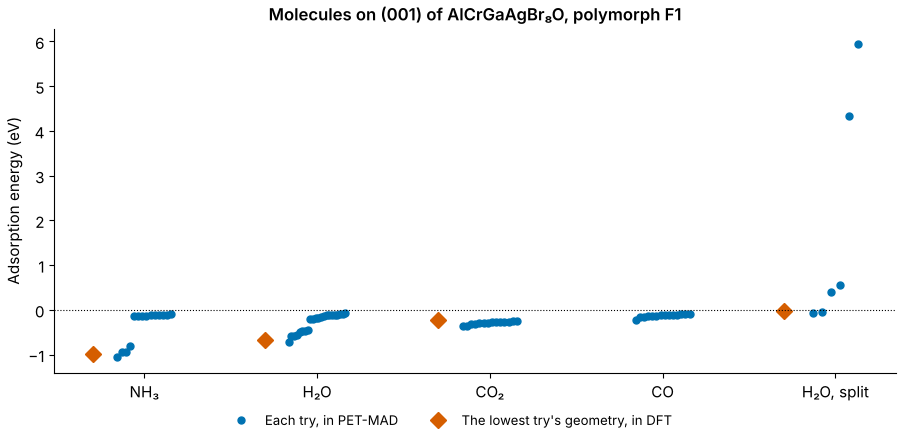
The adsorption energy at the end of each try that counts. Below zero the molecule is bound.

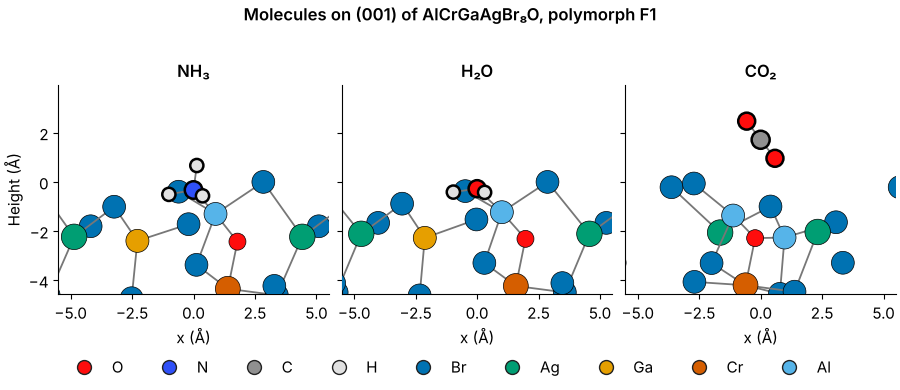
The geometries of the most strongly bound molecules in PET-MAD, seen along y, with a slice of the slab 7.2 Å deep. The molecule's atoms have heavy outlines and are drawn in front, and heights are from the face's outermost atom, which can lie outside the slice.

### Limits

These are static energies at 0 K for one molecule in each cell, with no zero-point energy or entropy. No barrier to splitting was calculated, and a search from random starts can miss the lowest site. Molecules with a spin, such as O₂, were left out, as PET-MAD has none. CO₂ was only started straight, and its lowest try stayed nearly so. Bent and bonded to the face, it might bind far more strongly. Under NH₃ an atom of the face moves 1.4 Å. Under H₂O an atom of the face moves 1.4 Å. Under H₂O, split, an atom of the face moves 2.7 Å.
